# Simulated properties of Co3Mo5F26, polymorph S45

The nominal charges in Co3Mo5F26 are Co +2, Mo +4 and F -1. A structure search gave the polymorphs and their orderings their names. “The learned potential” is the interatomic potential of that search. Our DFT code, like VASP, is a plane-wave DFT code. r²SCAN+EpsX is a hybrid whose share of exact exchange is set by the crystal's calculated ε∞. These logs supplement a report on the compound, whose other calculations supply the inputs that aren't derived here.

S45, an ordered state, as relaxed in r²SCAN+rVV10 with no U, in fractional coordinates:
P1; a 7.524, b 7.526, c 7.526, α 88.9, β 82.9, γ 83.5
Co 0.333 0.235 0.761
Co 0.812 0.196 0.297
Co 0.825 0.726 0.819
Mo 0.226 0.778 0.257
Mo 0.824 0.224 0.796
Mo 0.309 0.260 0.264
Mo 0.331 0.734 0.743
Mo 0.731 0.717 0.329
F 0.026 0.962 0.285
F 0.738 0.462 0.264
F 0.374 0.313 0.497
F 0.554 0.782 0.830
F 0.899 0.971 0.742
F 0.561 0.215 0.183
F 0.839 0.676 0.553
F 0.397 0.479 0.809
F 0.005 0.650 0.257
F 0.325 0.999 0.336
F 0.247 0.842 0.994
F 0.577 0.148 0.833
F 0.519 0.677 0.522
F 0.757 0.273 0.558
F 0.056 0.294 0.347
F 0.296 0.992 0.682
F 0.764 0.473 0.870
F 0.306 0.520 0.184
F 0.499 0.744 0.207
F 0.198 0.711 0.519
F 0.071 0.292 0.732
F 0.893 0.171 0.035
F 0.793 0.803 0.080
F 0.695 0.976 0.400
F 0.253 0.208 0.029
F 0.090 0.656 0.825
Co has 6 or 7 F at 2.00–2.24 Å; Mo has 6 or 7 F at 1.91–2.08 Å.
By those neighbours, no two Co share an anion; the Mo polyhedra share corners with one another and form isolated groups and a three-dimensional network. All the bonds between cations and anions together form a three-dimensional network.

A calculation below may use another cell or other axes, or relax the structure again.

## Magnetism of Co3Mo5F26, polymorph S45

These runs look for the magnetic ground state. They fix a Hubbard U, try several fillings of the open shells, and go on to compare spin orders where there are any to compare.

Starting structure, polymorph S45, as r²SCAN+rVV10 relaxed it
atoms  volume (Å³ an atom)
34     12.358

Our DFT code, linear response in r²SCAN+U, polymorph S45, in a first state, with U in = Co 4.0 eV, Mo 4.0 eV, cell repeated 1×1×1
Crystal: 34 atoms, lattice volume = 420.160 Å³
Co (atom 26 and its equivalents): n₀ = 7.1397, χ₀ = -0.0331 eV⁻¹, χ = -0.0292 eV⁻¹, U = 4.017 eV
Co (atom 27 and its equivalents): n₀ = 7.1316, χ₀ = -0.0325 eV⁻¹, χ = -0.0288 eV⁻¹, U = 4.012 eV
Co (atom 28 and its equivalents): n₀ = 7.1325, χ₀ = -0.0330 eV⁻¹, χ = -0.0290 eV⁻¹, U = 4.116 eV
Mo (atom 29 and its equivalents): n₀ = 3.6746, χ₀ = -0.2335 eV⁻¹, χ = -0.1396 eV⁻¹, U = 2.880 eV
Mo (atom 30 and its equivalents): n₀ = 3.6704, χ₀ = -0.2363 eV⁻¹, χ = -0.1429 eV⁻¹, U = 2.766 eV
Mo (atom 31 and its equivalents): n₀ = 3.6901, χ₀ = -0.2385 eV⁻¹, χ = -0.1420 eV⁻¹, U = 2.845 eV
Mo (atom 32 and its equivalents): n₀ = 3.6556, χ₀ = -0.2345 eV⁻¹, χ = -0.1408 eV⁻¹, U = 2.836 eV
Mo (atom 33 and its equivalents): n₀ = 3.6512, χ₀ = -0.2357 eV⁻¹, χ = -0.1412 eV⁻¹, U = 2.835 eV

Our DFT code, linear response in r²SCAN+U, polymorph S45, in the lowest state of the search below, with U in = Co 4.05 eV, Mo 2.83 eV, cell repeated 1×1×1
Crystal: 34 atoms, lattice volume = 420.160 Å³
Co (atom 26 and its equivalents): n₀ = 7.1387, χ₀ = -0.0332 eV⁻¹, χ = -0.0292 eV⁻¹, U = 4.053 eV
Co (atom 27 and its equivalents): n₀ = 7.1306, χ₀ = -0.0326 eV⁻¹, χ = -0.0288 eV⁻¹, U = 4.049 eV
Co (atom 28 and its equivalents): n₀ = 7.1310, χ₀ = -0.0336 eV⁻¹, χ = -0.0294 eV⁻¹, U = 4.208 eV
Mo (atom 29 and its equivalents): n₀ = 3.7163, χ₀ = -0.2440 eV⁻¹, χ = -0.1431 eV⁻¹, U = 2.887 eV
Mo (atom 30 and its equivalents): n₀ = 3.7139, χ₀ = -0.2463 eV⁻¹, χ = -0.1467 eV⁻¹, U = 2.754 eV
Mo (atom 31 and its equivalents): n₀ = 3.7318, χ₀ = -0.2490 eV⁻¹, χ = -0.1457 eV⁻¹, U = 2.843 eV
Mo (atom 32 and its equivalents): n₀ = 3.6977, χ₀ = -0.2437 eV⁻¹, χ = -0.1442 eV⁻¹, U = 2.829 eV
Mo (atom 33 and its equivalents): n₀ = 3.6930, χ₀ = -0.2456 eV⁻¹, χ = -0.1447 eV⁻¹, U = 2.836 eV

U by element, polymorph S45. The U used comes from the state before the last search, as the mean over that element's sites, and the last column is how far it moves when recalculated in that search's lowest state
element  U used (eV)  from             change (eV)
Co       4.05         linear response  0.05
Mo       2.83         linear response  0.0

Occupation-matrix control in r²SCAN+U, polymorph S45, Co with 7 electrons: 12 of 12 starts converged (the shell has 10 high-spin fillings), and the lowest 10 are listed
start                            above lowest (eV an ion)  gap (eV)  moments (μB)
↑ z2 xz yz x2-y2 xy, ↓ z2 xy     0.0000                    1.79      Co |m| 2.65 to 2.66 Mo |m| 1.08 to 1.14
↑ z2 xz yz x2-y2 xy, ↓ z2 xz     0.0000                    1.79      Co |m| 2.65 to 2.66 Mo |m| 1.08 to 1.14
↑ z2 xz yz x2-y2 xy, ↓ x2-y2 xy  0.0000                    1.79      Co |m| 2.65 to 2.66 Mo |m| 1.08 to 1.14
↑ z2 xz yz x2-y2 xy, ↓ z2 x2-y2  0.0000                    1.79      Co |m| 2.65 to 2.66 Mo |m| 1.08 to 1.14
↑ z2 xz yz x2-y2 xy, ↓ z2 yz     0.0016                    1.79      Co |m| 2.65 to 2.66 Mo |m| 1.08 to 1.14
↑ z2 xz yz x2-y2 xy, ↓ yz xy     0.0105                    1.79      Co |m| 2.65 to 2.66 Mo |m| 1.08 to 1.14
↑ z2 xz yz x2-y2 xy, ↓ xz x2-y2  0.0118                    1.80      Co |m| 2.65 to 2.66 Mo |m| 1.08 to 1.14
↑ z2 xz yz x2-y2 xy, ↓ xz yz     0.2957                    2.01      Co |m| 2.65 to 2.66 Mo |m| 1.08 to 1.14
↑ z2 xz yz x2-y2 xy, ↓ xz xy     0.3309                    1.62      Co |m| 2.65 to 2.66 Mo |m| 1.08 to 1.14
↑ z2 xz yz x2-y2 xy, ↓ yz x2-y2  0.6671                    1.71      Co |m| 2.65 to 2.66 Mo |m| 1.07 to 1.14

Occupation-matrix control in r²SCAN+U, polymorph S45, Mo with 2 electrons: 12 of 12 starts converged, and the lowest 10 end within 1 meV an ion of each other
above lowest (eV an ion)  gap (eV)  moments (μB)
0.0000                    1.79      Co |m| 2.65 to 2.66 Mo |m| 1.08 to 1.14

U-ramping in r²SCAN+U, polymorph S45
share of U  E (eV)        gap (eV)
0           -61297.01981  0.429
0.1         -61295.80033  0.581
0.2         -61294.5971   0.729
0.4         -61292.23443  1.025
0.6         -61289.92158  1.314
0.8         -61287.65239  1.598
1           -61285.42292  1.871

The routes to the ground state at that U, polymorph S45. Each is named for its start, which the run is free to leave. The fillings tried have the nominal charge's count of electrons, or one within an electron of it. Where none of them beat the state that the search began with, an element's lowest filling is that state's
route                          E (eV)        gap (eV)  moments (μB)
lowest of all                  -61285.50838  1.846     Co -2.64,-2.65,-2.66 Mo +1.10,+1.08,+1.06,+1.10,+1.12
each element's lowest filling  -61285.44261  1.792     Co +2.65,+2.66,+2.66 Mo +1.10,+1.11,+1.08,+1.13,+1.14
Our code's search              -61285.50838  1.846     Co -2.64,-2.65,-2.66 Mo +1.10,+1.08,+1.06,+1.10,+1.12
U-ramping                      -61285.42292  1.871     Co +2.65,+2.65,+2.66 Mo +1.10,-1.08,+1.08,+1.12,-1.11

Unlike fillings after relaxation of the cell and atoms in r²SCAN+U+D4, polymorph S45. The spin orders are calculated on filling 1
state      atoms  volume (Å³ an atom)  space group  E (eV)        gap (eV)  moments (μB)
filling 1  34     12.728               P1           -61287.41217  1.843     Co +2.66,+2.67,+2.68 Mo +1.11,+1.11,+1.08,+1.13,+1.14
filling 2  34     12.732               P1           -61287.38638  1.829     Co +2.67,+2.67,+2.68 Mo +1.10,+1.11,+1.08,+1.14,+1.14
filling 3  34     12.693               P1           -61285.16618  2.088     Co +2.66,+2.67,+2.67 Mo +0.00,+0.02,+0.01,+0.01,+0.01

The same in HSE06+D4, polymorph S45
state      E (eV)        gap (eV)  moments (μB)
filling 1  -61189.03536  2.113     Co +2.66,+2.67,+2.67 Mo +1.10,+1.11,+1.07,+1.13,+1.14
filling 2  -61189.01202  2.102     Co +2.66,+2.67,+2.67 Mo +1.10,+1.10,+1.07,+1.13,+1.14
filling 3  -61187.09447  2.225     Co +2.65,+2.66,+2.67 Mo +0.00,+0.02,+0.01,+0.01,+0.01

The primitive cell to which the supercells and wavevectors below refer, and its spins, polymorph S45
a =  -7.5904  -0.0307  -0.0667  (Å; length 7.591)
b =  -0.7564   0.0286  -7.5633  (Å; length 7.601)
c =  -0.9311  -7.5485   0.0295  (Å; length 7.606)
element  fractional position   moment (μB)
Co       0.3294 0.2370 0.7650  +2.66
Co       0.8119 0.1951 0.2956  +2.67
Co       0.8245 0.7293 0.8156  +2.67
Mo       0.2270 0.7760 0.2564  +1.11
Mo       0.8224 0.2273 0.7951  +1.11
Mo       0.3086 0.2571 0.2670  +1.08
Mo       0.3318 0.7344 0.7404  +1.13
Mo       0.7308 0.7160 0.3272  +1.14

Collinear spin orders in r²SCAN+U, polymorph S45: the lowest 14 of 32, each against parallel spins in its own supercell (rows of the matrix on the primitive cell)
supercell    spins             above parallel (meV a primitive cell)  gap (eV)
100/010/001  uuuddddd          -56.900                                1.90
100/010/001  uuuudddd          -52.094                                1.91
100/010/001  uduududu          -49.655                                1.87
100/010/001  uuudddud          -45.553                                1.91
100/010/001  ududdddu          -45.356                                1.87
100/010/001  udduuddu          -43.470                                1.90
110/020/001  uududdduddudduud  -37.555                                1.88
110/020/001  ddududuuuududddd  -34.047                                1.95
100/010/001  uddduddd          -33.805                                1.88
100/010/001  uuduuudu          -31.240                                1.85
100/010/001  uuddduud          -30.285                                1.94
100/010/001  ududdudd          -30.227                                1.87
110/020/001  uuduudddduudduuu  -29.868                                1.89
100/010/001  uduudddd          -29.584                                1.88

The order that is called the lowest from here on, polymorph S45
uuuddddd in 100/010/001

Our DFT code, HSE06, polymorph S45, the lowest order, run in supercell 100/010/001
Crystal: 34 atoms, lattice volume = 432.740 Å³
Magnetization: -1.0000 μB (151.0000 up, 152.0000 down)
Absolute magnetization: 18.8421 μB (∫|ρ↑−ρ↓|, with the PAW one-centre terms)
E sigma→0 (E₀):  -61185.272072 eV

Our DFT code, HSE06, polymorph S45, a rival (uuuudddd in 100/010/001), run in supercell 100/010/001
Crystal: 34 atoms, lattice volume = 432.740 Å³
Magnetization: 3.0000 μB (153.0000 up, 150.0000 down)
Absolute magnetization: 18.7068 μB (∫|ρ↑−ρ↓|, with the PAW one-centre terms)
E sigma→0 (E₀):  -61185.276893 eV

That rival above the lowest order, polymorph S45. It is the closest among the orders that fit one supercell with the lowest, kept their moments before the hybrid and differ from it in the fitted pairs' alignments. The hybrid's difference is rounded to a hundredth of a meV
functional  meV a primitive cell
r²SCAN+U    4.806
HSE06       -4.820

The lowest order after its own relaxation in r²SCAN+U+D4, polymorph S45
state         atoms  volume (Å³ an atom)  space group  E (eV)        gap (eV)  moments (μB)
lowest order  34     12.663               P1           -61287.47335  1.893     Co +2.65,+2.67,+2.67 Mo -1.10,-1.09,-1.06,-1.11,-1.12



Our DFT code, the lowest of the runs with spin–orbit coupling, polymorph S45. Fully relativistic potentials give this energy a zero of its own.
r²SCAN+U gives a shell that isn't half full too little orbital moment, in an f shell by several times, so its orbital and total moments here are unreliable
Magnetization: |M| = 0.9896 μB,  M = (-0.9896, +0.0028, +0.0001) μB
E sigma→0 (E₀):  -61251.687900 eV
--- Hubbard shell moments (per corrected site; Tr N in electrons; μ in μ_B) ---
  shell 0 (Co): Tr N=7.1416  μ_S=(+2.8218, +0.0003, -0.0005)  μ_L=(+0.0950, +0.0055, +0.0030)  μ=(+2.9168, +0.0058, +0.0025)
  shell 1 (Co): Tr N=7.1322  μ_S=(+2.8330, +0.0002, -0.0000)  μ_L=(+0.0907, +0.0002, +0.0020)  μ=(+2.9237, +0.0004, +0.0020)
  shell 2 (Co): Tr N=7.1330  μ_S=(+2.8306, +0.0000, -0.0004)  μ_L=(+0.0979, -0.0008, +0.0024)  μ=(+2.9285, -0.0007, +0.0020)
  shell 3 (Mo): Tr N=3.7074  μ_S=(-1.7924, -0.0001, -0.0001)  μ_L=(+0.0989, -0.0027, -0.0033)  μ=(-1.6935, -0.0028, -0.0035)
  shell 4 (Mo): Tr N=3.7124  μ_S=(-1.7474, +0.0015, +0.0020)  μ_L=(+0.0557, +0.0024, -0.0311)  μ=(-1.6917, +0.0039, -0.0290)
  (the other shells' lines are left out)

Our DFT code, high-frequency dielectric tensor by linear response in HSE06, polymorph S45, and the hybrid's share of exact exchange
  2.764    0.010    0.019
  0.010    2.682    0.006
  0.019    0.006    2.673
3 / trace = 3 / 8.119 = 0.37

On the structure relaxed in r2SCAN+EpsX+D4, polymorph S45 (34 atoms, P1, 12.473 Å³ an atom). The gaps are between the points of a coarse k-mesh, and so are upper limits
method and order                E (eV)        gap (eV)  net moment (μB)  moments (μB)
r2SCAN+EpsX+D4, lowest order    -61273.11009  4.755     -1.0             Co +2.68,+2.70,+2.70 Mo -1.09,-1.08,-1.06,-1.10,-1.11
r2SCAN+EpsX+D4, parallel spins  -61273.0591   4.746     19.0             Co +2.69,+2.70,+2.70 Mo +1.09,+1.10,+1.07,+1.12,+1.13
HSE06+D4, lowest order          -61189.16799  2.12      -1.0             Co +2.63,+2.65,+2.65 Mo -1.07,-1.05,-1.03,-1.07,-1.08

The lowest order's own cell after that relaxation, and its moments over 0.3 μB, polymorph S45
a =  -7.5284  -0.0284  -0.0509  (Å; length 7.529)
b =  -0.7349   0.0194  -7.5156  (Å; length 7.551)
c =  -0.9213  -7.5036   0.0220  (Å; length 7.560)
element  fractional position   moment (μB)
Co       0.3287 0.2369 0.7654  +2.69
Co       0.8122 0.1960 0.2946  +2.69
Co       0.8240 0.7283 0.8154  +2.70
Mo       0.2271 0.7766 0.2562  -1.09
Mo       0.8221 0.2265 0.7948  -1.08
Mo       0.3080 0.2575 0.2672  -1.06
Mo       0.3327 0.7345 0.7398  -1.10
Mo       0.7311 0.7154 0.3280  -1.11

### Limits

An order is the lowest only among the collinear ones that were tried, and on the one state of the open shells that they started from. Any temperature is for classical spins with fitted couplings. For an open f shell that isn't half filled, those leave out the shell's large anisotropy, and the temperature is no prediction.

## The Hubbard U of Co3Mo5F26, polymorph S45

Semilocal functionals spread the electrons of a partly filled d or f shell too far, because each electron partly repels itself. DFT+U adds a penalty on fractional occupations of that shell, and its strength U has to come from somewhere. Here it is calculated in two ways, in VASP 6.6.1 with r²SCAN.

The structure is polymorph S45. These are its lattice vectors in Å, and its atoms with their fractional coordinates:

```
   7.5236    0.0172    0.0876
   0.9092    7.4709    0.0296
   0.7711    0.0267    7.4861
1 F 0.9744 0.7147 0.0377
2 F 0.2623 0.7359 0.5380
3 F 0.6262 0.5032 0.6867
4 F 0.4465 0.1705 0.2177
5 F 0.1015 0.2584 0.0290
6 F 0.4386 0.8175 0.7846
7 F 0.1611 0.4474 0.3245
8 F 0.6029 0.1910 0.5214
9 F 0.9955 0.7426 0.3503
10 F 0.6751 0.6639 0.0011
11 F 0.7527 0.0059 0.1582
12 F 0.4231 0.1675 0.8518
13 F 0.4807 0.4785 0.3230
14 F 0.2426 0.4421 0.7275
15 F 0.9444 0.6534 0.7058
16 F 0.7043 0.3181 0.0083
17 F 0.2359 0.1305 0.5272
18 F 0.6943 0.8156 0.4804
19 F 0.5014 0.7928 0.2561
20 F 0.8019 0.4811 0.2887
21 F 0.9288 0.2678 0.7083
22 F 0.1067 0.9655 0.8287
23 F 0.2070 0.9197 0.1969
24 F 0.3048 0.6005 0.0236
25 F 0.7468 0.9706 0.7919
26 F 0.9095 0.1752 0.3445
27 Co 0.6668 0.2385 0.7648
28 Co 0.1882 0.7032 0.8044
29 Co 0.1749 0.1811 0.2742
30 Mo 0.7740 0.7434 0.2221
31 Mo 0.1764 0.2041 0.7762
32 Mo 0.6906 0.7358 0.7403
33 Mo 0.6690 0.2573 0.2664
34 Mo 0.2693 0.6712 0.2828
```

### The U that matches a hybrid functional

A hybrid functional removes part of the same self-interaction error as a U does, with no parameter for each element. So one way to fix U is to ask at which value r²SCAN+U leaves the same moment on the open shell as HSE06 does. That moment measures how far the shell's electrons are shared with its neighbours. All these runs have the cell of 34 atoms, a 2×2×2 k-mesh and a cutoff of 500 eV, so that they can be compared directly. The U has Dudarev's form, in which it stands for U − J, and is the same on every open shell. Every run starts from the orbitals at U = 4 eV, directly or through its neighbours in U, and is restarted if it doesn't settle, sometimes from free atoms. The inputs shown are excerpts, and the cycles shown are the last start's last. HSE06 has PRECFOCK = Fast. In the tables of moments, ion 27 is Co, ion 28 is Co, ion 29 is Co, ion 30 is Mo, ion 31 is Mo, ion 32 is Mo, ion 33 is Mo, ion 34 is Mo.

#### r²SCAN+U at U = 0 eV

```
DAV:  13    -0.344564141358E+03   -0.45866E-04   -0.11477E-04  4185   0.861E-02    0.350E-02
DAV:  14    -0.344564154542E+03   -0.13183E-04   -0.62372E-05  3870   0.830E-02
   1 F= -.34456415E+03 E0= -.34456415E+03  d E =-.107269E-20  mag=    19.0004

 magnetization (x)
# of ion       s       p       d       f       tot
   27        0.009   0.008   2.719   0.000   2.737
   28        0.008   0.008   2.719   0.000   2.736
   29        0.008   0.008   2.713   0.000   2.729
   30        0.006  -0.004   1.570   0.002   1.575
   31        0.008  -0.003   1.540   0.003   1.547
   32        0.006  -0.003   1.532   0.003   1.538
   33        0.007  -0.002   1.564   0.002   1.571
   34        0.007  -0.003   1.554   0.002   1.560
```

| Spin | Highest filled level (eV) | Lowest empty level (eV) |
| --- | --- | --- |
| 1 | 3.1770 | 3.6192 |
| 2 | 2.7422 | 4.3872 |

The gap is 3.6192 − (3.1770) = 0.4422 eV.

#### r²SCAN+U at U = 2 eV

```
DAV:   9    -0.336597355836E+03   -0.23672E-03   -0.15844E-04  6585   0.148E-01    0.356E-02
DAV:  10    -0.336597337475E+03    0.18361E-04   -0.40731E-05  4050   0.147E-01
   1 F= -.33659734E+03 E0= -.33659734E+03  d E =-.310611E-93  mag=    19.0000

 magnetization (x)
# of ion       s       p       d       f       tot
   27        0.008   0.009   2.748   0.000   2.766
   28        0.008   0.009   2.752   0.000   2.769
   29        0.008   0.008   2.746   0.000   2.763
   30        0.007  -0.004   1.592   0.002   1.598
   31        0.008  -0.003   1.576   0.003   1.583
   32        0.007  -0.003   1.568   0.003   1.574
   33        0.007  -0.002   1.591   0.002   1.598
   34        0.007  -0.003   1.586   0.002   1.592
```

| Spin | Highest filled level (eV) | Lowest empty level (eV) |
| --- | --- | --- |
| 1 | 2.6300 | 3.9682 |
| 2 | 2.2225 | 4.8989 |

The gap is 3.9682 − (2.6300) = 1.3382 eV.

#### r²SCAN+U at U = 4 eV

```
ENCUT = 500
LASPH = True
LMAXMIX = 6
EDIFF = 3.4e-05
ISMEAR = 0
SIGMA = 0.03
ISPIN = 2
LDAU = True
LDAUTYPE = 2
LDAUL = -1 2 2
LDAUU = 0 4 4
LDAUJ = 0 0 0
METAGGA = R2SCAN
ISTART = 0
ICHARG = 2
```

```
DAV:  60    -0.329103926246E+03   -0.35938E-04   -0.66229E-05  4335   0.105E-01    0.207E-02
DAV:  61    -0.329103938879E+03   -0.12633E-04   -0.57254E-05  5205   0.170E-01
   1 F= -.32910394E+03 E0= -.32910394E+03  d E =-.533186E-20  mag=    19.0001

 magnetization (x)
# of ion       s       p       d       f       tot
   27        0.008   0.009   2.773   0.000   2.790
   28        0.008   0.009   2.778   0.000   2.795
   29        0.008   0.009   2.773   0.000   2.790
   30        0.007  -0.003   1.616   0.002   1.622
   31        0.008  -0.003   1.604   0.003   1.612
   32        0.007  -0.003   1.599   0.003   1.605
   33        0.007  -0.002   1.615   0.002   1.622
   34        0.007  -0.003   1.613   0.002   1.619
```

| Spin | Highest filled level (eV) | Lowest empty level (eV) |
| --- | --- | --- |
| 1 | 2.0949 | 4.3633 |
| 2 | 1.6700 | 5.3762 |

The gap is 4.3633 − (2.0949) = 2.2684 eV.

#### r²SCAN+U at U = 6 eV

```
DAV:  12    -0.322030673520E+03    0.66146E-04   -0.76737E-05  4755   0.108E-01    0.171E-02
DAV:  13    -0.322030666219E+03    0.73018E-05   -0.82211E-05  4560   0.111E-01
   1 F= -.32203067E+03 E0= -.32203067E+03  d E =-.541629E-56  mag=    19.0000

 magnetization (x)
# of ion       s       p       d       f       tot
   27        0.008   0.009   2.793   0.000   2.811
   28        0.008   0.009   2.798   0.000   2.816
   29        0.008   0.009   2.794   0.000   2.811
   30        0.007  -0.003   1.639   0.002   1.645
   31        0.008  -0.003   1.629   0.003   1.637
   32        0.007  -0.003   1.625   0.003   1.631
   33        0.007  -0.002   1.637   0.002   1.645
   34        0.007  -0.003   1.636   0.002   1.643
```

| Spin | Highest filled level (eV) | Lowest empty level (eV) |
| --- | --- | --- |
| 1 | 1.5898 | 4.7884 |
| 2 | 1.1407 | 5.8536 |

The gap is 4.7884 − (1.5898) = 3.1986 eV.

#### r²SCAN+U at U = 8 eV

```
DAV:   9    -0.315345373700E+03   -0.47482E-03   -0.13467E-03 11895   0.690E-01    0.875E-02
DAV:  10    -0.315345377716E+03   -0.40159E-05   -0.13778E-04  6465   0.194E-01
   1 F= -.31534538E+03 E0= -.31534538E+03  d E =-.215351E-91  mag=    19.0000

 magnetization (x)
# of ion       s       p       d       f       tot
   27        0.008   0.009   2.810   0.000   2.828
   28        0.008   0.009   2.815   0.000   2.832
   29        0.008   0.009   2.811   0.000   2.828
   30        0.007  -0.003   1.659   0.003   1.666
   31        0.008  -0.003   1.651   0.003   1.659
   32        0.007  -0.003   1.648   0.003   1.655
   33        0.007  -0.002   1.657   0.003   1.665
   34        0.007  -0.003   1.657   0.002   1.664
```

| Spin | Highest filled level (eV) | Lowest empty level (eV) |
| --- | --- | --- |
| 1 | 1.1358 | 5.2435 |
| 2 | 0.6706 | 6.3418 |

The gap is 5.2435 − (1.1358) = 4.1077 eV.

#### r²SCAN+U at U = 10 eV

```
DAV:  10    -0.309024620604E+03   -0.20984E-03   -0.23323E-04  8415   0.264E-01    0.609E-02
DAV:  11    -0.309024595131E+03    0.25472E-04   -0.72717E-05  4410   0.134E-01
   1 F= -.30902460E+03 E0= -.30902460E+03  d E =-.104229E-13  mag=    19.0000

 magnetization (x)
# of ion       s       p       d       f       tot
   27        0.008   0.010   2.824   0.000   2.842
   28        0.008   0.009   2.829   0.000   2.846
   29        0.008   0.009   2.825   0.000   2.842
   30        0.007  -0.003   1.678   0.003   1.685
   31        0.008  -0.002   1.670   0.003   1.679
   32        0.007  -0.003   1.669   0.003   1.676
   33        0.007  -0.002   1.676   0.003   1.684
   34        0.007  -0.002   1.676   0.003   1.683
```

| Spin | Highest filled level (eV) | Lowest empty level (eV) |
| --- | --- | --- |
| 1 | 0.7451 | 5.7201 |
| 2 | 0.2800 | 6.8383 |

The gap is 5.7201 − (0.7451) = 4.9750 eV.

#### HSE06

```
ENCUT = 500
LASPH = True
LMAXMIX = 6
EDIFF = 0.000136
ISMEAR = 0
SIGMA = 0.03
ISPIN = 2
GGA = PE
LHFCALC = True
HFSCREEN = 0.20787
PRECFOCK = Fast
ISTART = 1
ICHARG = 0
```

```
DAV:   7    -0.264914825149E+03    0.20858E-03   -0.13101E-03  6915   0.280E-01    0.323E-01
DAV:   8    -0.264914742743E+03    0.82406E-04   -0.10878E-03  6180   0.234E-01
   1 F= -.26491474E+03 E0= -.26491474E+03  d E =-.454254E-13  mag=    19.0000

 magnetization (x)
# of ion       s       p       d       f       tot
   27        0.007   0.008   2.754   0.000   2.768
   28        0.007   0.007   2.759   0.001   2.774
   29        0.006   0.007   2.754   0.000   2.768
   30        0.006  -0.002   1.578   0.002   1.584
   31        0.007  -0.001   1.560   0.002   1.568
   32        0.006  -0.002   1.552   0.002   1.559
   33        0.006  -0.001   1.576   0.002   1.584
   34        0.006  -0.002   1.572   0.002   1.579
```

| Spin | Highest filled level (eV) | Lowest empty level (eV) |
| --- | --- | --- |
| 1 | 2.0862 | 4.1487 |
| 2 | 1.2406 | 4.9916 |

The gap is 4.1487 − (2.0862) = 2.0625 eV.

#### Matching

The gap matches HSE06's at U = 2 + 2 × (2.0625 − 1.3382) / (2.2684 − 1.3382) = 3.56 eV. Between those runs, 0.1 eV of gap is worth 0.22 eV of U.

The gap reaches half of HSE06's at U = 0 + 2 × (1.0312 − 0.4422) / (1.3382 − 0.4422) = 1.31 eV. No shell that gets a U is given a lower one, so that the crystal stays clearly an insulator, as it is in HSE06.

Co's mean moment is 2.7557 μB in HSE06, and 2.7487 and 2.7747 at U = 2 and 4 eV. So U = 2 + 2 × (2.7557 − 2.7487) / (2.7747 − 2.7487) = 2.54 eV. Atom by atom the same working gives 2.48, 2.54, 2.59, and those that match have a standard deviation of 0.05 eV. The moment changes by 0.0130 μB per eV there, so its last printed digit is worth 0.08 eV. In quadrature these give ± 0.09 eV, which is numerical only.

Mo's mean moment is 1.5676 μB in HSE06, and 1.5520 and 1.5826 at U = 0 and 2 eV. So U = 0 + 2 × (1.5676 − 1.5520) / (1.5826 − 1.5520) = 1.02 eV. Atom by atom the same working gives 0.73, 1.11, 1.11, 0.89, 1.12, and those that match have a standard deviation of 0.16 eV. The moment changes by 0.0153 μB per eV there, so its last printed digit is worth 0.07 eV. In quadrature these give ± 0.17 eV, which is numerical only.

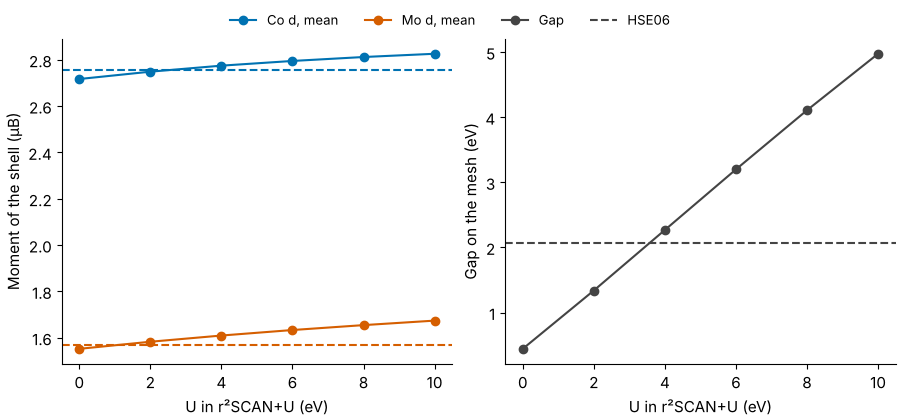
The open shell's moment (left) and the gap (right) in r²SCAN+U against U. The dashed lines are HSE06's values on the same cell and k-mesh.

### Linear response

The exact energy is straight between whole numbers of electrons, and a semilocal functional's is curved. DFT+U assumes that the same should hold for one shell. Linear response measures that curvature. The levels of one atom's shell are lowered by a small amount α, and the shell's electrons N are counted. With the density held the answer is χ₀ = dN/dα, which comes from the orbitals mixing anew, and in a metal also from their refilling. Once the density is self-consistent it is χ, which the electrons' repulsion has made smaller. Then U = 1/χ − 1/χ₀. In VASP the shift is LDAUTYPE = 3, whose LDAUU and LDAUJ lower the two spins' levels. It can't be joined with a U, so the state that answers is plain r²SCAN's. A meta-GGA's potential depends on the kinetic-energy density too, so that is held along with the density. The occupation matrices are held with them, which is why the bare count is read from the table of charges. Only the shifted atom's own answer is inverted, and not the matrix over all sites.

#### Co (atom 27), in a cell of 34 atoms

The cell is the primitive one, which puts the shifted atom's nearest image 7.52 Å away, and the k-mesh is 2×2×2. The shifted atom is made a species of its own, so these outputs number the ions anew, with it as ion 1. Of the other Co, ion 33 lies 4.69 Å from it, ion 34 lies 4.99 Å from it.

The main lines of the ground state's input and its cycles, both from its last start if it needed several, the shell's occupation matrix for each spin, and the charges and moments:

```
ENCUT = 500
LASPH = True
LMAXMIX = 6
EDIFF = 6.800000000000001e-07
ISMEAR = 0
SIGMA = 0.03
ISPIN = 2
METAGGA = R2SCAN
LDAU = True
LDAUTYPE = 3
LDAUL = 2 -1 -1 2
LDAUU = 0 0 0 0
LDAUJ = 0 0 0 0
ISTART = 0
ICHARG = 2
```

```
       N       E                     dE             d eps       ncg     rms          rms(c)
DAV:   1     0.464614293824E+04    0.46461E+04   -0.17713E+05 12480   0.244E+03
DAV:   2     0.734969949654E+02   -0.45726E+04   -0.43072E+04 10095   0.119E+03
DAV:   3    -0.504766470488E+03   -0.57826E+03   -0.56361E+03 12390   0.365E+02
DAV:   4    -0.525443643568E+03   -0.20677E+02   -0.19530E+02 11985   0.788E+01
DAV:   5    -0.527676803978E+03   -0.22332E+01   -0.21019E+01  8235   0.158E+01
DAV:   6    -0.528192438210E+03   -0.51563E+00   -0.49230E+00 11655   0.988E+00    0.556E+01
DAV:   7    -0.384124432187E+03    0.14407E+03   -0.13533E+02 10545   0.164E+02    0.798E+01
DAV:   8    -0.347351421307E+03    0.36773E+02   -0.34283E+01 11610   0.141E+02    0.258E+01
DAV:   9    -0.347552726592E+03   -0.20131E+00   -0.72297E+01 11745   0.411E+01    0.309E+01
DAV:  10    -0.342914451162E+03    0.46383E+01   -0.13320E+01 11850   0.340E+01    0.278E+01
DAV:  11    -0.343381539297E+03   -0.46709E+00   -0.29425E+01 11715   0.241E+01    0.291E+01
DAV:  12    -0.342802221618E+03    0.57932E+00   -0.50998E+00 10440   0.147E+01    0.187E+01
DAV:  13    -0.342754641550E+03    0.47580E-01   -0.80018E-01 11040   0.111E+01    0.114E+01
DAV:  14    -0.343432744283E+03   -0.67810E+00   -0.91324E-01 10710   0.572E+00    0.977E+00
DAV:  15    -0.344146671288E+03   -0.71393E+00   -0.58614E-01 12180   0.961E+00    0.655E+00
DAV:  16    -0.344358383692E+03   -0.21171E+00   -0.70623E-01 11100   0.109E+01    0.404E+00
DAV:  17    -0.344571849233E+03   -0.21347E+00   -0.26796E-01 12375   0.740E+00    0.204E+00
DAV:  18    -0.344581582491E+03   -0.97333E-02   -0.78189E-02 11190   0.383E+00    0.141E+00
DAV:  19    -0.344587141391E+03   -0.55589E-02   -0.99712E-02 12270   0.331E+00    0.871E-01
DAV:  20    -0.344590185916E+03   -0.30445E-02   -0.15343E-02 12000   0.148E+00    0.703E-01
DAV:  21    -0.344591775406E+03   -0.15895E-02   -0.38278E-02 11895   0.216E+00    0.480E-01
DAV:  22    -0.344593713983E+03   -0.19386E-02   -0.20799E-02 11640   0.155E+00    0.302E-01
DAV:  23    -0.344594974976E+03   -0.12610E-02   -0.49595E-03 11925   0.752E-01    0.215E-01
DAV:  24    -0.344595573608E+03   -0.59863E-03   -0.21222E-03 11970   0.473E-01    0.156E-01
DAV:  25    -0.344595938924E+03   -0.36532E-03   -0.13922E-03 11895   0.318E-01    0.127E-01
DAV:  26    -0.344596373085E+03   -0.43416E-03   -0.45758E-03 11310   0.517E-01    0.979E-02
DAV:  27    -0.344596725609E+03   -0.35252E-03   -0.50423E-03 11775   0.504E-01    0.819E-02
DAV:  28    -0.344596993650E+03   -0.26804E-03   -0.27538E-03 11295   0.339E-01    0.757E-02
DAV:  29    -0.344597178054E+03   -0.18440E-03   -0.10266E-03 11490   0.194E-01    0.697E-02
DAV:  30    -0.344597353625E+03   -0.17557E-03   -0.10444E-03 11115   0.180E-01    0.666E-02
DAV:  31    -0.344597273377E+03    0.80247E-04   -0.18750E-04  9210   0.706E-02    0.634E-02
DAV:  32    -0.344596796842E+03    0.47654E-03   -0.40823E-03 10665   0.340E-01    0.715E-02
DAV:  33    -0.344596906703E+03   -0.10986E-03   -0.79441E-05 10695   0.421E-02    0.684E-02
DAV:  34    -0.344597234340E+03   -0.32764E-03   -0.35903E-03 10620   0.294E-01    0.725E-02
DAV:  35    -0.344597502915E+03   -0.26857E-03   -0.24293E-02 11145   0.757E-01    0.105E-01
DAV:  36    -0.344598100230E+03   -0.59732E-03   -0.46923E-03 10950   0.345E-01    0.874E-02
DAV:  37    -0.344598420529E+03   -0.32030E-03   -0.28080E-03 11565   0.293E-01    0.734E-02
DAV:  38    -0.344598640678E+03   -0.22015E-03   -0.28346E-03 10965   0.271E-01    0.694E-02
DAV:  39    -0.344598721843E+03   -0.81165E-04   -0.54634E-05  9945   0.414E-02    0.594E-02
DAV:  40    -0.344598901525E+03   -0.17968E-03   -0.28400E-03 10425   0.271E-01    0.607E-02
DAV:  41    -0.344599012736E+03   -0.11121E-03   -0.47084E-04 10590   0.112E-01    0.536E-02
DAV:  42    -0.344599139993E+03   -0.12726E-03   -0.14158E-03 11100   0.193E-01    0.537E-02
DAV:  43    -0.344598985534E+03    0.15446E-03   -0.12882E-03 10455   0.182E-01    0.506E-02
DAV:  44    -0.344598864440E+03    0.12109E-03   -0.96446E-04 10860   0.162E-01    0.477E-02
DAV:  45    -0.344598768461E+03    0.95979E-04   -0.66151E-04 10815   0.147E-01    0.501E-02
DAV:  46    -0.344598832008E+03   -0.63546E-04   -0.87999E-05  9030   0.497E-02    0.503E-02
DAV:  47    -0.344598925463E+03   -0.93455E-04   -0.48203E-04 10080   0.107E-01    0.498E-02
DAV:  48    -0.344599007713E+03   -0.82250E-04   -0.60858E-04  9690   0.119E-01    0.494E-02
DAV:  49    -0.344599007180E+03    0.53257E-06   -0.30029E-05  7830   0.277E-02    0.465E-02
DAV:  50    -0.344599032757E+03   -0.25577E-04   -0.69764E-05  5880   0.453E-02    0.461E-02
DAV:  51    -0.344599084443E+03   -0.51686E-04   -0.11687E-03 10470   0.184E-01    0.452E-02
DAV:  52    -0.344599244876E+03   -0.16043E-03   -0.47640E-03 10425   0.334E-01    0.500E-02
DAV:  53    -0.344599343488E+03   -0.98612E-04   -0.49803E-03 10860   0.376E-01    0.490E-02
DAV:  54    -0.344599351347E+03   -0.78586E-05   -0.13742E-02 10155   0.567E-01    0.696E-02
DAV:  55    -0.344599706490E+03   -0.35514E-03   -0.12664E-03 10980   0.192E-01    0.391E-02
DAV:  56    -0.344599768669E+03   -0.62179E-04   -0.73011E-04 10620   0.139E-01    0.218E-02
DAV:  57    -0.344599742798E+03    0.25871E-04   -0.64319E-04 10320   0.140E-01    0.234E-02
DAV:  58    -0.344599785997E+03   -0.43199E-04   -0.40057E-04  9045   0.107E-01    0.199E-02
DAV:  59    -0.344599813205E+03   -0.27209E-04   -0.43740E-04 10125   0.111E-01    0.183E-02
DAV:  60    -0.344599828549E+03   -0.15344E-04   -0.13667E-03 10830   0.197E-01    0.216E-02
DAV:  61    -0.344599862516E+03   -0.33967E-04   -0.82359E-04 11145   0.147E-01    0.187E-02
DAV:  62    -0.344599900009E+03   -0.37493E-04   -0.23723E-05  7560   0.274E-02    0.677E-03
DAV:  63    -0.344599906612E+03   -0.66039E-05   -0.14673E-04  6915   0.649E-02    0.776E-03
DAV:  64    -0.344599915774E+03   -0.91620E-05   -0.16966E-05  5850   0.246E-02    0.345E-03
DAV:  65    -0.344599918508E+03   -0.27334E-05   -0.22974E-04  7725   0.796E-02    0.777E-03
DAV:  66    -0.344599926810E+03   -0.83024E-05   -0.67094E-05  7695   0.433E-02    0.591E-03
DAV:  67    -0.344599932259E+03   -0.54482E-05   -0.23832E-05  6765   0.275E-02    0.245E-03
DAV:  68    -0.344599929572E+03    0.26860E-05   -0.51263E-05  6075   0.375E-02    0.390E-03
DAV:  69    -0.344599931046E+03   -0.14730E-05   -0.21295E-05  5385   0.254E-02    0.162E-03
DAV:  70    -0.344599931512E+03   -0.46656E-06   -0.14686E-06  4170   0.884E-03
   1 F= -.34459993E+03 E0= -.34459993E+03  d E =-.819548E-24  mag=    19.0000
```

```
spin component  1
  0.9284  0.0003  0.0023 -0.0042  0.0077
  0.0003  0.9314  0.0074  0.0055  0.0005
  0.0023  0.0074  0.9512  0.0084 -0.0023
 -0.0042  0.0055  0.0084  0.9396 -0.0037
  0.0077  0.0005 -0.0023 -0.0037  0.9520
spin component  2
  0.6986  0.0793 -0.2578  0.2392 -0.0918
  0.0793  0.6375 -0.1922 -0.3334  0.0184
 -0.2578 -0.1922  0.2107  0.0379  0.0253
  0.2392 -0.3334  0.0379  0.3518 -0.0640
 -0.0918  0.0184  0.0253 -0.0640  0.0785
```

```
 total charge
# of ion       s       p       d       f       tot
    1        2.096   6.176   6.655   0.011  14.938
   33        2.088   6.158   6.647   0.010  14.903
   34        2.093   6.168   6.649   0.010  14.920

 magnetization (x)
# of ion       s       p       d       f       tot
    1        0.008   0.008   2.720   0.000   2.737
   33        0.008   0.008   2.719   0.000   2.736
   34        0.008   0.008   2.712   0.000   2.729
```

The two traces add to 4.7026 + 1.9771 = 6.6797 d electrons. The table of charges is a slightly different projection, and has 6.655. A run with the density held has this input, and a self-consistent one ICHARG = 1 in place of 11:

```
ENCUT = 500
LASPH = True
LMAXMIX = 6
EDIFF = 6.800000000000001e-07
ISMEAR = 0
SIGMA = 0.03
ISPIN = 2
METAGGA = R2SCAN
LDAU = True
LDAUTYPE = 3
LDAUL = 2 -1 -1 2
LDAUU = 0.1 0.0 0.0 0.0
LDAUJ = 0.1 0.0 0.0 0.0
ISTART = 1
ICHARG = 11
```

With the density held, and LDAUU = 0 and LDAUJ = 0, which should give back the ground state:

```
DAV:   5    -0.344599930273E+03   -0.56243E-08   -0.54011E-08  3645   0.379E-03
DAV:   6    -0.344599930278E+03   -0.42346E-08   -0.42719E-08  3585   0.249E-03
   1 F= -.34459993E+03 E0= -.34459993E+03  d E =-.749063E-24  mag=    19.0000

 total charge
# of ion       s       p       d       f       tot
    1        2.096   6.176   6.655   0.011  14.938
   33        2.088   6.158   6.647   0.010  14.903
   34        2.093   6.168   6.649   0.010  14.920

 magnetization (x)
# of ion       s       p       d       f       tot
    1        0.008   0.008   2.720   0.000   2.737
   33        0.008   0.008   2.719   0.000   2.736
   34        0.008   0.008   2.712   0.000   2.729
```

With the density held, and LDAUU = 0.1 and LDAUJ = 0.1:

```
DAV:   5    -0.345268324701E+03   -0.48414E-07   -0.48653E-07  3630   0.769E-03
DAV:   6    -0.345268324736E+03   -0.34677E-07   -0.34552E-07  3585   0.662E-03
   1 F= -.34526832E+03 E0= -.34526832E+03  d E =-.692399E-24  mag=    19.0000

 total charge
# of ion       s       p       d       f       tot
    1        2.096   6.176   6.663   0.011  14.946
   33        2.088   6.158   6.647   0.010  14.903
   34        2.093   6.168   6.649   0.010  14.920

 magnetization (x)
# of ion       s       p       d       f       tot
    1        0.008   0.008   2.717   0.000   2.734
   33        0.008   0.008   2.719   0.000   2.736
   34        0.008   0.008   2.712   0.000   2.729
```

With the density held, and LDAUU = -0.1 and LDAUJ = -0.1:

```
DAV:   5    -0.343932375625E+03   -0.53165E-07   -0.53325E-07  3585   0.740E-03
DAV:   6    -0.343932375664E+03   -0.38985E-07   -0.38895E-07  3585   0.719E-03
   1 F= -.34393238E+03 E0= -.34393238E+03  d E =-.797227E-24  mag=    19.0000

 total charge
# of ion       s       p       d       f       tot
    1        2.096   6.176   6.646   0.011  14.929
   33        2.088   6.158   6.647   0.010  14.903
   34        2.093   6.168   6.649   0.010  14.920

 magnetization (x)
# of ion       s       p       d       f       tot
    1        0.008   0.008   2.723   0.000   2.740
   33        0.008   0.008   2.719   0.000   2.736
   34        0.008   0.008   2.712   0.000   2.729
```

Self-consistent, with LDAUU = 0.1 and LDAUJ = 0.1:

```
DAV:   9    -0.345268097002E+03   -0.94184E-07   -0.13183E-07  3840   0.536E-03    0.722E-04
DAV:  10    -0.345268096855E+03    0.14608E-06   -0.16801E-07  3750   0.437E-03
   1 F= -.34526810E+03 E0= -.34526810E+03  d E =-.186381E-23  mag=    19.0000

spin component  1
  0.9287  0.0003  0.0023 -0.0041  0.0076
  0.0003  0.9317  0.0074  0.0055  0.0006
  0.0023  0.0074  0.9514  0.0084 -0.0022
 -0.0041  0.0055  0.0084  0.9398 -0.0038
  0.0076  0.0006 -0.0022 -0.0038  0.9523
spin component  2
  0.6992  0.0794 -0.2579  0.2393 -0.0917
  0.0794  0.6383 -0.1919 -0.3336  0.0183
 -0.2579 -0.1919  0.2111  0.0378  0.0252
  0.2393 -0.3336  0.0378  0.3524 -0.0641
 -0.0917  0.0183  0.0252 -0.0641  0.0791
```

The traces are 4.7039 + 1.9801 = 6.6840.

Self-consistent, with LDAUU = -0.1 and LDAUJ = -0.1:

```
DAV:   9    -0.343932182964E+03    0.96574E-07   -0.13310E-07  3840   0.536E-03    0.777E-04
DAV:  10    -0.343932183209E+03   -0.24499E-06   -0.19250E-07  3675   0.441E-03
   1 F= -.34393218E+03 E0= -.34393218E+03  d E =-.268996E-24  mag=    19.0000

spin component  1
  0.9281  0.0003  0.0024 -0.0042  0.0077
  0.0003  0.9312  0.0074  0.0055  0.0005
  0.0024  0.0074  0.9511  0.0084 -0.0023
 -0.0042  0.0055  0.0084  0.9394 -0.0037
  0.0077  0.0005 -0.0023 -0.0037  0.9518
spin component  2
  0.6980  0.0793 -0.2578  0.2390 -0.0918
  0.0793  0.6367 -0.1924 -0.3335  0.0184
 -0.2578 -0.1924  0.2101  0.0378  0.0254
  0.2390 -0.3335  0.0378  0.3514 -0.0640
 -0.0918  0.0184  0.0254 -0.0640  0.0779
```

The traces are 4.7016 + 1.9741 = 6.6757.

With the density held, and LDAUU = 0.05 and LDAUJ = 0.05:

```
DAV:   5    -0.344934023454E+03   -0.38286E-07   -0.38166E-07  3645   0.624E-03
DAV:   6    -0.344934023481E+03   -0.27627E-07   -0.27689E-07  3600   0.718E-03
   1 F= -.34493402E+03 E0= -.34493402E+03  d E =-.715271E-24  mag=    19.0000

 total charge
# of ion       s       p       d       f       tot
    1        2.096   6.176   6.659   0.011  14.942
   33        2.088   6.158   6.647   0.010  14.903
   34        2.093   6.168   6.649   0.010  14.920

 magnetization (x)
# of ion       s       p       d       f       tot
    1        0.008   0.008   2.718   0.000   2.735
   33        0.008   0.008   2.719   0.000   2.736
   34        0.008   0.008   2.712   0.000   2.729
```

With the density held, and LDAUU = -0.05 and LDAUJ = -0.05:

```
DAV:   5    -0.344266046827E+03   -0.39436E-07   -0.39620E-07  3600   0.643E-03
DAV:   6    -0.344266046856E+03   -0.28711E-07   -0.28688E-07  3585   0.728E-03
   1 F= -.34426605E+03 E0= -.34426605E+03  d E =-.762139E-24  mag=    19.0000

 total charge
# of ion       s       p       d       f       tot
    1        2.096   6.176   6.651   0.011  14.933
   33        2.088   6.158   6.647   0.010  14.903
   34        2.093   6.168   6.649   0.010  14.920

 magnetization (x)
# of ion       s       p       d       f       tot
    1        0.008   0.008   2.721   0.000   2.738
   33        0.008   0.008   2.719   0.000   2.736
   34        0.008   0.008   2.712   0.000   2.729
```

Self-consistent, with LDAUU = 0.05 and LDAUJ = 0.05:

```
DAV:   9    -0.344933960992E+03   -0.21108E-06   -0.10822E-07  3825   0.544E-03    0.468E-04
DAV:  10    -0.344933960919E+03    0.73869E-07   -0.13094E-07  3735   0.374E-03
   1 F= -.34493396E+03 E0= -.34493396E+03  d E =-.115711E-23  mag=    19.0000

spin component  1
  0.9285  0.0003  0.0023 -0.0041  0.0076
  0.0003  0.9316  0.0074  0.0055  0.0005
  0.0023  0.0074  0.9513  0.0084 -0.0023
 -0.0041  0.0055  0.0084  0.9397 -0.0037
  0.0076  0.0005 -0.0023 -0.0037  0.9522
spin component  2
  0.6989  0.0794 -0.2579  0.2392 -0.0917
  0.0794  0.6379 -0.1920 -0.3336  0.0183
 -0.2579 -0.1920  0.2109  0.0378  0.0253
  0.2392 -0.3336  0.0378  0.3521 -0.0640
 -0.0917  0.0183  0.0253 -0.0640  0.0788
```

The traces are 4.7033 + 1.9786 = 6.6819.

Self-consistent, with LDAUU = -0.05 and LDAUJ = -0.05:

```
DAV:   9    -0.344266004114E+03    0.17191E-06   -0.11409E-07  3810   0.525E-03    0.502E-04
DAV:  10    -0.344266004282E+03   -0.16800E-06   -0.12473E-07  3705   0.387E-03
   1 F= -.34426600E+03 E0= -.34426600E+03  d E =-.440147E-24  mag=    19.0000

spin component  1
  0.9282  0.0003  0.0023 -0.0042  0.0077
  0.0003  0.9313  0.0074  0.0055  0.0005
  0.0023  0.0074  0.9511  0.0084 -0.0023
 -0.0042  0.0055  0.0084  0.9395 -0.0037
  0.0077  0.0005 -0.0023 -0.0037  0.9519
spin component  2
  0.6983  0.0793 -0.2578  0.2391 -0.0918
  0.0793  0.6371 -0.1922 -0.3335  0.0184
 -0.2578 -0.1922  0.2104  0.0378  0.0253
  0.2391 -0.3335  0.0378  0.3517 -0.0640
 -0.0918  0.0184  0.0253 -0.0640  0.0782
```

The traces are 4.7020 + 1.9757 = 6.6777.

With the density held, and LDAUU = 0.1 and LDAUJ = -0.1:

```
DAV:   5    -0.344872910382E+03   -0.50379E-07   -0.50309E-07  3585   0.772E-03
DAV:   6    -0.344872910417E+03   -0.35667E-07   -0.35771E-07  3585   0.678E-03
   1 F= -.34487291E+03 E0= -.34487291E+03  d E =-.863075E-24  mag=    19.0000

 total charge
# of ion       s       p       d       f       tot
    1        2.096   6.176   6.652   0.011  14.935
   33        2.088   6.158   6.647   0.010  14.903
   34        2.093   6.168   6.649   0.010  14.920

 magnetization (x)
# of ion       s       p       d       f       tot
    1        0.008   0.008   2.728   0.000   2.745
   33        0.008   0.008   2.719   0.000   2.736
   34        0.008   0.008   2.712   0.000   2.729
```

With the density held, and LDAUU = -0.1 and LDAUJ = 0.1:

```
DAV:   5    -0.344327789944E+03   -0.51572E-07   -0.51668E-07  3630   0.737E-03
DAV:   6    -0.344327789982E+03   -0.37762E-07   -0.37678E-07  3585   0.703E-03
   1 F= -.34432779E+03 E0= -.34432779E+03  d E =-.639460E-24  mag=    19.0000

 total charge
# of ion       s       p       d       f       tot
    1        2.096   6.176   6.658   0.011  14.941
   33        2.088   6.158   6.647   0.010  14.903
   34        2.093   6.168   6.649   0.010  14.920

 magnetization (x)
# of ion       s       p       d       f       tot
    1        0.008   0.008   2.711   0.000   2.729
   33        0.008   0.008   2.719   0.000   2.736
   34        0.008   0.008   2.712   0.000   2.729
```

Self-consistent, with LDAUU = 0.1 and LDAUJ = -0.1:

```
DAV:   9    -0.344872900884E+03   -0.96799E-07   -0.18840E-07  3780   0.665E-03    0.775E-04
DAV:  10    -0.344872901234E+03   -0.34955E-06   -0.18683E-07  3735   0.518E-03
   1 F= -.34487290E+03 E0= -.34487290E+03  d E =-.396629E-24  mag=    19.0000

spin component  1
  0.9292  0.0002  0.0023 -0.0040  0.0075
  0.0002  0.9322  0.0075  0.0055  0.0007
  0.0023  0.0075  0.9517  0.0084 -0.0022
 -0.0040  0.0055  0.0084  0.9402 -0.0038
  0.0075  0.0007 -0.0022 -0.0038  0.9527
spin component  2
  0.6972  0.0793 -0.2578  0.2390 -0.0916
  0.0793  0.6359 -0.1925 -0.3333  0.0182
 -0.2578 -0.1925  0.2100  0.0377  0.0254
  0.2390 -0.3333  0.0377  0.3513 -0.0637
 -0.0916  0.0182  0.0254 -0.0637  0.0774
```

The traces are 4.7060 + 1.9718 = 6.6778.

Self-consistent, with LDAUU = -0.1 and LDAUJ = 0.1:

```
DAV:   9    -0.344327842322E+03    0.74670E-07   -0.18918E-07  3765   0.619E-03    0.710E-04
DAV:  10    -0.344327842036E+03    0.28554E-06   -0.17036E-07  3675   0.496E-03
   1 F= -.34432784E+03 E0= -.34432784E+03  d E =-.110925E-23  mag=    19.0000

spin component  1
  0.9275  0.0003  0.0024 -0.0043  0.0078
  0.0003  0.9307  0.0074  0.0056  0.0004
  0.0024  0.0074  0.9507  0.0085 -0.0024
 -0.0043  0.0056  0.0085  0.9390 -0.0037
  0.0078  0.0004 -0.0024 -0.0037  0.9514
spin component  2
  0.6999  0.0794 -0.2578  0.2392 -0.0920
  0.0794  0.6391 -0.1917 -0.3337  0.0184
 -0.2578 -0.1917  0.2113  0.0379  0.0252
  0.2392 -0.3337  0.0379  0.3525 -0.0643
 -0.0920  0.0184  0.0252 -0.0643  0.0796
```

The traces are 4.6993 + 1.9824 = 6.6817.

For shifts of ±0.1 eV, χ₀ = (6.663 − 6.646) / 0.2 = 0.08500 and χ = (6.6840 − 6.6757) / 0.2 = 0.04150 electrons per eV. So U = 1/χ − 1/χ₀ = 24.10 − 11.76 = 12.33 eV, which the rounding of the printed numbers leaves uncertain by 0.47.

The energy falls by Nα + χα²/2, so the last cycles' energies give the same quantities by another road: χ₀ = (2 × (-344.5999303) − (-345.2683247) − (-343.9323757)) / 0.1² = 0.08398, and χ = (2 × (-344.5999315) − (-345.2680969) − (-343.9321832)) / 0.1² = 0.04170. From these U = 12.07 eV.

For shifts of ±0.05 eV, χ₀ = (6.659 − 6.651) / 0.1 = 0.08000 and χ = (6.6819 − 6.6777) / 0.1 = 0.04200 electrons per eV. So U = 1/χ − 1/χ₀ = 23.81 − 12.50 = 11.31 eV, which the rounding of the printed numbers leaves uncertain by 0.97.

The energy falls by Nα + χα²/2, so the last cycles' energies give the same quantities by another road: χ₀ = (2 × (-344.5999303) − (-344.9340235) − (-344.2660469)) / 0.05² = 0.08391, and χ = (2 × (-344.5999315) − (-344.9339609) − (-344.2660043)) / 0.05² = 0.04087. From these U = 12.55 eV.

For Hund's J the two spins are counted apart. With the density held they are half the sum and half the difference of the charge and the moment.

| Run | Lowering of ↑ (eV) | Of ↓ (eV) | ↑ electrons | ↓ electrons |
| --- | --- | --- | --- | --- |
| bare | 0.1 | 0.1 | 4.6900 | 1.9730 |
| bare | -0.1 | -0.1 | 4.6845 | 1.9615 |
| bare | 0.1 | -0.1 | 4.6900 | 1.9620 |
| bare | -0.1 | 0.1 | 4.6845 | 1.9735 |
| screened | 0.1 | 0.1 | 4.7039 | 1.9801 |
| screened | -0.1 | -0.1 | 4.7016 | 1.9741 |
| screened | 0.1 | -0.1 | 4.7060 | 1.9718 |
| screened | -0.1 | 0.1 | 4.6993 | 1.9824 |

Half the sum of the two kinds of shift's slopes is the answer to ↑ alone, and half their difference that to ↓ alone. With a row for each spin that answers and a column for each that is shifted, χ₀ = [[0.0275, 0.0000], [0.0000, 0.0575]] and χ = [[0.0225, -0.0110], [-0.0115, 0.0415]]. Moving the printed numbers at random by their rounding moves J by more than 0.3 eV, so these matrices give none.

#### Mo (atom 30), in a cell of 34 atoms

The cell is the primitive one, which puts the shifted atom's nearest image 7.52 Å away, and the k-mesh is 2×2×2. The shifted atom is made a species of its own, so these outputs number the ions anew, with it as ion 1. Of the other Mo, ion 31 lies 5.67 Å from it, ion 32 lies 3.75 Å from it, ion 33 lies 3.84 Å from it, ion 34 lies 3.78 Å from it.

The main lines of the ground state's input and its cycles, both from its last start if it needed several, the shell's occupation matrix for each spin, and the charges and moments:

```
ENCUT = 500
LASPH = True
LMAXMIX = 6
EDIFF = 6.800000000000001e-07
ISMEAR = 0
SIGMA = 0.03
ISPIN = 2
METAGGA = R2SCAN
LDAU = True
LDAUTYPE = 3
LDAUL = 2 -1 -1 2
LDAUU = 0 0 0 0
LDAUJ = 0 0 0 0
ISTART = 0
ICHARG = 2
```

```
       N       E                     dE             d eps       ncg     rms          rms(c)
DAV:   1     0.464614294961E+04    0.46461E+04   -0.17713E+05 12480   0.244E+03
DAV:   2     0.734969721247E+02   -0.45726E+04   -0.43072E+04 10095   0.119E+03
DAV:   3    -0.504766476814E+03   -0.57826E+03   -0.56361E+03 12390   0.365E+02
DAV:   4    -0.525443644147E+03   -0.20677E+02   -0.19530E+02 11985   0.788E+01
DAV:   5    -0.527676804012E+03   -0.22332E+01   -0.21019E+01  8235   0.158E+01
DAV:   6    -0.528192438317E+03   -0.51563E+00   -0.49230E+00 11655   0.988E+00    0.556E+01
DAV:   7    -0.384124432460E+03    0.14407E+03   -0.13533E+02 10545   0.164E+02    0.798E+01
DAV:   8    -0.347351421213E+03    0.36773E+02   -0.34283E+01 11610   0.141E+02    0.258E+01
DAV:   9    -0.347552728167E+03   -0.20131E+00   -0.72297E+01 11745   0.411E+01    0.309E+01
DAV:  10    -0.342914471797E+03    0.46383E+01   -0.13320E+01 11850   0.340E+01    0.278E+01
DAV:  11    -0.343381535916E+03   -0.46706E+00   -0.29425E+01 11715   0.241E+01    0.291E+01
DAV:  12    -0.342802214276E+03    0.57932E+00   -0.50998E+00 10440   0.147E+01    0.187E+01
DAV:  13    -0.342754653227E+03    0.47561E-01   -0.80017E-01 11040   0.111E+01    0.114E+01
DAV:  14    -0.343432750608E+03   -0.67810E+00   -0.91316E-01 10710   0.572E+00    0.977E+00
DAV:  15    -0.344146683600E+03   -0.71393E+00   -0.58617E-01 12180   0.961E+00    0.655E+00
DAV:  16    -0.344358385708E+03   -0.21170E+00   -0.70620E-01 11100   0.109E+01    0.404E+00
DAV:  17    -0.344571849890E+03   -0.21346E+00   -0.26796E-01 12375   0.740E+00    0.204E+00
DAV:  18    -0.344581582034E+03   -0.97321E-02   -0.78191E-02 11190   0.383E+00    0.141E+00
DAV:  19    -0.344587141133E+03   -0.55591E-02   -0.99705E-02 12270   0.331E+00    0.871E-01
DAV:  20    -0.344590185675E+03   -0.30445E-02   -0.15343E-02 12000   0.148E+00    0.703E-01
DAV:  21    -0.344591775226E+03   -0.15896E-02   -0.38278E-02 11895   0.216E+00    0.480E-01
DAV:  22    -0.344593713987E+03   -0.19388E-02   -0.20798E-02 11640   0.155E+00    0.302E-01
DAV:  23    -0.344594974935E+03   -0.12609E-02   -0.49594E-03 11925   0.752E-01    0.215E-01
DAV:  24    -0.344595573560E+03   -0.59862E-03   -0.21221E-03 11970   0.473E-01    0.156E-01
DAV:  25    -0.344595938876E+03   -0.36532E-03   -0.13921E-03 11895   0.318E-01    0.127E-01
DAV:  26    -0.344596373027E+03   -0.43415E-03   -0.45753E-03 11310   0.517E-01    0.979E-02
DAV:  27    -0.344596725566E+03   -0.35254E-03   -0.50426E-03 11775   0.504E-01    0.819E-02
DAV:  28    -0.344596993607E+03   -0.26804E-03   -0.27541E-03 11295   0.339E-01    0.757E-02
DAV:  29    -0.344597178032E+03   -0.18442E-03   -0.10267E-03 11490   0.194E-01    0.697E-02
DAV:  30    -0.344597353618E+03   -0.17559E-03   -0.10447E-03 11115   0.180E-01    0.666E-02
DAV:  31    -0.344597273295E+03    0.80324E-04   -0.18783E-04  9210   0.706E-02    0.634E-02
DAV:  32    -0.344596796560E+03    0.47674E-03   -0.40849E-03 10665   0.340E-01    0.715E-02
DAV:  33    -0.344596907603E+03   -0.11104E-03   -0.77862E-05 10620   0.415E-02    0.684E-02
DAV:  34    -0.344597233992E+03   -0.32639E-03   -0.35594E-03 10635   0.292E-01    0.724E-02
DAV:  35    -0.344597507152E+03   -0.27316E-03   -0.23440E-02 11190   0.744E-01    0.105E-01
DAV:  36    -0.344598090639E+03   -0.58349E-03   -0.47877E-03 10935   0.349E-01    0.875E-02
DAV:  37    -0.344598415282E+03   -0.32464E-03   -0.31051E-03 11475   0.304E-01    0.745E-02
DAV:  38    -0.344598634824E+03   -0.21954E-03   -0.24539E-03 10995   0.251E-01    0.693E-02
DAV:  39    -0.344598714802E+03   -0.79978E-04   -0.58920E-05  9750   0.460E-02    0.598E-02
DAV:  40    -0.344598906305E+03   -0.19150E-03   -0.35683E-03 10365   0.304E-01    0.621E-02
DAV:  41    -0.344598998472E+03   -0.92167E-04   -0.16731E-04 10155   0.670E-02    0.534E-02
DAV:  42    -0.344599120309E+03   -0.12184E-03   -0.12632E-03 11055   0.182E-01    0.533E-02
DAV:  43    -0.344599156253E+03   -0.35944E-04   -0.52874E-05  8400   0.385E-02    0.490E-02
DAV:  44    -0.344599192419E+03   -0.36166E-04   -0.85661E-05  7050   0.536E-02    0.472E-02
DAV:  45    -0.344599088272E+03    0.10415E-03   -0.64851E-04 11625   0.134E-01    0.487E-02
DAV:  46    -0.344599112955E+03   -0.24683E-04   -0.92342E-06  7995   0.157E-02    0.493E-02
DAV:  47    -0.344599171774E+03   -0.58819E-04   -0.23317E-04  7740   0.807E-02    0.501E-02
DAV:  48    -0.344599173338E+03   -0.15638E-05   -0.19597E-05  5910   0.255E-02    0.485E-02
DAV:  49    -0.344599327732E+03   -0.15439E-03   -0.65563E-03 11010   0.389E-01    0.564E-02
DAV:  50    -0.344599370911E+03   -0.43179E-04   -0.50280E-04 10725   0.109E-01    0.431E-02
DAV:  51    -0.344599186035E+03    0.18488E-03   -0.15410E-03 10140   0.193E-01    0.456E-02
DAV:  52    -0.344599108055E+03    0.77979E-04   -0.68904E-04  9930   0.128E-01    0.468E-02
DAV:  53    -0.344599194505E+03   -0.86450E-04   -0.18729E-04  8460   0.720E-02    0.444E-02
DAV:  54    -0.344598983064E+03    0.21144E-03   -0.17663E-03  9975   0.201E-01    0.469E-02
DAV:  55    -0.344599112603E+03   -0.12954E-03   -0.29109E-04  8940   0.803E-02    0.448E-02
DAV:  56    -0.344599153878E+03   -0.41275E-04   -0.13200E-04  6750   0.580E-02    0.450E-02
DAV:  57    -0.344599227291E+03   -0.73413E-04   -0.49294E-04  9795   0.108E-01    0.456E-02
DAV:  58    -0.344599235693E+03   -0.84015E-05   -0.89539E-06  7620   0.162E-02    0.432E-02
DAV:  59    -0.344599269466E+03   -0.33773E-04   -0.95443E-05  6360   0.477E-02    0.434E-02
DAV:  60    -0.344599191872E+03    0.77594E-04   -0.30872E-04  8130   0.851E-02    0.433E-02
DAV:  61    -0.344598456146E+03    0.73573E-03   -0.10974E-02 10335   0.503E-01    0.656E-02
DAV:  62    -0.344598634091E+03   -0.17795E-03   -0.63836E-04 11115   0.128E-01    0.558E-02
DAV:  63    -0.344598722005E+03   -0.87914E-04   -0.16699E-05  7515   0.182E-02    0.534E-02
DAV:  64    -0.344598738623E+03   -0.16618E-04   -0.29849E-05  5880   0.281E-02    0.550E-02
DAV:  65    -0.344598955531E+03   -0.21691E-03   -0.44459E-03 10410   0.318E-01    0.630E-02
DAV:  66    -0.344598936040E+03    0.19491E-04   -0.25747E-02 10260   0.772E-01    0.984E-02
DAV:  67    -0.344599486978E+03   -0.55094E-03   -0.32617E-03 11310   0.280E-01    0.753E-02
DAV:  68    -0.344599649636E+03   -0.16266E-03   -0.14857E-03 10275   0.197E-01    0.694E-02
DAV:  69    -0.344599364890E+03    0.28475E-03   -0.80563E-03 10710   0.466E-01    0.488E-02
DAV:  70    -0.344599541873E+03   -0.17698E-03   -0.79374E-03 10725   0.480E-01    0.450E-02
DAV:  71    -0.344599671792E+03   -0.12992E-03   -0.19660E-03 11715   0.242E-01    0.337E-02
DAV:  72    -0.344599756277E+03   -0.84485E-04   -0.48408E-04 10260   0.119E-01    0.255E-02
DAV:  73    -0.344599770019E+03   -0.13741E-04   -0.24623E-03 10230   0.245E-01    0.349E-02
DAV:  74    -0.344599770358E+03   -0.33951E-06   -0.30287E-03 10920   0.287E-01    0.294E-02
DAV:  75    -0.344599838167E+03   -0.67809E-04   -0.12102E-03 10785   0.186E-01    0.224E-02
DAV:  76    -0.344599822047E+03    0.16120E-04   -0.23035E-03 10500   0.259E-01    0.270E-02
DAV:  77    -0.344599905433E+03   -0.83387E-04   -0.12480E-04  9315   0.616E-02    0.126E-02
DAV:  78    -0.344599759887E+03    0.14555E-03   -0.44562E-03 10575   0.357E-01    0.352E-02
DAV:  79    -0.344599140717E+03    0.61917E-03   -0.32771E-02 10320   0.900E-01    0.883E-02
DAV:  80    -0.344599740752E+03   -0.60003E-03   -0.85288E-04  9945   0.136E-01    0.534E-02
DAV:  81    -0.344599756061E+03   -0.15310E-04   -0.97758E-05  8745   0.524E-02    0.525E-02
DAV:  82    -0.344599793962E+03   -0.37901E-04   -0.36215E-04  8775   0.952E-02    0.472E-02
DAV:  83    -0.344599777692E+03    0.16270E-04   -0.11706E-04  7605   0.549E-02    0.511E-02
DAV:  84    -0.344599817869E+03   -0.40177E-04   -0.10117E-03  9810   0.161E-01    0.400E-02
DAV:  85    -0.344599798014E+03    0.19855E-04   -0.35442E-03 10260   0.290E-01    0.347E-02
DAV:  86    -0.344599899895E+03   -0.10188E-03   -0.19379E-04  9855   0.738E-02    0.175E-02
DAV:  87    -0.344599910926E+03   -0.11031E-04   -0.36322E-04  8535   0.103E-01    0.135E-02
DAV:  88    -0.344599926408E+03   -0.15482E-04   -0.38167E-05  7365   0.325E-02    0.869E-03
DAV:  89    -0.344599922898E+03    0.35100E-05   -0.16916E-04  7110   0.666E-02    0.862E-03
DAV:  90    -0.344599933360E+03   -0.10461E-04   -0.10450E-05  6285   0.192E-02    0.571E-03
DAV:  91    -0.344599927398E+03    0.59614E-05   -0.62220E-05  6330   0.415E-02    0.673E-03
DAV:  92    -0.344599932119E+03   -0.47210E-05   -0.11029E-05  6420   0.182E-02    0.609E-03
DAV:  93    -0.344599934240E+03   -0.21204E-05   -0.85195E-06  4845   0.159E-02    0.634E-03
DAV:  94    -0.344599935975E+03   -0.17358E-05   -0.70104E-06  4455   0.162E-02    0.646E-03
DAV:  95    -0.344599935784E+03    0.19124E-06   -0.24998E-06  3750   0.100E-02
   1 F= -.34459994E+03 E0= -.34459994E+03  d E =-.665965E-24  mag=    19.0000
```

```
spin component  1
  0.7625 -0.0214 -0.0611 -0.0904  0.0787
 -0.0214  0.6699 -0.2275 -0.0287 -0.1001
 -0.0611 -0.2275  0.3043  0.0186  0.0342
 -0.0904 -0.0287  0.0186  0.2211 -0.0099
  0.0787 -0.1001  0.0342 -0.0099  0.2154
spin component  2
  0.0700 -0.0033  0.0065  0.0129 -0.0100
 -0.0033  0.0817  0.0293  0.0002  0.0184
  0.0065  0.0293  0.1297 -0.0084  0.0043
  0.0129  0.0002 -0.0084  0.1541 -0.0046
 -0.0100  0.0184  0.0043 -0.0046  0.1542
```

```
 total charge
# of ion       s       p       d       f       tot
    1        2.081   6.009   2.724   0.070  10.884
   31        2.089   6.020   2.730   0.079  10.919
   32        2.089   6.026   2.743   0.083  10.941
   33        2.079   6.006   2.716   0.069  10.870
   34        2.079   6.005   2.707   0.068  10.859

 magnetization (x)
# of ion       s       p       d       f       tot
    1        0.006  -0.004   1.570   0.002   1.575
   31        0.008  -0.003   1.540   0.003   1.548
   32        0.006  -0.003   1.531   0.003   1.536
   33        0.007  -0.002   1.564   0.002   1.570
   34        0.007  -0.003   1.554   0.002   1.560
```

The two traces add to 2.1732 + 0.5897 = 2.7629 d electrons. The table of charges is a slightly different projection, and has 2.724. A run with the density held has this input, and a self-consistent one ICHARG = 1 in place of 11:

```
ENCUT = 500
LASPH = True
LMAXMIX = 6
EDIFF = 6.800000000000001e-07
ISMEAR = 0
SIGMA = 0.03
ISPIN = 2
METAGGA = R2SCAN
LDAU = True
LDAUTYPE = 3
LDAUL = 2 -1 -1 2
LDAUU = 0.1 0.0 0.0 0.0
LDAUJ = 0.1 0.0 0.0 0.0
ISTART = 1
ICHARG = 11
```

With the density held, and LDAUU = 0 and LDAUJ = 0, which should give back the ground state:

```
DAV:   5    -0.344599932474E+03   -0.90586E-08   -0.89878E-08  3435   0.415E-03
DAV:   6    -0.344599932481E+03   -0.69922E-08   -0.69108E-08  3390   0.321E-03
   1 F= -.34459993E+03 E0= -.34459993E+03  d E =-.597711E-24  mag=    19.0000

 total charge
# of ion       s       p       d       f       tot
    1        2.081   6.009   2.724   0.070  10.884
   31        2.089   6.020   2.730   0.079  10.919
   32        2.089   6.026   2.743   0.083  10.941
   33        2.079   6.006   2.716   0.069  10.870
   34        2.079   6.005   2.707   0.068  10.859

 magnetization (x)
# of ion       s       p       d       f       tot
    1        0.006  -0.004   1.570   0.002   1.575
   31        0.008  -0.003   1.540   0.003   1.548
   32        0.006  -0.003   1.531   0.003   1.536
   33        0.007  -0.002   1.564   0.002   1.570
   34        0.007  -0.003   1.554   0.002   1.560
```

With the density held, and LDAUU = 0.1 and LDAUJ = 0.1:

```
DAV:   5    -0.344877265565E+03   -0.44442E-07   -0.44514E-07  3435   0.787E-03
DAV:   6    -0.344877265600E+03   -0.34372E-07   -0.34010E-07  3405   0.678E-03
   1 F= -.34487727E+03 E0= -.34487727E+03  d E =-.648317E-24  mag=    19.0000

 total charge
# of ion       s       p       d       f       tot
    1        2.081   6.009   2.745   0.070  10.905
   31        2.089   6.020   2.730   0.079  10.919
   32        2.089   6.026   2.742   0.083  10.940
   33        2.079   6.006   2.715   0.069  10.869
   34        2.079   6.005   2.706   0.068  10.858

 magnetization (x)
# of ion       s       p       d       f       tot
    1        0.006  -0.004   1.574   0.002   1.579
   31        0.008  -0.003   1.540   0.003   1.548
   32        0.006  -0.003   1.529   0.003   1.535
   33        0.007  -0.002   1.563   0.002   1.570
   34        0.007  -0.003   1.553   0.002   1.559
```

With the density held, and LDAUU = -0.1 and LDAUJ = -0.1:

```
DAV:   5    -0.344324682588E+03   -0.48800E-07   -0.48698E-07  3435   0.812E-03
DAV:   6    -0.344324682625E+03   -0.37100E-07   -0.37021E-07  3405   0.711E-03
   1 F= -.34432468E+03 E0= -.34432468E+03  d E =-.576851E-24  mag=    19.0000

 total charge
# of ion       s       p       d       f       tot
    1        2.081   6.009   2.703   0.070  10.864
   31        2.089   6.020   2.731   0.079  10.919
   32        2.089   6.026   2.745   0.083  10.943
   33        2.079   6.006   2.717   0.069  10.871
   34        2.079   6.005   2.708   0.068  10.861

 magnetization (x)
# of ion       s       p       d       f       tot
    1        0.006  -0.004   1.566   0.002   1.571
   31        0.008  -0.003   1.540   0.003   1.548
   32        0.006  -0.003   1.532   0.003   1.538
   33        0.007  -0.002   1.564   0.002   1.571
   34        0.007  -0.003   1.555   0.002   1.561
```

Self-consistent, with LDAUU = 0.1 and LDAUJ = 0.1:

```
DAV:  14    -0.344876659801E+03   -0.16571E-05   -0.23217E-06  5040   0.103E-02    0.218E-03
DAV:  15    -0.344876659192E+03    0.60945E-06   -0.10751E-06  3615   0.103E-02
   1 F= -.34487666E+03 E0= -.34487666E+03  d E =-.163923E-23  mag=    19.0000

spin component  1
  0.7634 -0.0214 -0.0610 -0.0903  0.0786
 -0.0214  0.6708 -0.2272 -0.0286 -0.1002
 -0.0610 -0.2272  0.3056  0.0186  0.0340
 -0.0903 -0.0286  0.0186  0.2225 -0.0098
  0.0786 -0.1002  0.0340 -0.0098  0.2166
spin component  2
  0.0705 -0.0034  0.0065  0.0129 -0.0101
 -0.0034  0.0822  0.0294  0.0003  0.0184
  0.0065  0.0294  0.1304 -0.0084  0.0043
  0.0129  0.0003 -0.0084  0.1549 -0.0046
 -0.0101  0.0184  0.0043 -0.0046  0.1551
```

The traces are 2.1789 + 0.5931 = 2.7720.

Self-consistent, with LDAUU = -0.1 and LDAUJ = -0.1:

```
DAV:  15    -0.344324091615E+03    0.25352E-05   -0.19154E-05  5265   0.235E-02    0.331E-03
DAV:  16    -0.344324090982E+03    0.63353E-06   -0.16620E-06  5010   0.828E-03
   1 F= -.34432409E+03 E0= -.34432409E+03  d E =-.187967E-24  mag=    19.0000

spin component  1
  0.7617 -0.0215 -0.0611 -0.0904  0.0788
 -0.0215  0.6691 -0.2278 -0.0288 -0.1000
 -0.0611 -0.2278  0.3030  0.0187  0.0344
 -0.0904 -0.0288  0.0187  0.2197 -0.0099
  0.0788 -0.1000  0.0344 -0.0099  0.2142
spin component  2
  0.0695 -0.0033  0.0065  0.0129 -0.0100
 -0.0033  0.0811  0.0292  0.0002  0.0183
  0.0065  0.0292  0.1289 -0.0084  0.0043
  0.0129  0.0002 -0.0084  0.1532 -0.0046
 -0.0100  0.0183  0.0043 -0.0046  0.1534
```

The traces are 2.1677 + 0.5861 = 2.7538.

With the density held, and LDAUU = 0.05 and LDAUJ = 0.05:

```
DAV:   5    -0.344738336323E+03   -0.24134E-07   -0.24292E-07  3435   0.574E-03
DAV:   6    -0.344738336342E+03   -0.18546E-07   -0.18321E-07  3375   0.500E-03
   1 F= -.34473834E+03 E0= -.34473834E+03  d E =-.630649E-24  mag=    19.0000

 total charge
# of ion       s       p       d       f       tot
    1        2.081   6.009   2.734   0.070  10.895
   31        2.089   6.020   2.730   0.079  10.919
   32        2.089   6.026   2.743   0.083  10.941
   33        2.079   6.006   2.716   0.069  10.869
   34        2.079   6.005   2.707   0.068  10.859

 magnetization (x)
# of ion       s       p       d       f       tot
    1        0.006  -0.004   1.572   0.002   1.577
   31        0.008  -0.003   1.540   0.003   1.548
   32        0.006  -0.003   1.530   0.003   1.536
   33        0.007  -0.002   1.563   0.002   1.570
   34        0.007  -0.003   1.553   0.002   1.559
```

With the density held, and LDAUU = -0.05 and LDAUJ = -0.05:

```
DAV:   5    -0.344462049332E+03   -0.21668E-07   -0.21815E-07  3435   0.562E-03
DAV:   6    -0.344462049348E+03   -0.16589E-07   -0.16453E-07  3375   0.488E-03
   1 F= -.34446205E+03 E0= -.34446205E+03  d E =-.588666E-24  mag=    19.0000

 total charge
# of ion       s       p       d       f       tot
    1        2.081   6.009   2.714   0.070  10.874
   31        2.089   6.020   2.730   0.079  10.919
   32        2.089   6.026   2.744   0.083  10.942
   33        2.079   6.006   2.716   0.069  10.870
   34        2.079   6.005   2.708   0.068  10.860

 magnetization (x)
# of ion       s       p       d       f       tot
    1        0.006  -0.004   1.568   0.002   1.573
   31        0.008  -0.003   1.540   0.003   1.548
   32        0.006  -0.003   1.531   0.003   1.537
   33        0.007  -0.002   1.564   0.002   1.571
   34        0.007  -0.003   1.554   0.002   1.560
```

Self-consistent, with LDAUU = 0.05 and LDAUJ = 0.05:

```
DAV:  14    -0.344738176637E+03    0.10662E-05   -0.45722E-06  3735   0.131E-02    0.241E-03
DAV:  15    -0.344738176121E+03    0.51543E-06   -0.98296E-07  4020   0.754E-03
   1 F= -.34473818E+03 E0= -.34473818E+03  d E =-.979584E-24  mag=    19.0000

spin component  1
  0.7629 -0.0214 -0.0610 -0.0904  0.0786
 -0.0214  0.6704 -0.2273 -0.0286 -0.1001
 -0.0610 -0.2273  0.3050  0.0186  0.0341
 -0.0904 -0.0286  0.0186  0.2218 -0.0098
  0.0786 -0.1001  0.0341 -0.0098  0.2160
spin component  2
  0.0703 -0.0033  0.0065  0.0129 -0.0100
 -0.0033  0.0819  0.0294  0.0003  0.0184
  0.0065  0.0294  0.1301 -0.0084  0.0043
  0.0129  0.0003 -0.0084  0.1545 -0.0046
 -0.0100  0.0184  0.0043 -0.0046  0.1546
```

The traces are 2.1761 + 0.5914 = 2.7675.

Self-consistent, with LDAUU = -0.05 and LDAUJ = -0.05:

```
DAV:  12    -0.344461894573E+03    0.22222E-05   -0.40637E-05  6750   0.333E-02    0.472E-03
DAV:  13    -0.344461894328E+03    0.24522E-06   -0.25470E-06  4980   0.113E-02
   1 F= -.34446189E+03 E0= -.34446189E+03  d E =-.332363E-24  mag=    19.0000

spin component  1
  0.7621 -0.0215 -0.0611 -0.0904  0.0787
 -0.0215  0.6695 -0.2276 -0.0287 -0.1001
 -0.0611 -0.2276  0.3037  0.0186  0.0343
 -0.0904 -0.0287  0.0186  0.2204 -0.0099
  0.0787 -0.1001  0.0343 -0.0099  0.2148
spin component  2
  0.0698 -0.0033  0.0065  0.0129 -0.0100
 -0.0033  0.0814  0.0293  0.0002  0.0184
  0.0065  0.0293  0.1293 -0.0084  0.0043
  0.0129  0.0002 -0.0084  0.1536 -0.0046
 -0.0100  0.0184  0.0043 -0.0046  0.1538
```

The traces are 2.1705 + 0.5879 = 2.7584.

With the density held, and LDAUU = 0.1 and LDAUJ = -0.1:

```
DAV:   5    -0.344759336553E+03   -0.45875E-07   -0.45932E-07  3435   0.795E-03
DAV:   6    -0.344759336588E+03   -0.35026E-07   -0.34941E-07  3405   0.689E-03
   1 F= -.34475934E+03 E0= -.34475934E+03  d E =-.717534E-24  mag=    19.0000

 total charge
# of ion       s       p       d       f       tot
    1        2.081   6.009   2.728   0.070  10.889
   31        2.089   6.020   2.730   0.079  10.919
   32        2.089   6.026   2.742   0.083  10.940
   33        2.079   6.006   2.715   0.069  10.869
   34        2.079   6.005   2.706   0.068  10.859

 magnetization (x)
# of ion       s       p       d       f       tot
    1        0.006  -0.004   1.591   0.002   1.596
   31        0.008  -0.003   1.540   0.003   1.548
   32        0.006  -0.003   1.529   0.003   1.535
   33        0.007  -0.002   1.563   0.002   1.570
   34        0.007  -0.003   1.553   0.002   1.559
```

With the density held, and LDAUU = -0.1 and LDAUJ = 0.1:

```
DAV:   5    -0.344442611600E+03   -0.47177E-07   -0.47280E-07  3435   0.804E-03
DAV:   6    -0.344442611636E+03   -0.35994E-07   -0.36091E-07  3405   0.700E-03
   1 F= -.34444261E+03 E0= -.34444261E+03  d E =-.521070E-24  mag=    19.0000

 total charge
# of ion       s       p       d       f       tot
    1        2.081   6.009   2.720   0.070  10.880
   31        2.089   6.020   2.731   0.079  10.919
   32        2.089   6.026   2.745   0.083  10.943
   33        2.079   6.006   2.717   0.069  10.871
   34        2.079   6.005   2.708   0.068  10.860

 magnetization (x)
# of ion       s       p       d       f       tot
    1        0.006  -0.004   1.549   0.002   1.555
   31        0.008  -0.003   1.540   0.003   1.548
   32        0.007  -0.003   1.532   0.003   1.538
   33        0.007  -0.002   1.564   0.002   1.571
   34        0.007  -0.003   1.555   0.002   1.561
```

Self-consistent, with LDAUU = 0.1 and LDAUJ = -0.1:

```
DAV:  10    -0.344759553424E+03    0.74578E-06   -0.14159E-06  4980   0.910E-03    0.534E-03
DAV:  11    -0.344759553670E+03   -0.24586E-06   -0.34561E-06  4260   0.112E-02
   1 F= -.34475955E+03 E0= -.34475955E+03  d E =-.415547E-23  mag=    19.0000

spin component  1
  0.7642 -0.0213 -0.0608 -0.0902  0.0784
 -0.0213  0.6718 -0.2265 -0.0284 -0.1003
 -0.0608 -0.2265  0.3076  0.0185  0.0337
 -0.0902 -0.0284  0.0185  0.2248 -0.0098
  0.0784 -0.1003  0.0337 -0.0098  0.2185
spin component  2
  0.0684 -0.0032  0.0064  0.0128 -0.0099
 -0.0032  0.0800  0.0290  0.0002  0.0183
  0.0064  0.0290  0.1271 -0.0083  0.0044
  0.0128  0.0002 -0.0083  0.1511 -0.0046
 -0.0099  0.0183  0.0044 -0.0046  0.1515
```

The traces are 2.1869 + 0.5781 = 2.7650.

Self-consistent, with LDAUU = -0.1 and LDAUJ = 0.1:

```
DAV:  15    -0.344442833344E+03    0.12342E-05   -0.56067E-06  4980   0.139E-02    0.261E-03
DAV:  16    -0.344442833020E+03    0.32342E-06   -0.53960E-07  3705   0.680E-03
   1 F= -.34444283E+03 E0= -.34444283E+03  d E =-.791107E-25  mag=    19.0000

spin component  1
  0.7607 -0.0216 -0.0613 -0.0906  0.0789
 -0.0216  0.6681 -0.2284 -0.0290 -0.0999
 -0.0613 -0.2284  0.3010  0.0187  0.0348
 -0.0906 -0.0290  0.0187  0.2173 -0.0099
  0.0789 -0.0999  0.0348 -0.0099  0.2123
spin component  2
  0.0717 -0.0034  0.0066  0.0130 -0.0101
 -0.0034  0.0834  0.0297  0.0003  0.0185
  0.0066  0.0297  0.1323 -0.0085  0.0042
  0.0130  0.0003 -0.0085  0.1570 -0.0047
 -0.0101  0.0185  0.0042 -0.0047  0.1569
```

The traces are 2.1594 + 0.6013 = 2.7607.

For shifts of ±0.1 eV, χ₀ = (2.745 − 2.703) / 0.2 = 0.21000 and χ = (2.7720 − 2.7538) / 0.2 = 0.09100 electrons per eV. So U = 1/χ − 1/χ₀ = 10.99 − 4.76 = 6.23 eV, which the rounding of the printed numbers leaves uncertain by 0.09.

The energy falls by Nα + χα²/2, so the last cycles' energies give the same quantities by another road: χ₀ = (2 × (-344.5999325) − (-344.8772656) − (-344.3246826)) / 0.1² = 0.20833, and χ = (2 × (-344.5999358) − (-344.8766592) − (-344.3240910)) / 0.1² = 0.08786. From these U = 6.58 eV.

For shifts of ±0.05 eV, χ₀ = (2.734 − 2.714) / 0.1 = 0.20000 and χ = (2.7675 − 2.7584) / 0.1 = 0.09100 electrons per eV. So U = 1/χ − 1/χ₀ = 10.99 − 5.00 = 5.99 eV, which the rounding of the printed numbers leaves uncertain by 0.19.

The energy falls by Nα + χα²/2, so the last cycles' energies give the same quantities by another road: χ₀ = (2 × (-344.5999325) − (-344.7383363) − (-344.4620493)) / 0.05² = 0.20829, and χ = (2 × (-344.5999358) − (-344.7381761) − (-344.4618943)) / 0.05² = 0.07955. From these U = 7.77 eV.

For Hund's J the two spins are counted apart. With the density held they are half the sum and half the difference of the charge and the moment.

| Run | Lowering of ↑ (eV) | Of ↓ (eV) | ↑ electrons | ↓ electrons |
| --- | --- | --- | --- | --- |
| bare | 0.1 | 0.1 | 2.1595 | 0.5855 |
| bare | -0.1 | -0.1 | 2.1345 | 0.5685 |
| bare | 0.1 | -0.1 | 2.1595 | 0.5685 |
| bare | -0.1 | 0.1 | 2.1345 | 0.5855 |
| screened | 0.1 | 0.1 | 2.1789 | 0.5931 |
| screened | -0.1 | -0.1 | 2.1677 | 0.5861 |
| screened | 0.1 | -0.1 | 2.1869 | 0.5781 |
| screened | -0.1 | 0.1 | 2.1594 | 0.6013 |

Half the sum of the two kinds of shift's slopes is the answer to ↑ alone, and half their difference that to ↓ alone. With a row for each spin that answers and a column for each that is shifted, χ₀ = [[0.1250, 0.0000], [0.0000, 0.0850]] and χ = [[0.0967, -0.0407], [-0.0405, 0.0755]]. Then f = χ⁻¹ − χ₀⁻¹ = [[5.35, 7.21], [7.16, 5.35]] eV, and J = (f↑↓ + f↓↑ − f↑↑ − f↓↓) / 4 = 0.92 eV. With no numerical error f↑↓ and f↓↑ would be equal. That formula weighs the two spins equally. Under opposite shifts they really change by a = 0.1375 and b = -0.1160 per eV, and with those weights J = −((f↑↑ − f↓↑)a + (f↑↓ − f↓↓)b) / (2(a − b)) = 0.92 eV. The latter is the one quoted, and moving the printed numbers at random by their rounding moves it by 0.052 eV.

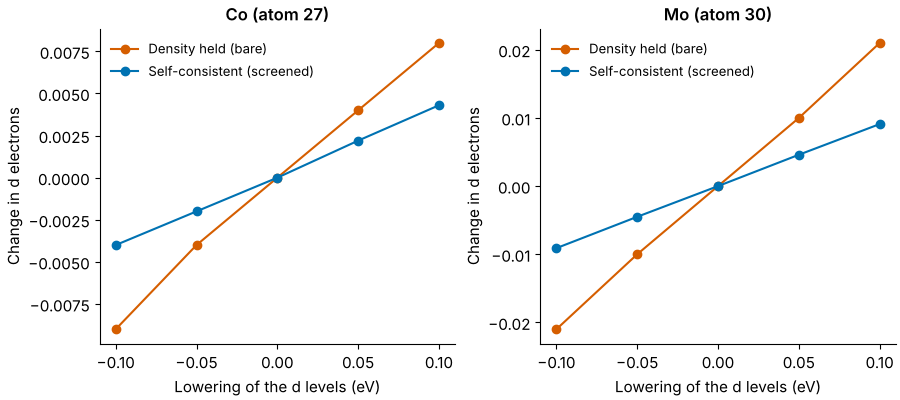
The electrons that one atom's shell gains as its levels are lowered, in the cell of 34 atoms. U is the inverse slope of the screened line less that of the bare one.

#### Results of the linear response

Co (atom 27) has U = 12.07 eV in the cell of 34 atoms, from the energies, since the counts have too few digits. Its errors are 0.26 eV from the difference between counts and energies, 0.48 eV from halving the shift (by the energies), or 0.54 eV in quadrature.

Mo (atom 30) has U = 6.23 eV in the cell of 34 atoms, from the counts. Its errors are 0.09 eV from the printed digits, 0.35 eV from the difference between counts and energies, 1.19 eV from halving the shift (by the energies), or 1.24 eV in quadrature. Its J is 0.92 ± 0.05 eV, with 0.05 from the printed digits, 0.00 from the weighting of the spins.

### The U that is adopted

All of this crystal's polymorphs share one U for each element, so that their results can be compared. It was fixed on polymorph S73, and is rounded to 0.1 eV. Co takes the U that matches HSE06's moment, since a d shell's sharing of electrons with its neighbours sets bond lengths and magnetic couplings. Mo takes the lowest U that gives half of HSE06's gap, which by convention is the least that a shell is given.

| Element | U (eV) | Fixed by |
| --- | --- | --- |
| Co | 2.5 | HSE06's moment |
| Mo | 1.3 | half of HSE06's gap |

That U was fixed without the runs above, on state S73 of polymorph S73, which gave this scan.

| Functional | Co d, mean (μB) | Mo d, mean (μB) | Gap (eV) |
| --- | --- | --- | --- |
| r²SCAN+U, U = 0 eV | 2.716 | 1.550 | 0.422 |
| r²SCAN+U, U = 2 eV | 2.748 | 1.581 | 1.275 |
| r²SCAN+U, U = 4 eV | 2.773 | 1.608 | 2.190 |
| r²SCAN+U, U = 6 eV | 2.794 | 1.633 | 3.109 |
| r²SCAN+U, U = 8 eV | 2.811 | 1.654 | 4.009 |
| r²SCAN+U, U = 10 eV | 2.825 | 1.673 | 4.866 |
| HSE06 | 2.754 | 1.567 | 1.989 |

#### Matching, in state S73

The gap matches HSE06's at U = 2 + 2 × (1.9887 − 1.2750) / (2.1901 − 1.2750) = 3.56 eV. Between those runs, 0.1 eV of gap is worth 0.22 eV of U.

The gap reaches half of HSE06's at U = 0 + 2 × (0.9943 − 0.4221) / (1.2750 − 0.4221) = 1.34 eV. No shell that gets a U is given a lower one, so that the crystal stays clearly an insulator, as it is in HSE06.

Co's mean moment is 2.7543 μB in HSE06, and 2.7477 and 2.7730 at U = 2 and 4 eV. So U = 2 + 2 × (2.7543 − 2.7477) / (2.7730 − 2.7477) = 2.52 eV. Atom by atom the same working gives 2.59, 2.50, 2.48, and those that match have a standard deviation of 0.05 eV. The moment changes by 0.0126 μB per eV there, so its last printed digit is worth 0.08 eV. In quadrature these give ± 0.09 eV, which is numerical only.

Mo's mean moment is 1.5668 μB in HSE06, and 1.5504 and 1.5812 at U = 0 and 2 eV. So U = 0 + 2 × (1.5668 − 1.5504) / (1.5812 − 1.5504) = 1.06 eV. Atom by atom the same working gives 0.88, 1.19, 1.28, 1.03, 0.80, and those that match have a standard deviation of 0.18 eV. The moment changes by 0.0154 μB per eV there, so its last printed digit is worth 0.06 eV. In quadrature these give ± 0.19 eV, which is numerical only.

### Wall times of this state's scan and responses

```
VASP, r²SCAN+U at U = 4 eV, begun from free atoms: 34 atoms, 2×2×2 k-mesh, 723 s with any restarts, on 60 CPU cores (AMD EPYC)
VASP, r²SCAN+U at U = 2 eV, begun from another U's orbitals: 34 atoms, 2×2×2 k-mesh, 146 s with any restarts, on 60 CPU cores (AMD EPYC)
VASP, r²SCAN+U at U = 0 eV, begun from another U's orbitals: 34 atoms, 2×2×2 k-mesh, 189 s with any restarts, on 60 CPU cores (AMD EPYC)
VASP, r²SCAN+U at U = 6 eV, begun from another U's orbitals: 34 atoms, 2×2×2 k-mesh, 177 s with any restarts, on 60 CPU cores (AMD EPYC)
VASP, r²SCAN+U at U = 8 eV, begun from another U's orbitals: 34 atoms, 2×2×2 k-mesh, 148 s with any restarts, on 60 CPU cores (AMD EPYC)
VASP, r²SCAN+U at U = 10 eV, begun from another U's orbitals: 34 atoms, 2×2×2 k-mesh, 157 s with any restarts, on 60 CPU cores (AMD EPYC)
VASP, HSE06, begun from r²SCAN+U's orbitals: 34 atoms, 2×2×2 k-mesh, 2819 s with any restarts, on 60 CPU cores (AMD EPYC)
VASP, r²SCAN's ground state, from free atoms: 34 atoms, 2×2×2 k-mesh, 953 s with any restarts, on 60 CPU cores (Intel(R) Xeon(R) Processor)
VASP, r²SCAN, with the density held, after a shift of 0 eV on atom 27: 34 atoms, 2×2×2 k-mesh, 50 s with any restarts, on 60 CPU cores (Intel(R) Xeon(R) Processor)
VASP, r²SCAN, with the density held, after a shift of 0.1 eV on atom 27: 34 atoms, 2×2×2 k-mesh, 56 s with any restarts, on 60 CPU cores (Intel(R) Xeon(R) Processor)
VASP, r²SCAN, with the density held, after a shift of -0.1 eV on atom 27: 34 atoms, 2×2×2 k-mesh, 56 s with any restarts, on 60 CPU cores (Intel(R) Xeon(R) Processor)
VASP, r²SCAN, self-consistent, after a shift of 0.1 eV on atom 27: 34 atoms, 2×2×2 k-mesh, 115 s with any restarts, on 60 CPU cores (Intel(R) Xeon(R) Processor)
VASP, r²SCAN, self-consistent, after a shift of -0.1 eV on atom 27: 34 atoms, 2×2×2 k-mesh, 116 s with any restarts, on 60 CPU cores (Intel(R) Xeon(R) Processor)
VASP, r²SCAN, with the density held, after a shift of 0.05 eV on atom 27: 34 atoms, 2×2×2 k-mesh, 56 s with any restarts, on 60 CPU cores (Intel(R) Xeon(R) Processor)
VASP, r²SCAN, with the density held, after a shift of -0.05 eV on atom 27: 34 atoms, 2×2×2 k-mesh, 47 s with any restarts, on 60 CPU cores (Intel(R) Xeon(R) Processor)
VASP, r²SCAN, self-consistent, after a shift of 0.05 eV on atom 27: 34 atoms, 2×2×2 k-mesh, 107 s with any restarts, on 60 CPU cores (Intel(R) Xeon(R) Processor)
VASP, r²SCAN, self-consistent, after a shift of -0.05 eV on atom 27: 34 atoms, 2×2×2 k-mesh, 100 s with any restarts, on 60 CPU cores (Intel(R) Xeon(R) Processor)
VASP, r²SCAN, with the density held, after opposite shifts of 0.1 eV on atom 27: 34 atoms, 2×2×2 k-mesh, 44 s with any restarts, on 60 CPU cores (Intel(R) Xeon(R) Processor)
VASP, r²SCAN, with the density held, after opposite shifts of -0.1 eV on atom 27: 34 atoms, 2×2×2 k-mesh, 46 s with any restarts, on 60 CPU cores (Intel(R) Xeon(R) Processor)
VASP, r²SCAN, self-consistent, after opposite shifts of 0.1 eV on atom 27: 34 atoms, 2×2×2 k-mesh, 90 s with any restarts, on 60 CPU cores (Intel(R) Xeon(R) Processor)
VASP, r²SCAN, self-consistent, after opposite shifts of -0.1 eV on atom 27: 34 atoms, 2×2×2 k-mesh, 81 s with any restarts, on 60 CPU cores (Intel(R) Xeon(R) Processor)
VASP, r²SCAN's ground state, from free atoms: 34 atoms, 2×2×2 k-mesh, 1104 s with any restarts, on 60 CPU cores (Intel(R) Xeon(R) Processor)
VASP, r²SCAN, with the density held, after a shift of 0 eV on atom 30: 34 atoms, 2×2×2 k-mesh, 41 s with any restarts, on 60 CPU cores (Intel(R) Xeon(R) Processor)
VASP, r²SCAN, with the density held, after a shift of 0.1 eV on atom 30: 34 atoms, 2×2×2 k-mesh, 51 s with any restarts, on 60 CPU cores (Intel(R) Xeon(R) Processor)
VASP, r²SCAN, with the density held, after a shift of -0.1 eV on atom 30: 34 atoms, 2×2×2 k-mesh, 51 s with any restarts, on 60 CPU cores (Intel(R) Xeon(R) Processor)
VASP, r²SCAN, self-consistent, after a shift of 0.1 eV on atom 30: 34 atoms, 2×2×2 k-mesh, 159 s with any restarts, on 60 CPU cores (Intel(R) Xeon(R) Processor)
VASP, r²SCAN, self-consistent, after a shift of -0.1 eV on atom 30: 34 atoms, 2×2×2 k-mesh, 167 s with any restarts, on 60 CPU cores (Intel(R) Xeon(R) Processor)
VASP, r²SCAN, with the density held, after a shift of 0.05 eV on atom 30: 34 atoms, 2×2×2 k-mesh, 50 s with any restarts, on 60 CPU cores (Intel(R) Xeon(R) Processor)
VASP, r²SCAN, with the density held, after a shift of -0.05 eV on atom 30: 34 atoms, 2×2×2 k-mesh, 51 s with any restarts, on 60 CPU cores (Intel(R) Xeon(R) Processor)
VASP, r²SCAN, self-consistent, after a shift of 0.05 eV on atom 30: 34 atoms, 2×2×2 k-mesh, 150 s with any restarts, on 60 CPU cores (Intel(R) Xeon(R) Processor)
VASP, r²SCAN, self-consistent, after a shift of -0.05 eV on atom 30: 34 atoms, 2×2×2 k-mesh, 138 s with any restarts, on 60 CPU cores (Intel(R) Xeon(R) Processor)
VASP, r²SCAN, with the density held, after opposite shifts of 0.1 eV on atom 30: 34 atoms, 2×2×2 k-mesh, 49 s with any restarts, on 60 CPU cores (Intel(R) Xeon(R) Processor)
VASP, r²SCAN, with the density held, after opposite shifts of -0.1 eV on atom 30: 34 atoms, 2×2×2 k-mesh, 50 s with any restarts, on 60 CPU cores (Intel(R) Xeon(R) Processor)
VASP, r²SCAN, self-consistent, after opposite shifts of 0.1 eV on atom 30: 34 atoms, 2×2×2 k-mesh, 104 s with any restarts, on 60 CPU cores (Intel(R) Xeon(R) Processor)
VASP, r²SCAN, self-consistent, after opposite shifts of -0.1 eV on atom 30: 34 atoms, 2×2×2 k-mesh, 149 s with any restarts, on 60 CPU cores (Intel(R) Xeon(R) Processor)
```

### Limits

The open shells' moments start parallel. That need not be the lowest spin order, so gaps in another order or on another k-mesh will differ. There is no spin–orbit coupling, and the atoms are held where r²SCAN+rVV10 put them. The runs leave out rVV10. A U belongs to the projectors on which it acts, here those of VASP's Co_sv_GW, Mo_sv_GW, and doesn't carry over to another code or another PAW file. Only the atoms named were shifted. Any other kind of site may answer differently, which the errors leave out. A matched U is a fit to HSE06, and the linear response's is a curvature of r²SCAN's energy, so the two need not agree, and neither's error covers their difference. The scan gives the same U to every open shell, so its gaps answer to those shells together. Co (atom 27)'s response gives an implausibly large U, so its results are in doubt. The response is from one cell only, whose size is untested, for Co (atom 27), Mo (atom 30). The response's U is taken from the energies, as the counts have too few digits, for Co (atom 27). The moment on Co changes by only 0.0130 μB per eV, so it fixes the Hubbard U poorly. The gap reaches half of HSE06's only at U = 1.3 eV, above the U that matches Mo's moment. The adopted U was fixed earlier, on state S73 of polymorph S73, and can differ from this state's. Mo's U is the one at which the scan that fixed it, on polymorph S73, reaches half of HSE06's gap with one U on the shells. In another state, or beside another shell's higher U, the gap may differ.

## Charges and bonding of Co3Mo5F26 in polymorph S45

It is one ordered structure, in space group P1.

Bader's analysis divides space at the surfaces across which the electron density has no gradient, so that each nucleus has a basin. The basins were found in the density of all electrons, rebuilt from the projector-augmented waves, with the weights of Yu and Trinkle in critic2. The smooth valence density was then added up in them, since a grid can't resolve the cusps at the nuclei.

The cell has 34 atoms, and these vectors in Å, which fix the axes x, y and z and all fractional coordinates: a₁ = (7.5236, 0.0172, 0.0876); a₂ = (0.9092, 7.4709, 0.0296); a₃ = (0.7711, 0.0267, 7.4861). The density is that of r²SCAN+rVV10 in VASP at 600 eV, on a 3×3×3 mesh of k-points, and is tabulated on a grid of 128×128×128 points. A Hubbard U − J of 2.5 eV on the d shell of Co and 1.3 eV on the d shell of Mo is added, as calculated in VASP for this composition (for Co chosen within the range tried to match HSE06's moment; for Mo chosen within the range tried to match half of HSE06's gap), and the structure is kept as it was relaxed, without a U and with the relaxation's own spins. The spins are in the lowest collinear order that was found for a cell of 34 atoms, with opposed sublattices.

```
       N       E                     dE             d eps       ncg     rms          rms(c)
DAV:   1     0.749622106228E+04    0.74962E+04   -0.16690E+05 16839   0.318E+03
DAV:   2     0.132509367105E+04   -0.61711E+04   -0.56862E+04 14934   0.137E+03
DAV:   3    -0.262043483919E+03   -0.15871E+04   -0.14937E+04 20274   0.719E+02
DAV:   4    -0.470750838765E+03   -0.20871E+03   -0.19851E+03 20466   0.301E+02
DAV:   5    -0.494374836748E+03   -0.23624E+02   -0.21383E+02 20478   0.783E+01
DAV:   6    -0.499630164231E+03   -0.52553E+01   -0.47753E+01 20496   0.379E+01    0.563E+01
DAV:   7    -0.355163781345E+03    0.14447E+03   -0.18495E+02 18147   0.154E+02    0.764E+01
DAV:   8    -0.326334910988E+03    0.28829E+02   -0.48729E+01 19020   0.178E+02    0.263E+01
DAV:   9    -0.327969904496E+03   -0.16350E+01   -0.56448E+01 19731   0.822E+01    0.333E+01
DAV:  10    -0.324934138246E+03    0.30358E+01   -0.15562E+01 20226   0.486E+01    0.253E+01
DAV:  11    -0.325123118974E+03   -0.18898E+00   -0.61135E+00 19164   0.388E+01    0.175E+01
DAV:  12    -0.325893550447E+03   -0.77043E+00   -0.14503E+00 19848   0.153E+01    0.132E+01
DAV:  13    -0.327172005419E+03   -0.12785E+01   -0.38166E+00 19173   0.162E+01    0.918E+00
DAV:  14    -0.328177138744E+03   -0.10051E+01   -0.13498E+00 20055   0.194E+01    0.559E+00
DAV:  15    -0.328447057220E+03   -0.26992E+00   -0.66718E-01 19515   0.130E+01    0.325E+00
DAV:  16    -0.328656502420E+03   -0.20945E+00   -0.21264E-01 19065   0.140E+01    0.169E+00
DAV:  17    -0.328683645003E+03   -0.27143E-01   -0.73683E-02 20154   0.530E+00    0.128E+00
DAV:  18    -0.328709591284E+03   -0.25946E-01   -0.17500E-02 19884   0.368E+00    0.871E-01
DAV:  19    -0.328726722233E+03   -0.17131E-01   -0.13876E-02 19902   0.320E+00    0.658E-01
DAV:  20    -0.328741262991E+03   -0.14541E-01   -0.93296E-03 20073   0.247E+00    0.573E-01
DAV:  21    -0.328752767037E+03   -0.11504E-01   -0.60910E-03 20172   0.216E+00    0.496E-01
DAV:  22    -0.328776007421E+03   -0.23240E-01   -0.25798E-02 19245   0.517E+00    0.384E-01
DAV:  23    -0.328786063088E+03   -0.10056E-01   -0.18739E-02 20181   0.278E+00    0.295E-01
DAV:  24    -0.328790413120E+03   -0.43500E-02   -0.42205E-03 20109   0.146E+00    0.250E-01
DAV:  25    -0.328794124837E+03   -0.37117E-02   -0.27940E-03 19785   0.154E+00    0.194E-01
DAV:  26    -0.328796815837E+03   -0.26910E-02   -0.30626E-03 18129   0.147E+00    0.161E-01
DAV:  27    -0.328798159561E+03   -0.13437E-02   -0.13466E-03 17715   0.783E-01    0.132E-01
DAV:  28    -0.328799366908E+03   -0.12073E-02   -0.10464E-03 16743   0.104E+00    0.109E-01
DAV:  29    -0.328800240876E+03   -0.87397E-03   -0.10681E-03 17247   0.711E-01    0.935E-02
DAV:  30    -0.328801176867E+03   -0.93599E-03   -0.65696E-04 15969   0.723E-01    0.796E-02
DAV:  31    -0.328801958500E+03   -0.78163E-03   -0.71628E-04 15843   0.812E-01    0.758E-02
DAV:  32    -0.328802336384E+03   -0.37788E-03   -0.29852E-04 12756   0.380E-01    0.693E-02
DAV:  33    -0.328802851458E+03   -0.51507E-03   -0.30376E-04 12819   0.508E-01    0.652E-02
DAV:  34    -0.328803441931E+03   -0.59047E-03   -0.67313E-04 15663   0.664E-01    0.636E-02
DAV:  35    -0.328803707019E+03   -0.26509E-03   -0.19595E-04 10920   0.272E-01    0.604E-02
DAV:  36    -0.328803464857E+03    0.24216E-03   -0.55337E-05  8733   0.272E-01    0.610E-02
DAV:  37    -0.328803509526E+03   -0.44669E-04   -0.17319E-05  7455   0.710E-02    0.608E-02
DAV:  38    -0.328803181431E+03    0.32810E-03   -0.98831E-05 10614   0.349E-01    0.627E-02
DAV:  39    -0.328802783210E+03    0.39822E-03   -0.19388E-04 11253   0.413E-01    0.686E-02
DAV:  40    -0.328803220075E+03   -0.43686E-03   -0.18096E-04  9966   0.433E-01    0.730E-02
DAV:  41    -0.328803147221E+03    0.72854E-04   -0.14430E-05  7383   0.967E-02    0.718E-02
DAV:  42    -0.328802891984E+03    0.25524E-03   -0.10366E-04 10227   0.355E-01    0.765E-02
DAV:  43    -0.328800916893E+03    0.19751E-02   -0.44913E-03 19155   0.200E+00    0.981E-02
DAV:  44    -0.328800839650E+03    0.77244E-04   -0.83795E-04 13629   0.449E-01    0.100E-01
DAV:  45    -0.328800924697E+03   -0.85048E-04   -0.83523E-05 10290   0.811E-02    0.100E-01
DAV:  46    -0.328800775561E+03    0.14914E-03   -0.58796E-05  9291   0.243E-01    0.101E-01
DAV:  47    -0.328800523878E+03    0.25168E-03   -0.27040E-04 10695   0.475E-01    0.938E-02
DAV:  48    -0.328800356431E+03    0.16745E-03   -0.35927E-04 12693   0.534E-01    0.736E-02
DAV:  49    -0.328799788777E+03    0.56765E-03   -0.15321E-03 17148   0.102E+00    0.724E-02
DAV:  50    -0.328799860863E+03   -0.72087E-04   -0.21377E-04  9336   0.144E-01    0.670E-02
DAV:  51    -0.328800033170E+03   -0.17231E-03   -0.29006E-05  8607   0.201E-01    0.505E-02
DAV:  52    -0.328799771520E+03    0.26165E-03   -0.72675E-04 13467   0.826E-01    0.422E-02
DAV:  53    -0.328799720316E+03    0.51204E-04   -0.28329E-04 10992   0.344E-01    0.413E-02
DAV:  54    -0.328799679869E+03    0.40447E-04   -0.25958E-04 11433   0.402E-01    0.329E-02
DAV:  55    -0.328799675688E+03    0.41813E-05   -0.24835E-04 12558   0.343E-01    0.263E-02
DAV:  56    -0.328799716832E+03   -0.41144E-04   -0.11359E-04  9678   0.114E-01    0.209E-02
DAV:  57    -0.328799712801E+03    0.40312E-05   -0.15738E-05  7518   0.119E-01
   1 F= -.32879971E+03 E0= -.32879971E+03  d E =-.297609E-14  mag=    -1.0000
```

This is critic2's table, with the atoms in order of atomic number. Volumes are in bohr³, each of 0.14818 Å³. The last column has the valence electrons in each basin, and the columns cp, ncp and mult, which label the sites, aren't used. Nor are Pop and Lap, the sums of the whole density and its Laplacian, which the cusps spoil.

```
* Integrated atomic properties
# Integrable properties 1 to 4
# Id   cp   ncp   Name  Z   mult     Volume            Pop             Lap          electrons
  1    1    1      F    9   --   8.31656043E+01  9.64325264E+00  1.90756392E-01  7.67090154E+00
  2    2    2      F    9   --   9.12534147E+01  9.69887100E+00 -1.28337616E+00  7.70736032E+00
  3    3    3      F    9   --   9.35285683E+01  9.69202469E+00  2.64360133E-01  7.69108335E+00
  4    4    4      F    9   --   8.71232109E+01  9.75399543E+00 -2.34018794E-01  7.67991581E+00
  5    5    5      F    9   --   9.57223893E+01  9.75303708E+00  1.50763909E-01  7.70280466E+00
  6    6    6      F    9   --   8.86612402E+01  9.64228959E+00  1.43377864E+00  7.67312720E+00
  7    7    7      F    9   --   8.85500706E+01  9.64582337E+00 -3.04384892E-01  7.68775153E+00
  8    8    8      F    9   --   9.05163380E+01  9.68950319E+00  1.31894487E-01  7.71232464E+00
  9    9    9      F    9   --   7.99568053E+01  9.66527438E+00  1.26435750E-01  7.66181065E+00
  10   10   10     F    9   --   7.92740161E+01  9.68355190E+00  1.13724612E-01  7.67870132E+00
  11   11   11     F    9   --   8.55135743E+01  9.66557369E+00  3.23610890E-01  7.68309176E+00
  12   12   12     F    9   --   9.15149206E+01  9.70556272E+00  5.76471918E-02  7.70661600E+00
  13   13   13     F    9   --   8.20027179E+01  9.65972660E+00 -1.06103230E-01  7.69610217E+00
  14   14   14     F    9   --   9.00592154E+01  9.69994172E+00 -3.80473222E-01  7.69101846E+00
  15   15   15     F    9   --   9.16246333E+01  9.65766320E+00 -3.17159861E-01  7.67808697E+00
  16   16   16     F    9   --   9.04814918E+01  9.75106363E+00  5.91674698E-01  7.70953327E+00
  17   17   17     F    9   --   9.65169961E+01  9.66719371E+00  3.44834006E-01  7.69723156E+00
  18   18   18     F    9   --   8.72248540E+01  9.65052949E+00 -1.63812985E-01  7.68512358E+00
  19   19   19     F    9   --   7.99757865E+01  9.65173648E+00  2.79679946E-01  7.66952868E+00
  20   20   20     F    9   --   8.47403521E+01  9.66004063E+00  3.19551358E-01  7.68484827E+00
  21   21   21     F    9   --   9.50332209E+01  9.70513542E+00 -1.18986818E-01  7.71202125E+00
  22   22   22     F    9   --   9.02022495E+01  9.67126651E+00 -2.64255680E+00  7.69503923E+00
  23   23   23     F    9   --   8.96145952E+01  9.66052301E+00 -2.51602785E-01  7.68908211E+00
  24   24   24     F    9   --   9.16461450E+01  9.86999146E+00  2.28621626E-01  7.71544072E+00
  25   25   25     F    9   --   9.15403205E+01  9.64964669E+00  1.12955025E-01  7.68359112E+00
  26   26   26     F    9   --   9.03227777E+01  9.65535573E+00  1.93172066E-02  7.68756815E+00
  27   27   27     Co   27  --   6.14606291E+01  2.46049234E+01 -4.83282899E-01  1.54042188E+01
  28   28   28     Co   27  --   6.05852306E+01  3.42926576E+01  2.51031744E+00  1.53863132E+01
  29   29   29     Co   27  --   6.14452123E+01  2.50541346E+01  1.99132600E-01  1.53941302E+01
  30   30   30     Mo   42  --   6.73509625E+01  3.82755883E+01 -8.33057395E-01  1.13707540E+01
  31   31   31     Mo   42  --   7.19279952E+01  3.80007972E+01 -2.15150312E-01  1.13800269E+01
  32   32   32     Mo   42  --   7.05614350E+01  3.80921399E+01 -1.26165014E-01  1.13803830E+01
  33   33   33     Mo   42  --   6.87319860E+01  3.90312609E+01  9.87369674E-03  1.13704627E+01
  34   34   34     Mo   42  --   6.75524899E+01  3.80888737E+01  5.12015672E-02  1.13640046E+01
------------------------------------------------------------------------------------------------
  Sum                            2.83538145E+03  5.27288950E+02 -1.54088964E-11  3.02999998E+02
```

critic2 took 4.8 s, reading the grids included, with 16 threads (Intel(R) Xeon(R) Processor).

The basins hold 303.000 of the cell's 303 valence electrons, and fill 420.16 of its 420.16 Å³. An atom's charge is the valence count that the calculation gives it, less the electrons N in its basin. Its radius is that of a sphere of the basin's volume.

The moments are sums of VASP's spin density in soft-edged spheres round the atoms, as large as can be without overlapping (radii Co 0.91 Å, Mo 0.87 Å). They miss the spin between the spheres, so they can lie below VASP's projected moments.

| Site | Atoms | Fractional position | Valence | N | Charge (e) | Volume (Å³) | Radius (Å) | Moment in a sphere (μB) |
| --- | --- | --- | --- | --- | --- | --- | --- | --- |
| Co1 | 1 | 0.667 0.239 0.765 | 17 | 15.404 | +1.596 | 9.11 | 1.30 | +2.64 |
| Co2 | 1 | 0.188 0.703 0.804 | 17 | 15.386 | +1.614 | 8.98 | 1.29 | +2.65 |
| Co3 | 1 | 0.175 0.181 0.274 | 17 | 15.394 | +1.606 | 9.11 | 1.30 | +2.65 |
| Mo1 | 1 | 0.774 0.743 0.222 | 14 | 11.371 | +2.629 | 9.98 | 1.34 | -1.08 |
| Mo2 | 1 | 0.176 0.204 0.776 | 14 | 11.380 | +2.620 | 10.66 | 1.37 | -1.05 |
| Mo3 | 1 | 0.691 0.736 0.740 | 14 | 11.380 | +2.620 | 10.46 | 1.36 | -1.05 |
| Mo4 | 1 | 0.669 0.257 0.266 | 14 | 11.370 | +2.630 | 10.19 | 1.34 | -1.07 |
| Mo5 | 1 | 0.269 0.671 0.283 | 14 | 11.364 | +2.636 | 10.01 | 1.34 | -1.06 |
| F1 | 1 | 0.974 0.715 0.038 | 7 | 7.671 | -0.671 | 12.32 | 1.43 | -0.02 |
| F2 | 1 | 0.262 0.736 0.538 | 7 | 7.707 | -0.707 | 13.52 | 1.48 | -0.04 |
| F3 | 1 | 0.626 0.503 0.687 | 7 | 7.691 | -0.691 | 13.86 | 1.49 | -0.01 |
| F4 | 1 | 0.446 0.170 0.218 | 7 | 7.680 | -0.680 | 12.91 | 1.46 | 0.00 |
| F5 | 1 | 0.101 0.258 0.029 | 7 | 7.703 | -0.703 | 14.18 | 1.50 | 0.00 |
| F6 | 1 | 0.439 0.817 0.785 | 7 | 7.673 | -0.673 | 13.14 | 1.46 | -0.02 |
| F7 | 1 | 0.161 0.447 0.325 | 7 | 7.688 | -0.688 | 13.12 | 1.46 | 0.00 |
| F8 | 1 | 0.603 0.191 0.521 | 7 | 7.712 | -0.712 | 13.41 | 1.47 | -0.02 |
| F9 | 1 | 0.995 0.743 0.350 | 7 | 7.662 | -0.662 | 11.85 | 1.41 | -0.02 |
| F10 | 1 | 0.675 0.664 0.001 | 7 | 7.679 | -0.679 | 11.75 | 1.41 | -0.04 |
| F11 | 1 | 0.753 0.006 0.158 | 7 | 7.683 | -0.683 | 12.67 | 1.45 | -0.05 |
| F12 | 1 | 0.423 0.167 0.852 | 7 | 7.707 | -0.707 | 13.56 | 1.48 | -0.01 |
| F13 | 1 | 0.481 0.478 0.323 | 7 | 7.696 | -0.696 | 12.15 | 1.43 | -0.02 |
| F14 | 1 | 0.243 0.442 0.727 | 7 | 7.691 | -0.691 | 13.35 | 1.47 | 0.00 |
| F15 | 1 | 0.944 0.653 0.706 | 7 | 7.678 | -0.678 | 13.58 | 1.48 | -0.01 |
| F16 | 1 | 0.704 0.318 0.008 | 7 | 7.710 | -0.710 | 13.41 | 1.47 | -0.03 |
| F17 | 1 | 0.236 0.130 0.527 | 7 | 7.697 | -0.697 | 14.30 | 1.51 | 0.00 |
| F18 | 1 | 0.694 0.816 0.480 | 7 | 7.685 | -0.685 | 12.93 | 1.46 | -0.04 |
| F19 | 1 | 0.501 0.793 0.256 | 7 | 7.670 | -0.670 | 11.85 | 1.41 | -0.02 |
| F20 | 1 | 0.802 0.481 0.289 | 7 | 7.685 | -0.685 | 12.56 | 1.44 | -0.05 |
| F21 | 1 | 0.929 0.268 0.708 | 7 | 7.712 | -0.712 | 14.08 | 1.50 | -0.02 |
| F22 | 1 | 0.107 0.965 0.829 | 7 | 7.695 | -0.695 | 13.37 | 1.47 | 0.00 |
| F23 | 1 | 0.207 0.920 0.197 | 7 | 7.689 | -0.689 | 13.28 | 1.47 | 0.00 |
| F24 | 1 | 0.305 0.600 0.024 | 7 | 7.715 | -0.715 | 13.58 | 1.48 | -0.03 |
| F25 | 1 | 0.747 0.971 0.792 | 7 | 7.684 | -0.684 | 13.56 | 1.48 | -0.01 |
| F26 | 1 | 0.910 0.175 0.344 | 7 | 7.688 | -0.688 | 13.38 | 1.47 | 0.00 |

For an error bar the charges were found again in r²SCAN+U with lighter settings: 500 eV, a 2×2×2 mesh, a grid of 108×108×108 points and no rVV10.

```
* Integrated atomic properties
# Integrable properties 1 to 4
# Id   cp   ncp   Name  Z   mult     Volume            Pop             Lap          electrons
  1    1    1      F    9   --   8.32036322E+01  9.73981178E+00  1.25220212E-01  7.67092277E+00
  2    2    2      F    9   --   9.13463495E+01  9.65859240E+00 -5.04412281E-01  7.70868696E+00
  3    3    3      F    9   --   9.37867689E+01  9.65527560E+00 -2.41170328E-01  7.69249407E+00
  4    4    4      F    9   --   8.73215250E+01  9.60370285E+00  8.10619297E-01  7.68164139E+00
  5    5    5      F    9   --   9.55457334E+01  9.95234350E+00 -2.84968457E+00  7.70228063E+00
  6    6    6      F    9   --   8.85794160E+01  9.62030928E+00 -5.60428121E-01  7.67347077E+00
  7    7    7      F    9   --   8.85556738E+01  9.65277354E+00 -3.29476014E-02  7.68874899E+00
  8    8    8      F    9   --   9.05214164E+01  9.68377113E+00 -5.79505470E-01  7.71358929E+00
  9    9    9      F    9   --   7.99465851E+01  9.63292164E+00  2.66646796E-01  7.66360532E+00
  10   10   10     F    9   --   7.92862574E+01  9.74328380E+00 -5.55182178E-01  7.67950052E+00
  11   11   11     F    9   --   8.54871129E+01  9.67031206E+00 -3.47584553E-01  7.68431640E+00
  12   12   12     F    9   --   9.15163037E+01  9.79373905E+00  3.28451001E+00  7.70761250E+00
  13   13   13     F    9   --   8.18988795E+01  9.73800617E+00  2.72815000E-01  7.69786959E+00
  14   14   14     F    9   --   9.02137581E+01  9.65270635E+00 -1.52097174E+00  7.69199257E+00
  15   15   15     F    9   --   9.14732478E+01  9.66297490E+00  1.11436437E+00  7.67780590E+00
  16   16   16     F    9   --   9.04834776E+01  9.74832325E+00 -6.46598131E-01  7.71037295E+00
  17   17   17     F    9   --   9.65058901E+01  9.70192414E+00 -1.24785347E-01  7.69704957E+00
  18   18   18     F    9   --   8.71667596E+01  9.96491004E+00  7.34919317E-02  7.68590893E+00
  19   19   19     F    9   --   7.96875363E+01  9.62984309E+00 -4.43590664E-01  7.67063326E+00
  20   20   20     F    9   --   8.46574561E+01  9.69874857E+00 -2.47041583E-01  7.68615925E+00
  21   21   21     F    9   --   9.50241279E+01  9.67233478E+00  2.69110892E+00  7.71347816E+00
  22   22   22     F    9   --   9.02708308E+01  9.61060117E+00 -1.03279086E+00  7.69552156E+00
  23   23   23     F    9   --   8.96291911E+01  9.62443919E+00 -6.65625370E-02  7.69002289E+00
  24   24   24     F    9   --   9.19881088E+01  9.70972940E+00 -5.26961790E-02  7.71768482E+00
  25   25   25     F    9   --   9.16627224E+01  9.62139571E+00 -2.55204362E-01  7.68441684E+00
  26   26   26     F    9   --   9.04177026E+01  9.75525159E+00 -5.29885568E-03  7.68886659E+00
  27   27   27     Co   27  --   6.13327635E+01  2.47836560E+01 -5.30405117E-01  1.54006595E+01
  28   28   28     Co   27  --   6.04323226E+01  2.62767095E+01 -6.70677104E-01  1.53815171E+01
  29   29   29     Co   27  --   6.14306951E+01  2.41811120E+01 -1.02494653E+00  1.53904311E+01
  30   30   30     Mo   42  --   6.73075910E+01  3.79864639E+01  6.88757923E-01  1.13668172E+01
  31   31   31     Mo   42  --   7.19319976E+01  5.19489926E+01  2.23789798E+00  1.13796483E+01
  32   32   32     Mo   42  --   7.06141092E+01  3.77530386E+01  4.93983289E-01  1.13803299E+01
  33   33   33     Mo   42  --   6.86263916E+01  3.89098995E+01  1.75870506E-01  1.13656613E+01
  34   34   34     Mo   42  --   6.75291149E+01  3.77009723E+01  5.71978843E-02  1.13602790E+01
------------------------------------------------------------------------------------------------
  Sum                            2.83538145E+03  5.31738869E+02 -3.08965353E-12  3.02999996E+02
```

critic2 took 4.7 s, reading the grids included, with 16 threads (Intel(R) Xeon(R) Processor).

Then they were found with those settings in the hybrid HSE06, with no U.

```
       N       E                     dE             d eps       ncg     rms          rms(c)
DAV:   1    -0.264988207230E+03   -0.26499E+03   -0.38780E+00  9870   0.165E+01    0.196E+00
DAV:   2    -0.265034900727E+03   -0.46693E-01   -0.29270E-01 11115   0.494E+00    0.107E+00
DAV:   3    -0.265030820716E+03    0.40800E-02   -0.15842E-02  9390   0.182E+00    0.808E-01
DAV:   4    -0.265029350747E+03    0.14700E-02   -0.58576E-03  7305   0.905E-01    0.610E-01
DAV:   5    -0.265028931767E+03    0.41898E-03   -0.30955E-03  5655   0.579E-01    0.455E-01
DAV:   6    -0.265028798714E+03    0.13305E-03   -0.92619E-04  3645   0.471E-01    0.352E-01
DAV:   7    -0.265028789596E+03    0.91180E-05   -0.75412E-04  3480   0.453E-01    0.277E-01
DAV:   8    -0.265028870652E+03   -0.81056E-04   -0.81249E-04  3390   0.452E-01    0.221E-01
DAV:   9    -0.265029007221E+03   -0.13657E-03   -0.83990E-04  3525   0.424E-01    0.181E-01
DAV:  10    -0.265029195819E+03   -0.18860E-03   -0.10557E-03  3900   0.408E-01    0.156E-01
DAV:  11    -0.265029381795E+03   -0.18598E-03   -0.76776E-04  3615   0.365E-01    0.139E-01
DAV:  12    -0.265029561616E+03   -0.17982E-03   -0.59577E-04  3600   0.341E-01    0.123E-01
DAV:  13    -0.265029723326E+03   -0.16171E-03   -0.40230E-04  3270   0.296E-01    0.114E-01
DAV:  14    -0.265029891426E+03   -0.16810E-03   -0.51973E-04  3330   0.286E-01
   1 F= -.26502989E+03 E0= -.26502989E+03  d E =-.138643E-76  mag=    -1.0000
```

```
* Integrated atomic properties
# Integrable properties 1 to 4
# Id   cp   ncp   Name  Z   mult     Volume            Pop             Lap          electrons
  1    1    1      F    9   --   8.32658564E+01  9.74624549E+00  1.22005700E-01  7.67729165E+00
  2    2    2      F    9   --   9.13394908E+01  9.66516884E+00 -4.96536923E-01  7.71511639E+00
  3    3    3      F    9   --   9.39285586E+01  9.66303570E+00 -2.34762382E-01  7.70031131E+00
  4    4    4      F    9   --   8.73737687E+01  9.61054137E+00  7.80037688E-01  7.68813713E+00
  5    5    5      F    9   --   9.57138173E+01  9.96046008E+00 -2.73407825E+00  7.71037390E+00
  6    6    6      F    9   --   8.87100159E+01  9.62829835E+00 -5.35770047E-01  7.68139745E+00
  7    7    7      F    9   --   8.86134253E+01  9.65955545E+00 -3.63690558E-02  7.69552820E+00
  8    8    8      F    9   --   9.05432351E+01  9.68997249E+00 -5.68263823E-01  7.71978873E+00
  9    9    9      F    9   --   8.00250959E+01  9.63962937E+00  2.28188356E-01  7.67020702E+00
  10   10   10     F    9   --   7.92932927E+01  9.74885257E+00 -5.52759078E-01  7.68510561E+00
  11   11   11     F    9   --   8.55512581E+01  9.67591554E+00 -3.48765616E-01  7.69001883E+00
  12   12   12     F    9   --   9.16231996E+01  9.79973367E+00  3.12520749E+00  7.71430834E+00
  13   13   13     F    9   --   8.19450761E+01  9.74399601E+00  2.65140372E-01  7.70378161E+00
  14   14   14     F    9   --   9.02734320E+01  9.66039034E+00 -1.57386405E+00  7.69938201E+00
  15   15   15     F    9   --   9.16322914E+01  9.67132775E+00  1.09687926E+00  7.68612448E+00
  16   16   16     F    9   --   9.05409623E+01  9.75474312E+00 -6.59611647E-01  7.71679142E+00
  17   17   17     F    9   --   9.66559676E+01  9.70981985E+00 -2.22442944E-01  7.70491379E+00
  18   18   18     F    9   --   8.72157496E+01  9.97087493E+00  6.71459288E-02  7.69199920E+00
  19   19   19     F    9   --   7.97504935E+01  9.63677558E+00 -4.52361559E-01  7.67749297E+00
  20   20   20     F    9   --   8.47607925E+01  9.70515538E+00 -2.64456481E-01  7.69262080E+00
  21   21   21     F    9   --   9.50908630E+01  9.67797379E+00  2.54760088E+00  7.71976540E+00
  22   22   22     F    9   --   9.03545563E+01  9.61838173E+00 -1.09097657E+00  7.70309131E+00
  23   23   23     F    9   --   8.96782085E+01  9.63176969E+00 -6.42673783E-02  7.69712541E+00
  24   24   24     F    9   --   9.21145976E+01  9.71669720E+00 -4.17266695E-02  7.72460381E+00
  25   25   25     F    9   --   9.17866318E+01  9.62909954E+00 -2.48840632E-01  7.69211858E+00
  26   26   26     F    9   --   9.05122231E+01  9.76243159E+00  2.49280104E-03  7.69580426E+00
  27   27   27     Co   27  --   6.12132081E+01  2.47738548E+01 -5.20937923E-01  1.53910163E+01
  28   28   28     Co   27  --   6.03268168E+01  2.62660697E+01 -6.63042698E-01  1.53709399E+01
  29   29   29     Co   27  --   6.13267878E+01  2.41714679E+01 -9.98723158E-01  1.53801946E+01
  30   30   30     Mo   42  --   6.70231453E+01  3.79578919E+01  7.15211698E-01  1.13382914E+01
  31   31   31     Mo   42  --   7.14494271E+01  5.19158895E+01  2.52905942E+00  1.13466292E+01
  32   32   32     Mo   42  --   7.02344507E+01  3.77230358E+01  5.07902610E-01  1.13504457E+01
  33   33   33     Mo   42  --   6.82753805E+01  3.88804706E+01  2.33034915E-01  1.13363950E+01
  34   34   34     Mo   42  --   6.72393728E+01  3.76735599E+01  8.86497695E-02  1.13328842E+01
------------------------------------------------------------------------------------------------
  Sum                            2.83538145E+03  5.31739085E+02 -1.09327269E-11  3.02999996E+02
```

The error bar is the root of the sum of the squares of the two changes in each element's mean. It covers the settings and the choice between these two functionals, and not the choice of how to divide space.

| Element | First run (e) | Lighter settings (e) | HSE06 (e) | ± |
| --- | --- | --- | --- | --- |
| Co | +1.605 | +1.609 | +1.619 | 0.011 |
| Mo | +2.627 | +2.629 | +2.659 | 0.030 |
| F | -0.690 | -0.691 | -0.698 | 0.007 |

Hirshfeld's rule divides space otherwise. It shares the density at each point among the atoms in proportion to their free, neutral densities, and usually gives smaller charges. Here it was applied to the smooth valence density of the first run.

```
* Integrated atomic properties
# Integrable properties 1 to 4
# Id   cp   ncp   Name  Z   mult     Volume            Pop             Lap          electrons
  1    1    1      F    9   --   5.98162073E+01  9.17840949E+00 -2.01613612E+00  7.20566261E+00
  2    2    2      F    9   --   6.37594454E+01  9.21931340E+00 -1.99226797E+00  7.22804667E+00
  3    3    3      F    9   --   6.42145607E+01  9.18926773E+00 -2.09989707E+00  7.18832062E+00
  4    4    4      F    9   --   6.20024288E+01  9.26941014E+00 -2.03952169E+00  7.19545752E+00
  5    5    5      F    9   --   6.52708996E+01  9.25082771E+00 -2.09185317E+00  7.20073314E+00
  6    6    6      F    9   --   6.28889285E+01  9.16536330E+00 -2.01888102E+00  7.19586816E+00
  7    7    7      F    9   --   6.25216486E+01  9.16098266E+00 -2.02802492E+00  7.20309814E+00
  8    8    8      F    9   --   6.32311216E+01  9.19707074E+00 -2.03711145E+00  7.22032859E+00
  9    9    9      F    9   --   5.95886846E+01  9.20551642E+00 -2.00319335E+00  7.20130100E+00
  10   10   10     F    9   --   5.79460322E+01  9.20242770E+00 -2.08581084E+00  7.19671455E+00
  11   11   11     F    9   --   6.13655660E+01  9.18930648E+00 -2.05812285E+00  7.20605179E+00
  12   12   12     F    9   --   6.37246635E+01  9.21367218E+00 -2.03701713E+00  7.21508697E+00
  13   13   13     F    9   --   5.92906614E+01  9.17876253E+00 -2.10473046E+00  7.21449732E+00
  14   14   14     F    9   --   6.30009223E+01  9.20365211E+00 -2.07051114E+00  7.19478262E+00
  15   15   15     F    9   --   6.41935809E+01  9.17569285E+00 -2.02228443E+00  7.19588307E+00
  16   16   16     F    9   --   6.24974541E+01  9.25661995E+00 -2.05438883E+00  7.21546893E+00
  17   17   17     F    9   --   6.57432945E+01  9.16694128E+00 -2.07967259E+00  7.19712531E+00
  18   18   18     F    9   --   6.17788264E+01  9.16804900E+00 -2.08788718E+00  7.20182607E+00
  19   19   19     F    9   --   5.92728414E+01  9.18672032E+00 -2.02521313E+00  7.20375482E+00
  20   20   20     F    9   --   6.09999589E+01  9.18363671E+00 -2.05146040E+00  7.20770745E+00
  21   21   21     F    9   --   6.51668531E+01  9.21288977E+00 -2.04474482E+00  7.22013356E+00
  22   22   22     F    9   --   6.30675063E+01  9.17505373E+00 -2.05543951E+00  7.19909407E+00
  23   23   23     F    9   --   6.27000511E+01  9.17666756E+00 -2.01995443E+00  7.20548058E+00
  24   24   24     F    9   --   6.44794123E+01  9.38822005E+00 -1.99310499E+00  7.23396681E+00
  25   25   25     F    9   --   6.29221480E+01  9.15039772E+00 -2.09034714E+00  7.18432908E+00
  26   26   26     F    9   --   6.34317783E+01  9.17556984E+00 -2.00572212E+00  7.20814975E+00
  27   27   27     Co   27  --   1.36378060E+02  2.58318010E+01  5.04983607E+00  1.66250740E+01
  28   28   28     Co   27  --   1.29486719E+02  3.55277782E+01  5.14476319E+00  1.66158859E+01
  29   29   29     Co   27  --   1.38143140E+02  2.62731903E+01  5.04803551E+00  1.66074845E+01
  30   30   30     Mo   42  --   1.52605056E+02  4.00650734E+01  7.66744879E+00  1.31637000E+01
  31   31   31     Mo   42  --   1.73076668E+02  3.97770825E+01  7.47357358E+00  1.31609254E+01
  32   32   32     Mo   42  --   1.68601486E+02  3.98617633E+01  7.47883904E+00  1.31545372E+01
  33   33   33     Mo   42  --   1.56914996E+02  4.08213705E+01  7.64178230E+00  1.31643077E+01
  34   34   34     Mo   42  --   1.55299849E+02  3.98904490E+01  7.70902028E+00  1.31692137E+01
------------------------------------------------------------------------------------------------
  Sum                            2.83538145E+03  5.27288950E+02 -2.63726818E-11  3.02999998E+02
```

critic2 took 8.6 s, reading the grids included, with 16 threads (Intel(R) Xeon(R) Processor).

| Element | Valence | Mean N | Hirshfeld charge (e) | Bader charge (e) |
| --- | --- | --- | --- | --- |
| Co | 17 | 16.616 | +0.384 | +1.605 |
| Mo | 14 | 13.163 | +0.837 | +2.627 |
| F | 7 | 7.205 | -0.205 | -0.690 |

The nominal charges are oxidation states that were assumed with the composition, and not calculated, so they need not be this structure's. Against them the mean Bader charges are Co +1.61 for +2 (80%), Mo +2.63 for +4 (66%) and F -0.69 for -1 (69%).

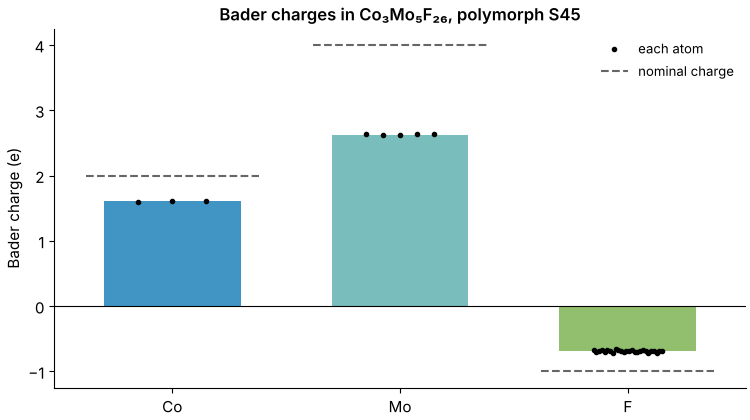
The Bader charge of each atom (dots) and each element's mean (bars), with the assumed nominal charges (dashed).

Neighbours are pairs with no third atom in the sphere that they span, and within 1.2 times either atom's nearest distance, with each distance scaled by the two covalent radii. A contact with under a fifth of the density of the densest one between the same elements is left out, as is one whose line dips twice. Along each pair's straight line the density of all electrons was interpolated, and its least value found. That lies close to the bond critical point of an unbent bond. It is low where closed shells touch, and higher where electrons are shared. Its place divides the distance into two radii.

| Pair | Distance (Å) | In the cell | Least density (e/Å³) | First radius (Å) | Second radius (Å) |
| --- | --- | --- | --- | --- | --- |
| Mo3–F6 | 1.913 | 1 | 0.892 | 0.99 | 0.92 |
| Mo3–F25 | 1.923 | 1 | 0.858 | 1.00 | 0.92 |
| Mo1–F1 | 1.924 | 1 | 0.881 | 1.00 | 0.92 |
| Mo3–F15 | 1.924 | 1 | 0.864 | 1.00 | 0.92 |
| Mo2–F14 | 1.935 | 1 | 0.829 | 1.01 | 0.93 |
| Mo3–F3 | 1.935 | 1 | 0.831 | 1.01 | 0.93 |
| Mo4–F4 | 1.945 | 1 | 0.822 | 1.01 | 0.93 |
| Mo2–F17 | 1.951 | 1 | 0.789 | 1.01 | 0.94 |
| Mo2–F22 | 1.953 | 1 | 0.787 | 1.02 | 0.94 |
| Mo2–F5 | 1.958 | 1 | 0.779 | 1.02 | 0.94 |
| Mo5–F7 | 1.964 | 1 | 0.781 | 1.02 | 0.94 |
| Mo4–F16 | 1.983 | 1 | 0.723 | 1.03 | 0.95 |
| Mo5–F2 | 1.984 | 1 | 0.718 | 1.03 | 0.95 |
| Mo5–F23 | 1.985 | 1 | 0.742 | 1.03 | 0.95 |
| Mo2–F21 | 1.987 | 1 | 0.711 | 1.03 | 0.95 |
| Mo2–F12 | 1.989 | 1 | 0.719 | 1.03 | 0.95 |
| Mo4–F26 | 1.989 | 1 | 0.738 | 1.03 | 0.95 |
| Mo4–F8 | 1.996 | 1 | 0.701 | 1.04 | 0.96 |
| Mo5–F24 | 2.012 | 1 | 0.674 | 1.05 | 0.97 |
| Mo1–F11 | 2.016 | 1 | 0.640 | 1.05 | 0.97 |
| Mo1–F9 | 2.018 | 1 | 0.672 | 1.05 | 0.97 |
| Mo1–F20 | 2.018 | 1 | 0.639 | 1.05 | 0.97 |
| Mo3–F10 | 2.020 | 1 | 0.625 | 1.05 | 0.97 |
| Mo1–F19 | 2.027 | 1 | 0.648 | 1.05 | 0.97 |
| Mo1–F10 | 2.027 | 1 | 0.648 | 1.05 | 0.97 |
| Mo1–F18 | 2.032 | 1 | 0.634 | 1.06 | 0.98 |
| Mo3–F18 | 2.033 | 1 | 0.598 | 1.06 | 0.98 |
| Mo5–F19 | 2.058 | 1 | 0.585 | 1.07 | 0.99 |
| Mo5–F13 | 2.062 | 1 | 0.573 | 1.07 | 0.99 |
| Mo4–F13 | 2.066 | 1 | 0.566 | 1.07 | 0.99 |
| Mo4–F11 | 2.071 | 1 | 0.566 | 1.08 | 0.99 |
| Mo5–F9 | 2.071 | 1 | 0.570 | 1.08 | 0.99 |
| Mo4–F20 | 2.081 | 1 | 0.554 | 1.08 | 1.00 |
| Co1–F8 | 1.996 | 1 | 0.462 | 0.98 | 1.02 |
| Co2–F22 | 1.999 | 1 | 0.450 | 0.98 | 1.02 |
| Co1–F16 | 2.000 | 1 | 0.462 | 0.98 | 1.02 |
| Co1–F21 | 2.007 | 1 | 0.444 | 0.98 | 1.02 |
| Co1–F12 | 2.008 | 1 | 0.447 | 0.98 | 1.02 |
| Co3–F26 | 2.012 | 1 | 0.437 | 0.99 | 1.03 |
| Co3–F17 | 2.027 | 1 | 0.428 | 0.99 | 1.03 |
| Co3–F4 | 2.031 | 1 | 0.408 | 1.00 | 1.04 |
| Co3–F7 | 2.035 | 1 | 0.406 | 1.00 | 1.04 |
| Co2–F2 | 2.037 | 1 | 0.415 | 1.00 | 1.04 |
| Co2–F14 | 2.039 | 1 | 0.402 | 1.00 | 1.04 |
| Co3–F5 | 2.040 | 1 | 0.420 | 1.00 | 1.04 |
| Co3–F23 | 2.040 | 1 | 0.403 | 1.00 | 1.04 |
| Co1–F25 | 2.045 | 1 | 0.398 | 1.00 | 1.04 |
| Co2–F24 | 2.050 | 1 | 0.401 | 1.00 | 1.05 |
| Co1–F3 | 2.062 | 1 | 0.375 | 1.01 | 1.05 |
| Co2–F15 | 2.132 | 1 | 0.319 | 1.04 | 1.09 |
| Co2–F6 | 2.155 | 1 | 0.293 | 1.06 | 1.10 |
| Co2–F1 | 2.237 | 1 | 0.231 | 1.10 | 1.14 |

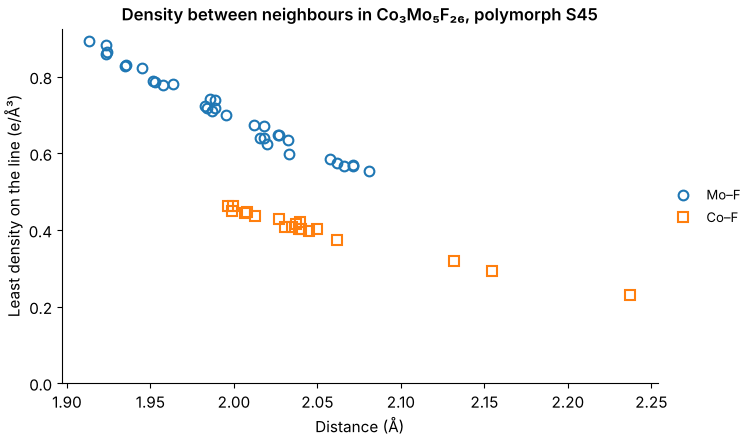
The least electron density on the straight line between each pair of neighbours, against their distance.

This is the density in e/Å³ along the densest contact of each pair of elements, against the share of the way from the first atom to the second.

| Share | Mo–F, 1.91 Å | Co–F, 2.00 Å |
| --- | --- | --- |
| 0.15 | 47.1 | 27.5 |
| 0.20 | 12.7 | 15.5 |
| 0.25 | 7.17 | 7.31 |
| 0.30 | 4.79 | 3.27 |
| 0.35 | 2.98 | 1.52 |
| 0.40 | 1.81 | 0.79 |
| 0.45 | 1.18 | 0.515 |
| 0.50 | 0.919 | 0.464 |
| 0.55 | 0.924 | 0.556 |
| 0.60 | 1.17 | 0.799 |
| 0.65 | 1.68 | 1.27 |
| 0.70 | 2.58 | 2.1 |
| 0.75 | 4.09 | 3.54 |
| 0.80 | 6.47 | 5.93 |
| 0.85 | 9.73 | 9.36 |

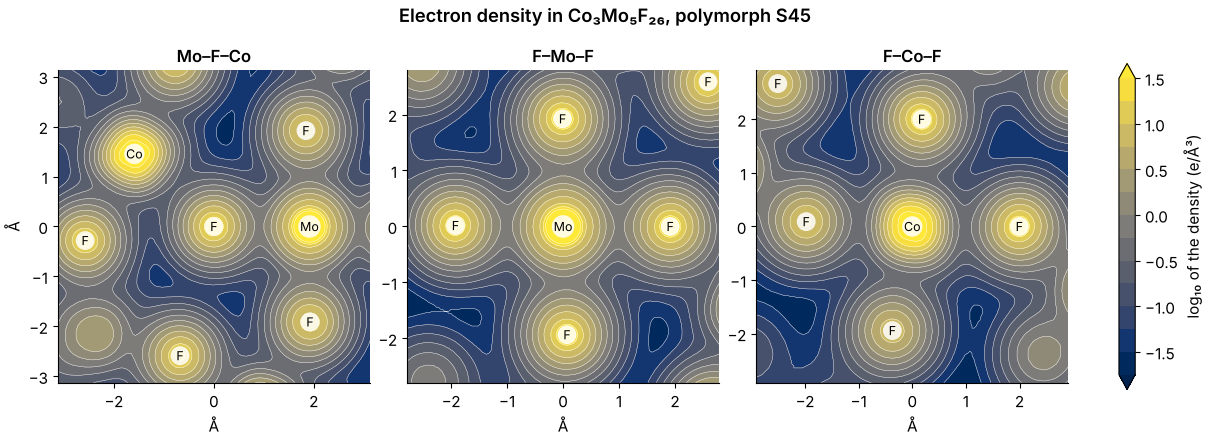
The density of all electrons in planes through Mo–F–Co, F–Mo–F and F–Co–F, with contours a quarter of a decade apart. Atoms within 0.35 Å of a plane are labelled.

The electron localisation function, ELF, is near 1 where electrons pair, 0.5 in a uniform gas, and near 0 between closed shells. It was found from the smooth valence orbitals, as the mean of the two spins', on a grid of 48×48×48 points, so it is only qualitative near a nucleus, and means nothing inside the cores. These are its values along the same lines.

| Share | Mo–F | Co–F |
| --- | --- | --- |
| 0.25 | 0.79 | 0.50 |
| 0.30 | 0.77 | 0.34 |
| 0.35 | 0.67 | 0.20 |
| 0.40 | 0.46 | 0.11 |
| 0.45 | 0.26 | 0.06 |
| 0.50 | 0.18 | 0.11 |
| 0.55 | 0.28 | 0.30 |
| 0.60 | 0.50 | 0.56 |
| 0.65 | 0.71 | 0.76 |
| 0.70 | 0.81 | 0.83 |
| 0.75 | 0.80 | 0.82 |

| Pair | Mean ELF where the density is least |
| --- | --- |
| Mo–F | 0.16 |
| Co–F | 0.08 |

Its maxima above 0.6 that lie over 0.45 Å from every nucleus mark bonding pairs, lone pairs, or the closed outer shell of an anion or a cation. One this close to a heavy atom can lie inside its core. In a void with almost no density the function is unreliable. Those over 0.5 Å beyond the nearest atom's covalent radius aren't listed. This is the highest beside each site.

| Nearest site | ELF | Fractional position | Distance (Å) | Next nearest | Its distance (Å) |
| --- | --- | --- | --- | --- | --- |
| Mo4 | 0.88 | 0.688 0.188 0.292 | 0.56 | F11 | 1.70 |
| Mo5 | 0.87 | 0.208 0.667 0.250 | 0.55 | F9 | 1.73 |
| Mo2 | 0.87 | 0.146 0.229 0.708 | 0.60 | F17 | 1.60 |
| Mo1 | 0.86 | 0.812 0.688 0.188 | 0.53 | F1 | 1.59 |
| F9 | 0.86 | 0.979 0.708 0.417 | 0.57 | F18 | 2.20 |
| F10 | 0.86 | 0.604 0.646 0.021 | 0.57 | F19 | 2.12 |
| F20 | 0.86 | 0.875 0.458 0.292 | 0.56 | F26 | 2.15 |
| F19 | 0.86 | 0.479 0.854 0.292 | 0.54 | Mo5 | 2.23 |
| F18 | 0.86 | 0.646 0.875 0.479 | 0.54 | F19 | 2.24 |
| F4 | 0.86 | 0.458 0.146 0.146 | 0.57 | Mo4 | 2.17 |
| F5 | 0.86 | 0.042 0.312 0.042 | 0.57 | Mo2 | 2.25 |
| F17 | 0.86 | 0.292 0.083 0.521 | 0.51 | Mo2 | 2.18 |
| F22 | 0.86 | 0.042 0.979 0.875 | 0.57 | Mo2 | 2.16 |
| F7 | 0.86 | 0.104 0.458 0.375 | 0.54 | Mo5 | 2.20 |
| Mo3 | 0.86 | 0.688 0.667 0.771 | 0.57 | F3 | 1.54 |
| F26 | 0.86 | 0.896 0.125 0.396 | 0.55 | Mo4 | 2.19 |
| F11 | 0.86 | 0.708 0.000 0.104 | 0.56 | Mo1 | 2.14 |
| F14 | 0.86 | 0.312 0.438 0.708 | 0.53 | Mo2 | 2.16 |
| F16 | 0.86 | 0.750 0.375 0.000 | 0.58 | F10 | 2.18 |
| F23 | 0.86 | 0.229 0.917 0.125 | 0.55 | Mo5 | 2.18 |
| F13 | 0.86 | 0.521 0.521 0.354 | 0.54 | F20 | 2.10 |
| F12 | 0.86 | 0.438 0.104 0.896 | 0.58 | Co1 | 2.23 |
| F21 | 0.86 | 0.938 0.312 0.646 | 0.57 | Mo2 | 2.21 |
| F15 | 0.86 | 0.979 0.625 0.646 | 0.53 | Co2 | 2.22 |
| F3 | 0.86 | 0.604 0.500 0.625 | 0.51 | Mo3 | 2.19 |
| F25 | 0.86 | 0.771 0.979 0.854 | 0.53 | Co1 | 2.14 |
| F6 | 0.86 | 0.417 0.854 0.729 | 0.53 | Mo3 | 2.15 |
| F8 | 0.86 | 0.542 0.167 0.521 | 0.52 | Mo4 | 2.18 |
| F24 | 0.86 | 0.375 0.583 0.000 | 0.54 | Co2 | 2.25 |
| F2 | 0.85 | 0.333 0.750 0.542 | 0.56 | F6 | 2.17 |
| F1 | 0.85 | 0.979 0.646 0.021 | 0.53 | Mo1 | 2.11 |

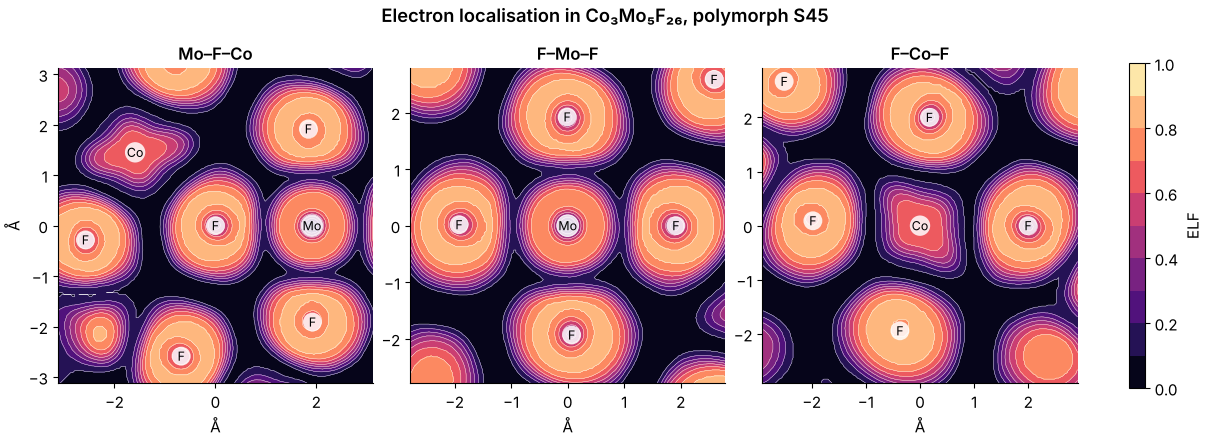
The electron localisation function of the valence electrons in planes through Mo–F–Co, F–Mo–F and F–Co–F. Atoms within 0.35 Å of a plane are labelled, and values inside their cores mean nothing. Any specks or ragged edges where the density is low are numerical noise.

VASP averages an electron's electrostatic energy in the smooth density over a small sphere round each nucleus. Between atoms of one element, a lower energy tends to bind the core electrons more tightly. It isn't a core level, which also feels exchange and correlation, and the true shape of the atom's own shells inside its sphere. So calculated core levels can split by more or less. These are VASP's values in eV, with the atoms in order of atomic number.

```
 average (electrostatic) potential at core
       1-119.7055       2-119.1025       3-120.0493       4-119.6870       5-119.6872
       6-119.7396       7-119.5421       8-119.2906       9-120.2377      10-120.5160
      11-120.2425      12-119.3082      13-120.1676      14-119.7178      15-119.8486
      16-119.4309      17-119.7044      18-120.4937      19-120.2833      20-120.2529
      21-119.2517      22-119.6668      23-119.4794      24-119.0760      25-120.0617
      26-119.4860      27 -92.6478      28 -92.8737      29 -92.7908      30-112.4952
      31-111.7269      32-112.1120      33-112.1489      34-112.1075
```

| Site | Energy at the core (eV) | Below the element's mean (eV) | Madelung potential of the Bader charges (V) | Of the nominal charges (V) |
| --- | --- | --- | --- | --- |
| Co1 | -92.648 | -0.12 | -17.69 | -23.50 |
| Co2 | -92.874 | +0.10 | -17.88 | -23.96 |
| Co3 | -92.791 | +0.02 | -17.80 | -23.88 |
| Mo1 | -112.495 | +0.38 | -24.25 | -36.07 |
| Mo2 | -111.727 | -0.39 | -25.29 | -38.14 |
| Mo3 | -112.112 | -0.01 | -24.48 | -36.86 |
| Mo4 | -112.149 | +0.03 | -24.97 | -37.15 |
| Mo5 | -112.108 | -0.01 | -25.18 | -37.59 |
| F1 | -119.706 | -0.06 | +8.91 | +13.12 |
| F2 | -119.103 | -0.67 | +8.20 | +11.34 |
| F3 | -120.049 | +0.28 | +9.15 | +13.20 |
| F4 | -119.687 | -0.08 | +8.44 | +12.17 |
| F5 | -119.687 | -0.08 | +8.86 | +12.38 |
| F6 | -119.740 | -0.03 | +8.48 | +12.37 |
| F7 | -119.542 | -0.23 | +8.48 | +12.08 |
| F8 | -119.291 | -0.48 | +8.74 | +12.32 |
| F9 | -120.238 | +0.47 | +9.15 | +14.24 |
| F10 | -120.516 | +0.75 | +10.38 | +16.10 |
| F11 | -120.243 | +0.47 | +9.66 | +14.83 |
| F12 | -119.308 | -0.46 | +8.56 | +11.85 |
| F13 | -120.168 | +0.40 | +9.95 | +15.31 |
| F14 | -119.718 | -0.05 | +8.66 | +12.16 |
| F15 | -119.849 | +0.08 | +8.63 | +12.46 |
| F16 | -119.431 | -0.34 | +9.01 | +12.80 |
| F17 | -119.704 | -0.07 | +8.54 | +11.95 |
| F18 | -120.494 | +0.72 | +10.12 | +15.67 |
| F19 | -120.283 | +0.51 | +9.42 | +14.84 |
| F20 | -120.253 | +0.48 | +9.91 | +15.36 |
| F21 | -119.252 | -0.52 | +8.57 | +11.87 |
| F22 | -119.667 | -0.10 | +8.52 | +11.77 |
| F23 | -119.479 | -0.29 | +8.26 | +11.52 |
| F24 | -119.076 | -0.69 | +8.70 | +11.99 |
| F25 | -120.062 | +0.29 | +8.94 | +12.87 |
| F26 | -119.486 | -0.28 | +8.31 | +11.80 |

The Madelung potentials are Ewald sums over point charges at the other nuclei. A higher one binds electrons more tightly, but it leaves out the atom's own charge and the shapes of its neighbours, so it need not follow small shifts. Their energy, E = ½ Σ qV, is -8.42 eV per atom with the Bader charges and -18.00 with the nominal ones.

## Thermal expansion and heat capacity of polymorph S45

The phonons here are calculated in the learned interatomic potential that was used for the structure search.

A harmonic crystal doesn't expand. A real one does because its frequencies change with strain, so that straining it can lower the phonons' free energy at the cost of some elastic energy. Two routes are taken. The first expands to first order about the static structure, which gives every direction. The second finds the least of the free energy over several volumes, which also gives the bulk modulus against temperature, but it keeps the static shape of the cell at each volume. Neither includes the change of frequency that the phonons' own amplitudes bring.

### Polymorph S45

The structure (P1, 34 atoms) was taken from DFT and relaxed again in the learned potential, since phonons need a structure at rest in the forces that are used. Its volume went from 12.358 to 12.624 Å³ per atom, a change of 2.2%, and the furthest that an atom moved within the cell was 0.153 Å. The conventional cell is then a = 7.556, b = 7.584 and c = 7.574 Å, with α = 89.3°, β = 83.2° and γ = 84.8°.

The force constants come from moving each of the 34 atoms of the primitive cell by ±0.02 Å along three axes, in a supercell of 476 atoms whose shortest repeat is 18.3 Å. On a mesh of 8×8×8 wave vectors, which avoids Γ, the frequencies reach 20.79 THz and average 9.06 THz. The lowest is 0.42 THz, so none is imaginary.

The mesh's modes are spread as follows, per atom of the crystal. Each mode is divided among the elements by their shares of its kinetic energy.

| Frequency (THz) | All | F | Co | Mo |
| --- | --- | --- | --- | --- |
| 0.00 to 0.69 | 0.0037 | 0.0016 | 0.0006 | 0.0015 |
| 0.69 to 1.39 | 0.0213 | 0.0098 | 0.0031 | 0.0084 |
| 1.39 to 2.08 | 0.0747 | 0.0396 | 0.0109 | 0.0242 |
| 2.08 to 2.77 | 0.1356 | 0.0834 | 0.0170 | 0.0352 |
| 2.77 to 3.47 | 0.1598 | 0.1134 | 0.0161 | 0.0303 |
| 3.47 to 4.16 | 0.1800 | 0.1372 | 0.0158 | 0.0270 |
| 4.16 to 4.85 | 0.1665 | 0.1251 | 0.0188 | 0.0226 |
| 4.85 to 5.54 | 0.1851 | 0.1330 | 0.0302 | 0.0219 |
| 5.54 to 6.24 | 0.1750 | 0.1248 | 0.0291 | 0.0210 |
| 6.24 to 6.93 | 0.1784 | 0.1290 | 0.0263 | 0.0231 |
| 6.93 to 7.62 | 0.1506 | 0.1166 | 0.0167 | 0.0173 |
| 7.62 to 8.32 | 0.1471 | 0.1176 | 0.0125 | 0.0169 |
| 8.32 to 9.01 | 0.1423 | 0.1107 | 0.0152 | 0.0165 |
| 9.01 to 9.70 | 0.1472 | 0.1068 | 0.0193 | 0.0211 |
| 9.70 to 10.40 | 0.1263 | 0.0873 | 0.0147 | 0.0243 |
| 10.40 to 11.09 | 0.0975 | 0.0645 | 0.0132 | 0.0198 |
| 11.09 to 11.78 | 0.0704 | 0.0550 | 0.0024 | 0.0131 |
| 11.78 to 12.48 | 0.0420 | 0.0377 | 0.0005 | 0.0039 |
| 12.48 to 13.17 | 0.0530 | 0.0504 | 0.0003 | 0.0023 |
| 13.17 to 13.86 | 0.0313 | 0.0282 | 0.0001 | 0.0030 |
| 13.86 to 14.55 | 0.0784 | 0.0707 | 0.0001 | 0.0075 |
| 14.55 to 15.25 | 0.0509 | 0.0446 | 0.0001 | 0.0061 |
| 15.25 to 15.94 | 0.1167 | 0.0980 | 0.0002 | 0.0185 |
| 15.94 to 16.63 | 0.1356 | 0.1162 | 0.0004 | 0.0189 |
| 16.63 to 17.33 | 0.0810 | 0.0706 | 0.0003 | 0.0101 |
| 17.33 to 18.02 | 0.0681 | 0.0596 | 0.0004 | 0.0081 |
| 18.02 to 18.71 | 0.0676 | 0.0626 | 0.0004 | 0.0046 |
| 18.71 to 19.41 | 0.0587 | 0.0530 | 0.0001 | 0.0056 |
| 19.41 to 20.10 | 0.0318 | 0.0272 | 0.0000 | 0.0046 |
| 20.10 to 20.79 | 0.0236 | 0.0197 | 0.0000 | 0.0039 |

#### Heat capacity and entropy

With x = hν/kT, a mode adds k·x²eˣ/(eˣ − 1)² to the heat capacity, k[x/(eˣ − 1) − ln(1 − e⁻ˣ)] to the entropy, and hν/2 + kT ln(1 − e⁻ˣ) to the free energy. These are averaged over the mesh, and given per atom. The mean square frequency is 108.34 THz², which corresponds to a Debye temperature of (h/k)·√(5⟨ν²⟩/3) = 645 K.

| T (K) | Free energy (meV) | Energy (meV) | Entropy (k) | Cv (k) | Cv (J/(g K)) |
| --- | --- | --- | --- | --- | --- |
| 0 | 56.17 | 56.17 | 0.0000 | 0.0000 | 0.0000 |
| 30 | 56.13 | 56.29 | 0.0605 | 0.1586 | 0.0390 |
| 40 | 56.06 | 56.48 | 0.1237 | 0.2909 | 0.0715 |
| 50 | 55.92 | 56.80 | 0.2042 | 0.4379 | 0.1076 |
| 75 | 55.22 | 58.14 | 0.4529 | 0.8111 | 0.1993 |
| 100 | 53.94 | 60.26 | 0.7335 | 1.1470 | 0.2818 |
| 125 | 52.05 | 63.05 | 1.0210 | 1.4331 | 0.3521 |
| 150 | 49.55 | 66.40 | 1.3042 | 1.6731 | 0.4111 |
| 200 | 42.76 | 74.45 | 1.8388 | 2.0379 | 0.5007 |
| 250 | 33.77 | 83.80 | 2.3220 | 2.2869 | 0.5619 |
| 300 | 22.82 | 94.04 | 2.7550 | 2.4577 | 0.6039 |
| 350 | 10.10 | 104.90 | 3.1434 | 2.5773 | 0.6333 |
| 400 | −4.21 | 116.20 | 3.4935 | 2.6630 | 0.6543 |
| 450 | −19.96 | 127.82 | 3.8109 | 2.7259 | 0.6698 |
| 500 | −37.01 | 139.67 | 4.1007 | 2.7732 | 0.6814 |
| 600 | −74.61 | 163.87 | 4.6125 | 2.8380 | 0.6973 |
| 700 | −116.31 | 188.52 | 5.0533 | 2.8789 | 0.7074 |
| 800 | −161.55 | 213.45 | 5.4396 | 2.9062 | 0.7141 |
| 900 | −209.93 | 238.58 | 5.7831 | 2.9253 | 0.7188 |
| 1000 | −261.12 | 263.85 | 6.0921 | 2.9391 | 0.7222 |

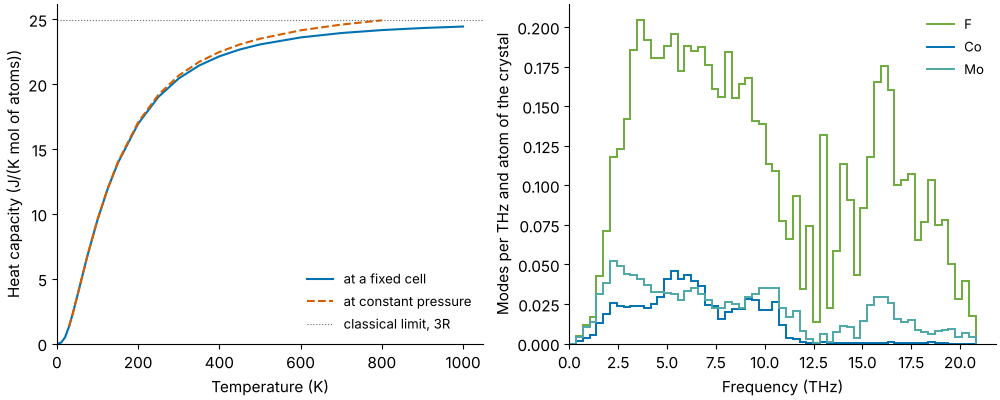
The lattice's heat capacity in S45 (left), and the density of the phonons from which it comes, divided among the elements by their shares of each mode's kinetic energy (right). The curve at constant pressure ends before the strain from warming passes 1.7% in the mean or 3% in one direction.

#### Stiffness

The cell was strained by ±0.6% in each of the six Voigt directions, with shears as engineering strains, and its atoms were relaxed each time. x, y and z are the Cartesian axes in which the conventional cell's unit vectors are a = (−1.000, 0.000, 0.000), b = (−0.091, −0.001, −0.996), c = (−0.118, −0.993, 0.000). Stresses are in GPa, and positive in tension.

| Strain | xx | yy | zz | yz | xz | xy | Energy (meV/atom) | Largest shift (Å) |
| --- | --- | --- | --- | --- | --- | --- | --- | --- |
| +xx | 0.923 | 0.011 | −0.029 | 0.003 | 0.021 | −0.019 | 0.222 | 0.027 |
| −xx | −0.962 | −0.016 | 0.026 | −0.003 | −0.023 | 0.018 | 0.228 | 0.027 |
| +yy | 0.012 | 0.751 | −0.139 | 0.001 | 0.010 | 0.051 | 0.181 | 0.037 |
| −yy | −0.015 | −0.776 | 0.127 | −0.002 | −0.009 | −0.052 | 0.185 | 0.037 |
| +zz | −0.030 | −0.139 | 0.735 | −0.019 | 0.099 | 0.021 | 0.177 | 0.026 |
| −zz | 0.024 | 0.128 | −0.759 | 0.019 | −0.103 | −0.024 | 0.181 | 0.025 |
| +yz | 0.003 | 0.003 | −0.019 | 0.080 | 0.022 | 0.000 | 0.021 | 0.009 |
| −yz | −0.002 | 0.000 | 0.019 | −0.080 | −0.021 | −0.001 | 0.021 | 0.009 |
| +xz | 0.022 | 0.010 | 0.101 | 0.022 | 0.078 | −0.008 | 0.020 | 0.017 |
| −xz | −0.021 | −0.009 | −0.102 | −0.021 | −0.075 | 0.008 | 0.020 | 0.016 |
| +xy | −0.019 | 0.052 | 0.023 | 0.000 | −0.007 | 0.155 | 0.039 | 0.011 |
| −xy | 0.018 | −0.051 | −0.022 | −0.001 | 0.008 | −0.154 | 0.039 | 0.011 |

Each column of the stiffness is the difference between two such stresses over 0.012. So C₁₁ = (0.923 − (−0.962))/0.012 = 157.1 GPa. Making the matrix symmetric and giving it the relaxed structure's symmetry changes no entry by more than 0.1 GPa.

| C (GPa) | xx | yy | zz | yz | xz | xy |
| --- | --- | --- | --- | --- | --- | --- |
| xx | 157.1 | 2.3 | −4.6 | 0.5 | 3.6 | −3.0 |
| yy | 2.3 | 127.3 | −22.2 | 0.2 | 1.5 | 8.6 |
| zz | −4.6 | −22.2 | 124.5 | −3.2 | 16.9 | 3.8 |
| yz | 0.5 | 0.2 | −3.2 | 13.3 | 3.6 | 0.1 |
| xz | 3.6 | 1.5 | 16.9 | 3.6 | 12.7 | −1.3 |
| xy | −3.0 | 8.6 | 3.8 | 0.1 | −1.3 | 25.8 |

Its least eigenvalue is 7.0 GPa, so it resists every strain. Its inverse is the compliance S, and one over the sum of S's upper left nine entries is the static bulk modulus under even pressure, 31.1 GPa.

#### Grüneisen parameters

The force constants were calculated again in each of the twelve strained cells. A mode with eigenvector e and angular frequency ω then has γᵢ = −⟨e|∂D/∂εᵢ|e⟩/(2ω²) = −∂ln ω/∂εᵢ, where D is the dynamical matrix, and its volume parameter is the mean of γ along x, y and z. The optical modes at Γ are these. Modes within 0.005 THz share their mean. No separate long-range electric term is added to the phonons, so the splitting of longitudinal from transverse optical modes is missing at Γ and rough near it.

| Mode | THz | Mostly | γ xx | γ yy | γ zz | γ volume |
| --- | --- | --- | --- | --- | --- | --- |
| 4 | 1.41 | F 50% | −1.13 | −2.91 | 2.86 | −0.39 |
| 5 | 1.77 | F 50% | −0.78 | 2.18 | −1.47 | −0.02 |
| 6 | 2.02 | F 45% | −1.28 | −1.37 | 1.33 | −0.44 |
| 7 | 2.15 | F 43% | 0.00 | 0.69 | −0.47 | 0.07 |
| 8 | 2.19 | F 49% | 1.89 | −0.02 | −0.54 | 0.44 |
| 9 | 2.35 | F 48% | −0.41 | −0.44 | 0.98 | 0.04 |
| 10 | 2.71 | F 48% | −0.06 | 0.29 | 1.16 | 0.46 |
| 11 | 2.74 | F 81% | 2.00 | 2.32 | 1.22 | 1.84 |
| 12 | 3.02 | F 86% | 1.15 | 4.42 | 2.92 | 2.83 |
| 13 | 3.12 | F 81% | 0.50 | 1.46 | 1.52 | 1.16 |
| 14 | 3.37 | F 65% | 0.77 | −0.47 | 1.08 | 0.46 |
| 15 | 3.57 | F 77% | 2.83 | 0.43 | 1.10 | 1.46 |
| 16 | 3.67 | F 72% | −0.27 | 0.99 | 0.43 | 0.38 |
| 17 | 3.83 | F 72% | 0.90 | 0.90 | 0.96 | 0.92 |
| 18 | 3.84 | F 90% | 0.93 | 0.47 | 0.99 | 0.79 |
| 19 | 3.95 | F 77% | 1.44 | 1.23 | 0.72 | 1.13 |
| 20 | 4.15 | F 76% | 1.21 | 0.58 | 1.35 | 1.04 |
| 21 | 4.23 | F 80% | −0.25 | 0.18 | 1.45 | 0.46 |
| 22 | 4.37 | F 85% | 1.00 | 0.87 | 0.34 | 0.74 |
| 23 | 4.58 | F 91% | 0.66 | 0.63 | 0.98 | 0.75 |
| 24 | 4.73 | F 81% | 0.06 | 0.96 | 1.73 | 0.91 |
| 25 | 4.89 | F 80% | 1.16 | 0.07 | 0.71 | 0.65 |
| 26 | 5.03 | F 68% | 1.56 | 0.81 | 0.67 | 1.01 |
| 27 | 5.08 | F 80% | −0.10 | 1.52 | 1.62 | 1.01 |
| 28 | 5.20 | F 79% | 0.40 | 1.64 | 0.77 | 0.94 |
| 29 | 5.27 | F 89% | 1.19 | 0.95 | 1.14 | 1.09 |
| 30 | 5.41 | F 82% | 0.80 | 1.35 | 0.42 | 0.86 |
| 31 | 5.44 | F 91% | 1.68 | 0.98 | 1.51 | 1.39 |
| 32 | 5.51 | F 66% | 0.54 | 1.15 | 0.83 | 0.84 |
| 33 | 5.63 | F 74% | 1.23 | 0.31 | 0.55 | 0.69 |
| 34 | 5.69 | F 80% | 0.74 | 0.81 | 0.86 | 0.80 |
| 35 | 5.81 | F 67% | 1.27 | 1.16 | −0.28 | 0.72 |
| 36 | 5.88 | F 74% | 1.22 | 1.44 | 1.33 | 1.33 |
| 37 | 6.05 | F 79% | 0.80 | 1.20 | 1.24 | 1.08 |
| 38 | 6.12 | F 76% | 0.62 | 0.94 | 1.16 | 0.90 |
| 39 | 6.29 | F 80% | 0.34 | 0.60 | 0.62 | 0.52 |
| 40 | 6.31 | F 56% | 0.31 | 1.51 | −0.20 | 0.54 |
| 41 | 6.44 | F 78% | 0.83 | 0.67 | 1.03 | 0.84 |
| 42 | 6.69 | F 62% | 0.78 | 1.04 | 0.15 | 0.66 |
| 43 | 6.70 | F 78% | 1.34 | 0.17 | 0.81 | 0.77 |
| 44 | 6.75 | F 81% | 2.02 | 0.09 | 0.70 | 0.94 |
| 45 | 6.94 | F 86% | 1.86 | −0.04 | 1.13 | 0.98 |
| 46 | 7.06 | F 73% | 1.04 | 0.92 | 0.30 | 0.76 |
| 47 | 7.18 | F 66% | 1.25 | 0.86 | 0.71 | 0.94 |
| 48 | 7.25 | F 81% | 1.33 | 0.69 | 1.25 | 1.09 |
| 49 | 7.50 | F 76% | 2.00 | 0.26 | 0.43 | 0.90 |
| 50 | 7.74 | F 83% | 0.97 | 0.68 | 0.79 | 0.81 |
| 51 | 7.82 | F 85% | 0.89 | 0.83 | 0.75 | 0.82 |
| 52 | 7.89 | F 82% | 1.05 | 1.02 | 0.12 | 0.73 |
| 53 | 8.16 | F 96% | 0.59 | 0.92 | 0.92 | 0.81 |
| 54 | 8.23 | F 79% | 1.28 | 0.25 | 1.04 | 0.86 |
| 55 | 8.35 | F 86% | 1.55 | 0.56 | 0.90 | 1.00 |
| 56 | 8.51 | F 83% | 0.83 | 0.65 | 1.35 | 0.94 |
| 57 | 8.77 | F 76% | 1.07 | 2.35 | 0.46 | 1.29 |
| 58 | 8.90 | F 85% | 1.52 | 0.72 | 0.77 | 1.01 |
| 59 | 9.02 | F 91% | 1.65 | 0.70 | 0.20 | 0.85 |
| 60 | 9.20 | F 66% | 0.56 | 3.04 | −0.43 | 1.06 |
| 61 | 9.26 | F 76% | 1.41 | 1.68 | −0.26 | 0.94 |
| 62 | 9.50 | F 72% | 0.20 | 0.77 | 1.28 | 0.75 |
| 63 | 9.62 | F 59% | −0.19 | −0.27 | 2.85 | 0.80 |
| 64 | 9.74 | F 77% | 0.59 | 1.03 | 0.27 | 0.63 |
| 65 | 9.95 | F 57% | 1.42 | 0.47 | 0.39 | 0.76 |
| 66 | 10.16 | F 59% | 0.20 | −0.11 | 1.81 | 0.63 |
| 67 | 10.40 | F 52% | 1.06 | 0.20 | 1.34 | 0.87 |
| 68 | 10.66 | F 55% | 0.30 | 2.44 | −0.35 | 0.80 |
| 69 | 10.74 | F 62% | 1.56 | 0.75 | 0.17 | 0.83 |
| 70 | 10.88 | F 54% | 0.68 | 0.30 | 1.44 | 0.81 |
| 71 | 11.28 | F 77% | 0.89 | 0.24 | 0.56 | 0.56 |
| 72 | 11.47 | F 94% | 0.88 | 0.44 | 0.19 | 0.50 |
| 73 | 11.67 | F 62% | 0.40 | 0.46 | 1.18 | 0.68 |
| 74 | 11.83 | F 74% | 1.23 | 1.15 | −0.40 | 0.66 |
| 75 | 12.25 | F 98% | 0.59 | −0.18 | −0.16 | 0.09 |
| 76 | 12.85 | F 98% | 1.39 | −1.19 | −0.36 | −0.05 |
| 77 | 12.97 | F 95% | 1.54 | −0.40 | −0.11 | 0.34 |
| 78 | 13.80 | F 85% | 1.33 | 0.73 | 0.07 | 0.71 |
| 79 | 14.00 | F 96% | 1.68 | 0.71 | −0.06 | 0.78 |
| 80 | 14.65 | F 94% | 1.62 | −0.11 | 0.14 | 0.55 |
| 81 | 14.79 | F 93% | 3.11 | 0.18 | 0.10 | 1.13 |
| 82 | 15.08 | F 94% | 0.27 | −0.77 | 0.85 | 0.12 |
| 83 | 15.57 | F 86% | 0.36 | 0.36 | 1.48 | 0.73 |
| 84 | 15.60 | F 83% | 0.45 | 1.09 | 0.25 | 0.60 |
| 85 | 15.77 | F 88% | 0.48 | 0.25 | 0.10 | 0.28 |
| 86 | 15.85 | F 81% | 0.29 | 0.34 | 0.15 | 0.26 |
| 87 | 15.92 | F 84% | 0.39 | 0.15 | 0.43 | 0.32 |
| 88 | 16.03 | F 87% | 0.00 | 0.73 | 0.11 | 0.28 |
| 89 | 16.36 | F 80% | 0.75 | 0.47 | 0.13 | 0.45 |
| 90 | 16.50 | F 77% | 0.31 | −0.24 | 1.15 | 0.41 |
| 91 | 16.67 | F 80% | 0.03 | −0.39 | 0.68 | 0.11 |
| 92 | 16.86 | F 88% | 0.33 | 0.34 | 0.16 | 0.28 |
| 93 | 17.06 | F 81% | 0.04 | −0.20 | 0.78 | 0.21 |
| 94 | 17.23 | F 91% | 0.42 | −0.34 | 0.37 | 0.15 |
| 95 | 17.43 | F 78% | 0.19 | 0.76 | −0.29 | 0.22 |
| 96 | 17.78 | F 82% | 0.22 | 0.40 | 0.08 | 0.23 |
| 97 | 18.00 | F 82% | 0.46 | 0.07 | 0.04 | 0.19 |
| 98 | 18.13 | F 93% | 0.49 | 0.36 | −0.13 | 0.24 |
| 99 | 18.51 | F 97% | 0.06 | 0.47 | −0.29 | 0.08 |
| 100 | 18.78 | F 97% | 0.38 | −0.06 | 0.23 | 0.18 |
| 101 | 19.27 | F 96% | 0.40 | 0.19 | −0.15 | 0.15 |
| 102 | 19.86 | F 99% | 0.17 | 0.01 | −0.04 | 0.04 |

Over the whole mesh, with the branches numbered by frequency at each wave vector:

| Branch | Range (THz) | Mean γ | Its standard deviation | Heat capacity at 300 K (k) | Mostly |
| --- | --- | --- | --- | --- | --- |
| 1 | 0.42 to 2.15 | −0.15 | 0.81 | 0.996 | F 51% |
| 2 | 0.48 to 2.39 | 0.31 | 0.63 | 0.994 | F 53% |
| 3 | 0.53 to 2.50 | 0.49 | 0.57 | 0.993 | F 55% |
| 4 | 1.40 to 2.64 | 0.55 | 0.51 | 0.991 | F 58% |
| 5 | 1.79 to 2.71 | 0.70 | 0.44 | 0.989 | F 60% |
| 6 | 1.99 to 2.80 | 0.64 | 0.40 | 0.988 | F 61% |
| 7 | 2.16 to 2.89 | 0.76 | 0.43 | 0.986 | F 61% |
| 8 | 2.22 to 2.99 | 0.78 | 0.40 | 0.985 | F 61% |
| 9 | 2.37 to 3.19 | 0.84 | 0.33 | 0.983 | F 64% |
| 10 | 2.64 to 3.30 | 0.87 | 0.33 | 0.981 | F 67% |
| 11 | 2.76 to 3.35 | 1.04 | 0.37 | 0.980 | F 71% |
| 12 | 3.03 to 3.43 | 1.06 | 0.46 | 0.978 | F 74% |
| 13 | 3.14 to 3.54 | 0.93 | 0.29 | 0.976 | F 74% |
| 14 | 3.32 to 3.66 | 0.99 | 0.35 | 0.975 | F 74% |
| 15 | 3.42 to 3.71 | 0.92 | 0.27 | 0.973 | F 75% |
| 16 | 3.56 to 3.79 | 0.96 | 0.28 | 0.971 | F 77% |
| 17 | 3.70 to 3.91 | 0.95 | 0.24 | 0.970 | F 77% |
| 18 | 3.83 to 4.02 | 0.95 | 0.24 | 0.968 | F 77% |
| 19 | 3.94 to 4.14 | 0.90 | 0.23 | 0.966 | F 76% |
| 20 | 4.05 to 4.26 | 0.84 | 0.19 | 0.964 | F 76% |
| 21 | 4.14 to 4.40 | 0.83 | 0.21 | 0.962 | F 75% |
| 22 | 4.23 to 4.50 | 0.78 | 0.18 | 0.960 | F 75% |
| 23 | 4.38 to 4.64 | 0.75 | 0.17 | 0.958 | F 76% |
| 24 | 4.51 to 4.77 | 0.74 | 0.17 | 0.955 | F 75% |
| 25 | 4.65 to 4.92 | 0.72 | 0.18 | 0.953 | F 74% |
| 26 | 4.78 to 5.04 | 0.71 | 0.19 | 0.951 | F 72% |
| 27 | 4.85 to 5.11 | 0.77 | 0.16 | 0.948 | F 73% |
| 28 | 5.02 to 5.22 | 0.76 | 0.18 | 0.946 | F 71% |
| 29 | 5.10 to 5.33 | 0.73 | 0.15 | 0.944 | F 71% |
| 30 | 5.22 to 5.42 | 0.76 | 0.15 | 0.941 | F 71% |
| 31 | 5.32 to 5.54 | 0.69 | 0.14 | 0.939 | F 71% |
| 32 | 5.44 to 5.66 | 0.69 | 0.14 | 0.937 | F 72% |
| 33 | 5.53 to 5.80 | 0.67 | 0.15 | 0.934 | F 71% |
| 34 | 5.68 to 5.93 | 0.70 | 0.14 | 0.931 | F 72% |
| 35 | 5.76 to 6.05 | 0.66 | 0.13 | 0.929 | F 71% |
| 36 | 5.88 to 6.13 | 0.66 | 0.12 | 0.926 | F 72% |
| 37 | 6.03 to 6.24 | 0.69 | 0.13 | 0.923 | F 71% |
| 38 | 6.10 to 6.36 | 0.72 | 0.11 | 0.921 | F 71% |
| 39 | 6.18 to 6.46 | 0.75 | 0.12 | 0.918 | F 72% |
| 40 | 6.30 to 6.64 | 0.74 | 0.11 | 0.915 | F 71% |
| 41 | 6.42 to 6.76 | 0.81 | 0.12 | 0.913 | F 72% |
| 42 | 6.54 to 6.86 | 0.86 | 0.11 | 0.910 | F 72% |
| 43 | 6.65 to 6.93 | 0.87 | 0.11 | 0.907 | F 74% |
| 44 | 6.79 to 7.11 | 0.90 | 0.11 | 0.903 | F 74% |
| 45 | 6.88 to 7.25 | 0.90 | 0.11 | 0.900 | F 77% |
| 46 | 7.06 to 7.44 | 0.89 | 0.10 | 0.897 | F 78% |
| 47 | 7.16 to 7.54 | 0.93 | 0.10 | 0.893 | F 78% |
| 48 | 7.25 to 7.66 | 0.91 | 0.09 | 0.889 | F 77% |
| 49 | 7.45 to 7.82 | 0.91 | 0.07 | 0.885 | F 79% |
| 50 | 7.62 to 7.97 | 0.89 | 0.07 | 0.881 | F 80% |
| 51 | 7.76 to 8.08 | 0.97 | 0.12 | 0.876 | F 81% |
| 52 | 7.89 to 8.20 | 0.92 | 0.10 | 0.873 | F 80% |
| 53 | 8.00 to 8.31 | 0.93 | 0.10 | 0.869 | F 81% |
| 54 | 8.13 to 8.47 | 0.93 | 0.09 | 0.865 | F 78% |
| 55 | 8.30 to 8.59 | 0.97 | 0.08 | 0.861 | F 77% |
| 56 | 8.43 to 8.75 | 1.00 | 0.09 | 0.857 | F 77% |
| 57 | 8.60 to 8.90 | 1.00 | 0.10 | 0.852 | F 78% |
| 58 | 8.78 to 9.03 | 0.97 | 0.08 | 0.847 | F 80% |
| 59 | 8.88 to 9.18 | 0.96 | 0.08 | 0.843 | F 77% |
| 60 | 8.95 to 9.32 | 0.96 | 0.09 | 0.839 | F 75% |
| 61 | 9.10 to 9.47 | 0.96 | 0.08 | 0.835 | F 74% |
| 62 | 9.25 to 9.59 | 0.91 | 0.11 | 0.831 | F 70% |
| 63 | 9.36 to 9.71 | 0.88 | 0.10 | 0.827 | F 70% |
| 64 | 9.54 to 9.86 | 0.84 | 0.09 | 0.821 | F 72% |
| 65 | 9.63 to 10.04 | 0.81 | 0.09 | 0.817 | F 71% |
| 66 | 9.75 to 10.21 | 0.80 | 0.10 | 0.812 | F 68% |
| 67 | 9.91 to 10.39 | 0.79 | 0.08 | 0.806 | F 67% |
| 68 | 10.11 to 10.64 | 0.78 | 0.06 | 0.799 | F 66% |
| 69 | 10.22 to 10.73 | 0.78 | 0.07 | 0.794 | F 64% |
| 70 | 10.35 to 10.92 | 0.74 | 0.11 | 0.788 | F 64% |
| 71 | 10.64 to 11.25 | 0.64 | 0.10 | 0.781 | F 73% |
| 72 | 10.85 to 11.47 | 0.58 | 0.09 | 0.769 | F 76% |
| 73 | 11.18 to 11.70 | 0.57 | 0.06 | 0.760 | F 78% |
| 74 | 11.65 to 11.90 | 0.55 | 0.05 | 0.750 | F 80% |
| 75 | 12.25 to 12.49 | 0.24 | 0.05 | 0.729 | F 96% |
| 76 | 12.79 to 13.09 | −0.16 | 0.08 | 0.708 | F 96% |
| 77 | 12.95 to 13.24 | 0.36 | 0.05 | 0.702 | F 95% |
| 78 | 13.64 to 14.00 | 0.65 | 0.04 | 0.677 | F 89% |
| 79 | 13.95 to 14.13 | 0.78 | 0.05 | 0.668 | F 92% |
| 80 | 14.11 to 14.63 | 0.80 | 0.12 | 0.658 | F 90% |
| 81 | 14.25 to 14.81 | 0.94 | 0.20 | 0.648 | F 91% |
| 82 | 15.05 to 15.21 | 0.19 | 0.09 | 0.627 | F 86% |
| 83 | 15.11 to 15.61 | 0.35 | 0.10 | 0.618 | F 83% |
| 84 | 15.29 to 15.71 | 0.35 | 0.12 | 0.613 | F 83% |
| 85 | 15.45 to 15.86 | 0.39 | 0.16 | 0.607 | F 84% |
| 86 | 15.64 to 15.98 | 0.38 | 0.17 | 0.601 | F 85% |
| 87 | 15.83 to 16.16 | 0.37 | 0.09 | 0.595 | F 84% |
| 88 | 16.04 to 16.33 | 0.35 | 0.09 | 0.589 | F 86% |
| 89 | 16.18 to 16.47 | 0.34 | 0.08 | 0.585 | F 85% |
| 90 | 16.30 to 16.58 | 0.33 | 0.06 | 0.580 | F 86% |
| 91 | 16.46 to 16.75 | 0.28 | 0.06 | 0.573 | F 87% |
| 92 | 16.61 to 17.07 | 0.25 | 0.08 | 0.566 | F 87% |
| 93 | 16.87 to 17.23 | 0.19 | 0.06 | 0.556 | F 88% |
| 94 | 17.12 to 17.52 | 0.22 | 0.06 | 0.547 | F 88% |
| 95 | 17.38 to 17.73 | 0.20 | 0.06 | 0.539 | F 87% |
| 96 | 17.70 to 18.10 | 0.25 | 0.06 | 0.526 | F 89% |
| 97 | 17.96 to 18.56 | 0.24 | 0.05 | 0.513 | F 91% |
| 98 | 18.17 to 18.65 | 0.27 | 0.04 | 0.506 | F 94% |
| 99 | 18.56 to 19.09 | 0.15 | 0.04 | 0.492 | F 91% |
| 100 | 18.80 to 19.61 | 0.16 | 0.03 | 0.480 | F 89% |
| 101 | 19.23 to 20.05 | 0.14 | 0.01 | 0.468 | F 86% |
| 102 | 19.87 to 20.79 | 0.06 | 0.01 | 0.444 | F 85% |

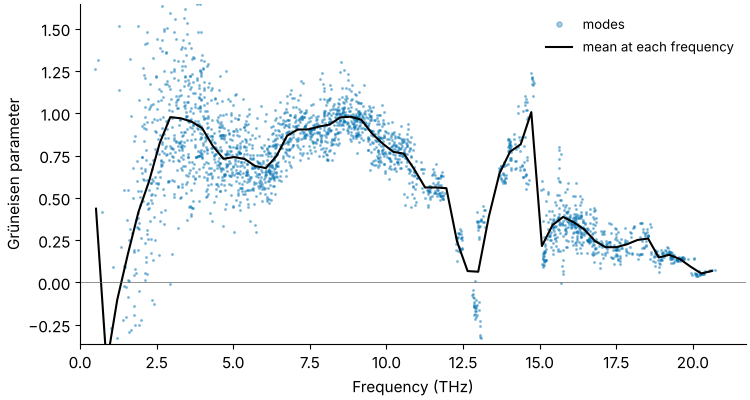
The volume Grüneisen parameters of 2,500 modes of S45 picked at random from the mesh, of which 20 lie outside the plot. A positive one softens as the crystal swells. Modes with a negative one hold 2.5% of the heat capacity at 300 K.

#### Expansion to first order

Warming at a fixed cell builds up a thermal pressure, positive in compression, whose slope with temperature is Σ c·γᵢ/V over the modes, where c is a mode's heat capacity. Letting the cell yield turns that into α = S·Σ c·γ/V. At 300 K, Cv = 2.4577 k per atom and V = 12.624 Å³ per atom, so Cv/V = 2.6879 MPa/K.

| Direction | γ, weighted by heat capacity | Thermal pressure's slope (MPa/K) | α (10⁻⁶/K) |
| --- | --- | --- | --- |
| xx | 0.833 | 2.240 | 15.23 |
| yy | 0.634 | 1.705 | 17.74 |
| zz | 0.645 | 1.733 | 22.29 |
| yz | −0.005 | −0.014 | 11.75 |
| xz | 0.043 | 0.117 | −30.76 |
| xy | 0.033 | 0.090 | −5.48 |

The first three add up to a volume coefficient of 55.3×10⁻⁶/K, and the shears are engineering strains. The tensor's principal values are 2.8, 15.8, 36.6×10⁻⁶/K. Zero-point motion alone swells the static cell by 1.07% in volume. The heat capacity at constant pressure adds T·V·α·C·α, which is 0.0271 k per atom at 300 K.

| T (K) | γ = αBV/Cv | α along a (10⁻⁶/K) | along b | along c | α volume | Volume over the static one (%) | Cp (J/(K mol of atoms)) |
| --- | --- | --- | --- | --- | --- | --- | --- |
| 30 | 0.623 | 0.64 | 1.42 | 1.02 | 3.47 | 1.071 | 1.319 |
| 40 | 0.690 | 1.46 | 2.76 | 2.13 | 7.05 | 1.077 | 2.419 |
| 50 | 0.719 | 2.42 | 4.21 | 3.36 | 11.05 | 1.086 | 3.642 |
| 75 | 0.739 | 4.95 | 7.78 | 6.49 | 21.06 | 1.126 | 6.752 |
| 100 | 0.736 | 7.24 | 10.79 | 9.19 | 29.66 | 1.190 | 9.558 |
| 125 | 0.723 | 9.15 | 13.12 | 11.29 | 36.40 | 1.273 | 11.955 |
| 150 | 0.707 | 10.69 | 14.88 | 12.89 | 41.55 | 1.370 | 13.973 |
| 200 | 0.677 | 12.90 | 17.21 | 15.01 | 48.47 | 1.597 | 17.058 |
| 250 | 0.655 | 14.30 | 18.59 | 16.27 | 52.63 | 1.851 | 19.183 |
| 300 | 0.640 | 15.22 | 19.46 | 17.06 | 55.25 | 2.121 | 20.660 |
| 350 | 0.630 | 15.84 | 20.03 | 17.59 | 56.99 | 2.402 | 21.709 |
| 400 | 0.622 | 16.28 | 20.42 | 17.95 | 58.19 | 2.690 | 22.476 |
| 450 | 0.617 | 16.60 | 20.70 | 18.21 | 59.05 | 2.983 | 23.054 |
| 500 | 0.613 | 16.83 | 20.91 | 18.40 | 59.68 | 3.280 | 23.500 |
| 600 | 0.607 | 17.15 | 21.19 | 18.66 | 60.54 | 3.881 | 24.144 |
| 700 | 0.604 | 17.35 | 21.36 | 18.82 | 61.06 | 4.490 | 24.587 |
| 800 | 0.602 | 17.48 | 21.47 | 18.93 | 61.41 | 5.102 | 24.916 |

Under 30 K the mesh is too coarse for the few modes that count. By 900 K the strain from warming has passed 1.7% in the mean or 3% in one direction, and a theory of first order gives no value.

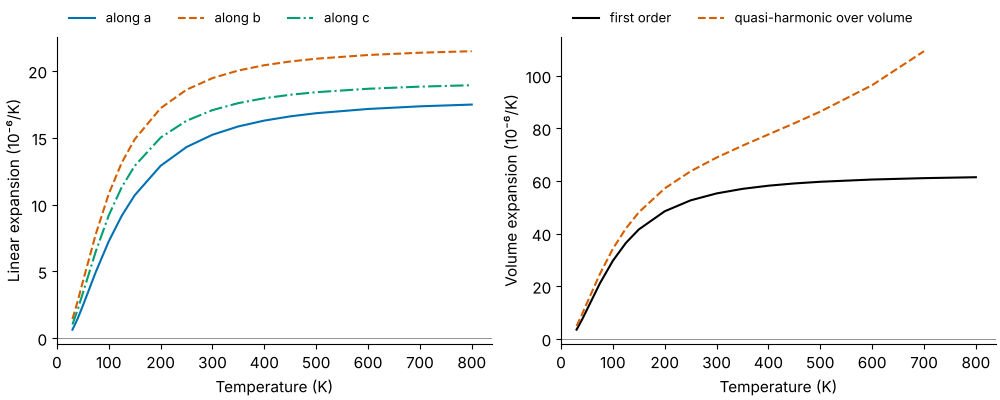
The coefficients of thermal expansion of S45, along the conventional cell's axes to first order (left) and of its volume (right). The first-order curves end before the strain from warming passes 1.7% in the mean or 3% in one direction. The quasi-harmonic curve ends where its least free energy leaves the volumes in the fit, or at 1,000 K.

#### The quasi-harmonic approximation over volume

At each of these volumes the cell's shape and the atoms were relaxed in the static potential, and the phonons were calculated again. Energies are in meV per atom, the static one being measured from the static minimum.

| Change (%) | Volume (Å³/atom) | Static energy | Static pressure (GPa) | Lowest mode (THz) | Mean (THz) | Phonons' free energy at 0 K | 300 K | 600 K | 900 K | In the fit |
| --- | --- | --- | --- | --- | --- | --- | --- | --- | --- | --- |
| −3.5 | 12.183 | 1.83 | 1.444 | 0.43 | 9.233 | 57.28 | 24.97 | −70.70 | −204.18 | yes |
| −2.0 | 12.372 | 0.55 | 0.742 | 0.43 | 9.151 | 56.77 | 24.01 | −72.44 | −206.73 | yes |
| −1.0 | 12.498 | 0.13 | 0.338 | 0.42 | 9.100 | 56.45 | 23.39 | −73.57 | −208.40 | yes |
| 0.0 | 12.624 | 0.00 | 0.000 | 0.42 | 9.055 | 56.17 | 22.82 | −74.61 | −209.93 | yes |
| 1.0 | 12.751 | 0.12 | −0.301 | 0.41 | 9.014 | 55.92 | 22.31 | −75.54 | −211.29 | yes |
| 2.0 | 12.877 | 0.47 | −0.584 | 0.39 | 8.969 | 55.64 | 21.74 | −76.60 | −212.86 | yes |
| 3.5 | 13.066 | 1.37 | −0.955 | 0.40 | 8.909 | 55.27 | 20.98 | −78.00 | −214.93 | yes |
| 5.0 | 13.256 | 2.70 | −1.288 | 0.37 | 8.850 | 54.90 | 20.17 | −79.50 | −217.15 | yes |
| 7.0 | 13.508 | 4.74 | −1.530 | 0.39 | 8.787 | 54.51 | 19.21 | −81.33 | −219.87 | yes |
| 9.5 | 13.824 | 8.35 | −2.068 | 0.26 | 8.669 | 53.78 | 17.46 | −84.61 | −224.71 | no |

Modes that are imaginary or under 0.1 THz are left out of the sums, and take their entropy with them. So the fit uses the longest run of volumes round the static one in which a real lowest mode keeps a third of its frequency, the share that is left out changes by under 0.05%, the cell relaxed, and the results lie on smooth curves.

The static energy is fitted by a third-order Birch–Murnaghan curve, which gives the calculated pressures within 0.10 GPa, and the phonons' free energy by a parabola, which misses it at 300 K by at most 0.040 meV per atom. Their sum F is least at the equilibrium volume. There B = V·∂²F/∂V², α = (∂s/∂V)/B with s the entropy, and Cp = Cv + T·V·B·α².

| T (K) | Volume (Å³/atom) | B (GPa) | α volume (10⁻⁶/K) | The same to first order | Cp (J/(K mol of atoms)) |
| --- | --- | --- | --- | --- | --- |
| 0 | 12.7608 | 30.8 | 0.0 | 0.0 | 0.000 |
| 50 | 12.7635 | 30.8 | 13.6 | 11.1 | 3.697 |
| 75 | 12.7698 | 30.6 | 24.6 | 21.1 | 6.834 |
| 100 | 12.7791 | 30.3 | 34.2 | 29.7 | 9.656 |
| 125 | 12.7913 | 29.9 | 41.9 | 36.4 | 12.062 |
| 150 | 12.8059 | 29.5 | 48.1 | 41.6 | 14.084 |
| 200 | 12.8397 | 28.6 | 57.2 | 48.5 | 17.177 |
| 250 | 12.8788 | 27.6 | 63.7 | 52.6 | 19.311 |
| 300 | 12.9215 | 26.5 | 68.9 | 55.3 | 20.800 |
| 350 | 12.9676 | 25.4 | 73.4 | 57.0 | 21.868 |
| 400 | 13.0167 | 24.3 | 77.7 | 58.2 | 22.659 |
| 450 | 13.0687 | 23.1 | 81.9 | 59.1 | 23.268 |
| 500 | 13.1237 | 22.0 | 86.4 | 59.7 | 23.754 |
| 600 | 13.2440 | 19.5 | 96.4 | 60.5 | 24.506 |
| 700 | 13.3805 | 16.9 | 109.3 | 61.1 | 25.114 |

By 800 K the least free energy has left the volumes in the fit, and no value is given.

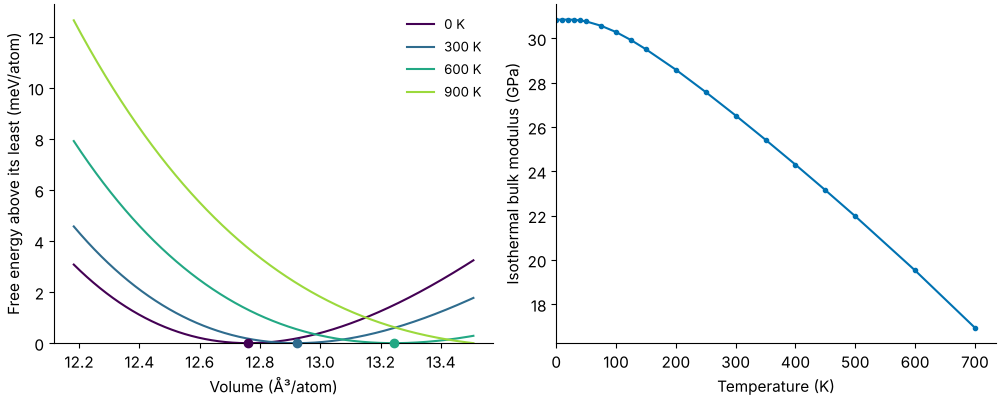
The fitted quasi-harmonic free energy of S45 against volume, each curve measured from its own lowest value, with a dot on each minimum that lies inside the range (left). The bulk modulus is the curvature at the minimum (right).

#### Error bars

The first-order calculation was repeated with a supercell of 238 atoms, a mesh of 6×6×6 and strains of ±1.0%. Its lowest mode is 0.35 THz. At 300 K the two runs give the following.

| Run | α along a (10⁻⁶/K) | along b | along c | α volume | γ = αBV/Cv | Static B (GPa) | Cp (J/(K mol of atoms)) | Entropy (J/(K mol of atoms)) |
| --- | --- | --- | --- | --- | --- | --- | --- | --- |
| Main | 15.22 | 19.46 | 17.06 | 55.25 | 0.64 | 31.14 | 20.66 | 22.91 |
| Repeated | 15.28 | 19.76 | 17.20 | 55.97 | 0.66 | 31.48 | 20.67 | 22.92 |

The fit over volume was repeated without an outer volume.

| Fit | B (GPa) | α volume (10⁻⁶/K) |
| --- | --- | --- |
| All volumes | 26.52 | 68.87 |
| Without the largest | 28.28 | 63.72 |

The potential was tested against r²SCAN+rVV10 (with 3 of the cell's spins up and 5 down, and U = 2.50 eV on Co and 1.30 eV on Mo, from the calculation of U) in a cell of 34 atoms of S45, at rest and with every atom moved at random by about 0.06 Å along each axis, one way and then the opposite way. The part of the forces that changes sign is harmonic, and the part that keeps its sign is anharmonic.

| Part | DFT's rms force (eV/Å) | The potential's over DFT's, by least squares | Rms miss |
| --- | --- | --- | --- |
| Harmonic | 1.1687 | 0.98 | 5% |
| Anharmonic | 0.2580 | 0.98 | 18% |

Scaling each set of constants to match DFT gives a further row. The expansion goes as the cubic constants over the square of the harmonic ones, γ as their plain ratio, B as the harmonic ones, and the entropy as −1.5R times their logarithm.

| Value | Source | Arithmetic | Change |
| --- | --- | --- | --- |
| Volume expansion, first order (10⁻⁶/K) | supercell, mesh and strain | 55.97 − 55.25 | 0.72 |
| Volume expansion, first order (10⁻⁶/K) | the two theories | 68.87 − 55.25 | 13.62 |
| Volume expansion, first order (10⁻⁶/K) | the potential against DFT | 55.25 × (0.98²/0.98 − 1) | −1.11 |
| Volume expansion, quasi-harmonic over volume (10⁻⁶/K) | the two theories | 55.25 − 68.87 | −13.62 |
| Volume expansion, quasi-harmonic over volume (10⁻⁶/K) | the fit's range | 63.72 − 68.87 | −5.15 |
| Volume expansion, quasi-harmonic over volume (10⁻⁶/K) | the potential against DFT | 68.87 × (0.98²/0.98 − 1) | −1.38 |
| Grüneisen parameter, αBV/Cv | supercell, mesh and strain | 0.66 − 0.64 | 0.02 |
| Grüneisen parameter, αBV/Cv | the two theories | 13.62 × 0.0116, which is BV/Cv in 10⁶ K | 0.16 |
| Grüneisen parameter, αBV/Cv | the potential against DFT | 0.64 × (0.98/0.98 − 1) | 0.00 |
| Cp (J/(K mol of atoms)) | supercell, mesh and strain | 20.67 − 20.66 | 0.01 |
| Cp (J/(K mol of atoms)) | the expansion's bar | 2 × 13.68/55.25 × 0.23, which is Cp − Cv | 0.11 |
| Vibrational entropy (J/(K mol of atoms)) | supercell, mesh and strain | 22.92 − 22.91 | 0.01 |
| Vibrational entropy (J/(K mol of atoms)) | the potential against DFT | 1.5R × ln 0.98 | −0.25 |
| Static bulk modulus (GPa) | supercell, mesh and strain | 31.48 − 31.14 | 0.34 |
| Static bulk modulus (GPa) | the potential against DFT | 31.14 × (1/0.98 − 1) | 0.64 |
| Bulk modulus, quasi-harmonic over volume (GPa) | the fit's range | 28.28 − 26.52 | 1.76 |
| Bulk modulus, quasi-harmonic over volume (GPa) | the potential against DFT | 26.52 × (1/0.98 − 1) | 0.54 |

A value's bar is the root of the sum of the squares of its changes, and at least one in the last place that is printed.

### The polymorph's values

| At 300 K | Value | Error bar | The bar covers |
| --- | --- | --- | --- |
| Volume expansion, first order (10⁻⁶/K) | 55.3 | ±13.7 | supercell, mesh and strain; the two theories; the potential against DFT |
| Volume expansion, quasi-harmonic over volume (10⁻⁶/K) | 68.9 | ±14.6 | the two theories; the fit's range; the potential against DFT |
| Grüneisen parameter, αBV/Cv | 0.64 | ±0.16 | supercell, mesh and strain; the two theories; the potential against DFT |
| Cp (J/(K mol of atoms)) | 20.66 | ±0.11 | supercell, mesh and strain; the expansion's bar |
| Vibrational entropy (J/(K mol of atoms)) | 22.91 | ±0.25 | supercell, mesh and strain; the potential against DFT |
| Static bulk modulus (GPa) | 31.1 | ±0.7 | supercell, mesh and strain; the potential against DFT |
| Bulk modulus, quasi-harmonic over volume (GPa) | 26.5 | ±1.8 | the fit's range; the potential against DFT |
| Cp (J/(g K)) | 0.611 | ±0.003 | supercell, mesh and strain; the expansion's bar |
| Debye temperature of the hot limit, from the mean square frequency (K) | 645 | not calculated | nothing |

The linear expansion of S45 at 300 K, to first order and in 10⁻⁶/K, is:

| Run | Along a | Along b | Along c | Least principal value | Middle | Greatest |
| --- | --- | --- | --- | --- | --- | --- |
| Main | 15.2 | 19.5 | 17.1 | 2.8 | 15.8 | 36.6 |
| Repeated with other settings | 15.3 | 19.8 | 17.2 | 1.9 | 15.9 | 38.2 |

As a test, six supercells were drawn from the harmonic phonons' own distribution of displacements, with zero-point motion. This is the rms force that the harmonic constants miss in them, as a share of the whole, at the first of 100, 300 and 600 K where it passes 40%. A large share need not shift an element's mean frequency much.

| T (K) | All atoms of S45 | F | Co | Mo |
| --- | --- | --- | --- | --- |
| 600 | 36% | 37% | 47% | 32% |

No bar covers anharmonicity beyond the quasi-harmonic level or the functional's error. The test against DFT enters only as overall ratios of the forces in a fixed cell, and strains nothing, so the potential's error can be far over these bars, most of all in the bulk modulus. The potential has no spins, so magnetic order, its heat capacity and its coupling to the lattice are left out. For Co in S45 47% of the rms force isn't harmonic at 600 K, so that element's motion is rough from there. No separate long-range electric term is added to the phonons, so the splitting of longitudinal from transverse optical modes is missing at Γ and rough near it. Values above room temperature assume that the phase survives.

## Thermal conductivity of the lattice of polymorph S45

The phonons here are calculated in the learned interatomic potential that was used for the structure search.

Phonons carry heat in two ways. Each mode travels as a particle until it is scattered, which gives κ = Σ c·v·v·τ/V from its heat capacity c, group velocity v and lifetime τ. Where branches lie closer together than their widths, heat also passes between them like a wave. That second part, the coherence, comes from the terms of the Green–Kubo formula that join two different branches at one wave vector, each weighted by a Lorentzian of their difference in frequency with the sum of their widths. It is negligible in simple crystals, but its share grows with temperature, and it can dominate in large or soft cells. Both need the modes' widths, and so the cubic part of the energy.

### Polymorph S45

The structure (34 atoms in the primitive cell) is at rest in the potential, and its harmonic constants come from a supercell of 476 atoms.

#### How anharmonic it is

Six supercells were drawn at each temperature from the harmonic phonons' own distribution of displacements, with zero-point motion and without modes under 0.3 THz. The measure is the rms of the force that the harmonic constants miss, over the rms of the whole force. Perturbation theory is taken here to be rough where that passes 0.4.

| T (K) | All atoms | F | Co | Mo |
| --- | --- | --- | --- | --- |
| 100 | 0.196 | 0.191 | 0.281 | 0.188 |
| 300 | 0.266 | 0.278 | 0.342 | 0.231 |
| 600 | 0.361 | 0.365 | 0.473 | 0.323 |

#### Third-order force constants

Each atom of the primitive cell was moved by ±0.03 Å along each axis, together with each atom within 5.37 Å of it, in a supercell of 136 atoms. That took 64,152 supercells. From the force F on a third atom, Φ = −[F(+,+) − F(+,−) − F(−,+) + F(−,−)]/(4h²), where h is the step. The constants were kept for the 47,170 ordered sets of three atoms, the first in the primitive cell, that all lie within that range of one another. They should not depend on the order of the three, and averaging over the orders changed them by 0.53%. They should also sum to zero over any one atom, since moving the whole crystal costs nothing. The cut-off breaks that rule slightly, and restoring it changed them by 2.24%.

#### Widths

A mode decays into two others, or merges with one, at a rate given by the golden rule, and its width is that rate over 2π. The sum runs over a mesh of 125 wave vectors, of which 63 are distinct, with tetrahedra for the conservation of energy. Natural isotopes add a width that doesn't depend on temperature. Widths here are full widths in THz, and a lifetime is τ = 1/(2π × width). These are the optical modes at Γ. The rule fails for a mode that is wider than its frequency, and overstates the isotopes' width in a flat branch. No separate long-range electric term is added to the phonons, so the splitting of longitudinal from transverse optical modes is missing at Γ and rough near it.

| Mode | THz | Width at 100 K | 300 K | 600 K | From isotopes | Lifetime at 300 K (ps) |
| --- | --- | --- | --- | --- | --- | --- |
| 4 | 1.41 | 0.0167 | 0.0683 | 0.1423 | 0.0001 | 2.33 |
| 5 | 1.77 | 0.0154 | 0.0612 | 0.1270 | 0.0001 | 2.60 |
| 6 | 2.02 | 0.0145 | 0.0601 | 0.1256 | 0.0002 | 2.64 |
| 7 | 2.15 | 0.0099 | 0.0411 | 0.0861 | 0.0002 | 3.85 |
| 8 | 2.19 | 0.0204 | 0.0863 | 0.1807 | 0.0001 | 1.84 |
| 9 | 2.35 | 0.0171 | 0.0698 | 0.1456 | 0.0002 | 2.27 |
| 10 | 2.71 | 0.0179 | 0.0774 | 0.1634 | 0.0003 | 2.05 |
| 11 | 2.74 | 0.0311 | 0.1347 | 0.2839 | 0.0001 | 1.18 |
| 12 | 3.02 | 0.0332 | 0.1455 | 0.3067 | 0.0001 | 1.09 |
| 13 | 3.12 | 0.0289 | 0.1254 | 0.2642 | 0.0001 | 1.27 |
| 14 | 3.37 | 0.0262 | 0.1148 | 0.2419 | 0.0004 | 1.38 |
| 15 | 3.57 | 0.0359 | 0.1560 | 0.3281 | 0.0002 | 1.02 |
| 16 | 3.67 | 0.0298 | 0.1196 | 0.2509 | 0.0002 | 1.33 |
| 17 | 3.83 | 0.0327 | 0.1331 | 0.2785 | 0.0003 | 1.19 |
| 18 | 3.84 | 0.0341 | 0.1388 | 0.2899 | 0.0000 | 1.15 |
| 19 | 3.95 | 0.0390 | 0.1673 | 0.3544 | 0.0001 | 0.951 |
| 20 | 4.15 | 0.0468 | 0.1881 | 0.3938 | 0.0002 | 0.845 |
| 21 | 4.23 | 0.0435 | 0.1684 | 0.3526 | 0.0001 | 0.945 |
| 22 | 4.37 | 0.0387 | 0.1636 | 0.3455 | 0.0001 | 0.972 |
| 23 | 4.58 | 0.0459 | 0.1804 | 0.3765 | 0.0000 | 0.882 |
| 24 | 4.73 | 0.0615 | 0.2255 | 0.4679 | 0.0002 | 0.705 |
| 25 | 4.89 | 0.0481 | 0.1824 | 0.3786 | 0.0001 | 0.872 |
| 26 | 5.03 | 0.0361 | 0.1381 | 0.2887 | 0.0001 | 1.15 |
| 27 | 5.08 | 0.0613 | 0.2185 | 0.4510 | 0.0003 | 0.727 |
| 28 | 5.20 | 0.0496 | 0.1890 | 0.3933 | 0.0002 | 0.842 |
| 29 | 5.27 | 0.0520 | 0.1977 | 0.4116 | 0.0000 | 0.805 |
| 30 | 5.41 | 0.0595 | 0.2165 | 0.4492 | 0.0000 | 0.735 |
| 31 | 5.44 | 0.0652 | 0.2580 | 0.5434 | 0.0002 | 0.617 |
| 32 | 5.51 | 0.0487 | 0.1867 | 0.3900 | 0.0005 | 0.851 |
| 33 | 5.63 | 0.0545 | 0.2037 | 0.4250 | 0.0003 | 0.780 |
| 34 | 5.69 | 0.0525 | 0.1970 | 0.4123 | 0.0002 | 0.807 |
| 35 | 5.81 | 0.0692 | 0.2559 | 0.5315 | 0.0002 | 0.622 |
| 36 | 5.88 | 0.0694 | 0.2445 | 0.5052 | 0.0003 | 0.650 |
| 37 | 6.05 | 0.0703 | 0.2571 | 0.5349 | 0.0003 | 0.618 |
| 38 | 6.12 | 0.0683 | 0.2387 | 0.4956 | 0.0002 | 0.666 |
| 39 | 6.29 | 0.0539 | 0.1865 | 0.3842 | 0.0007 | 0.850 |
| 40 | 6.31 | 0.0681 | 0.2544 | 0.5313 | 0.0004 | 0.625 |
| 41 | 6.44 | 0.0888 | 0.2939 | 0.6021 | 0.0004 | 0.541 |
| 42 | 6.69 | 0.0617 | 0.2130 | 0.4411 | 0.0003 | 0.746 |
| 43 | 6.70 | 0.0659 | 0.2476 | 0.5196 | 0.0001 | 0.643 |
| 44 | 6.75 | 0.0961 | 0.3308 | 0.6863 | 0.0003 | 0.481 |
| 45 | 6.94 | 0.0816 | 0.2779 | 0.5754 | 0.0002 | 0.572 |
| 46 | 7.06 | 0.0926 | 0.2999 | 0.6162 | 0.0008 | 0.529 |
| 47 | 7.18 | 0.0623 | 0.2265 | 0.4766 | 0.0025 | 0.695 |
| 48 | 7.25 | 0.0765 | 0.2650 | 0.5528 | 0.0005 | 0.599 |
| 49 | 7.50 | 0.1325 | 0.4063 | 0.8285 | 0.0005 | 0.391 |
| 50 | 7.74 | 0.0662 | 0.2260 | 0.4708 | 0.0006 | 0.702 |
| 51 | 7.82 | 0.0797 | 0.2635 | 0.5446 | 0.0004 | 0.603 |
| 52 | 7.89 | 0.0811 | 0.2648 | 0.5482 | 0.0003 | 0.600 |
| 53 | 8.16 | 0.0730 | 0.2388 | 0.4952 | 0.0002 | 0.666 |
| 54 | 8.23 | 0.1073 | 0.3307 | 0.6793 | 0.0009 | 0.480 |
| 55 | 8.35 | 0.1015 | 0.3428 | 0.7134 | 0.0003 | 0.464 |
| 56 | 8.51 | 0.1156 | 0.3507 | 0.7188 | 0.0009 | 0.453 |
| 57 | 8.77 | 0.1347 | 0.4015 | 0.8197 | 0.0008 | 0.396 |
| 58 | 8.90 | 0.1245 | 0.3788 | 0.7789 | 0.0005 | 0.420 |
| 59 | 9.02 | 0.1153 | 0.3711 | 0.7714 | 0.0003 | 0.428 |
| 60 | 9.20 | 0.1373 | 0.4265 | 0.8826 | 0.0009 | 0.372 |
| 61 | 9.26 | 0.1365 | 0.4016 | 0.8223 | 0.0012 | 0.395 |
| 62 | 9.50 | 0.1321 | 0.3939 | 0.8095 | 0.0023 | 0.402 |
| 63 | 9.62 | 0.1873 | 0.5609 | 1.1571 | 0.0023 | 0.283 |
| 64 | 9.74 | 0.1161 | 0.3565 | 0.7331 | 0.0022 | 0.444 |
| 65 | 9.95 | 0.1520 | 0.4392 | 0.8953 | 0.0033 | 0.360 |
| 66 | 10.16 | 0.1964 | 0.5335 | 1.0757 | 0.0030 | 0.297 |
| 67 | 10.40 | 0.1529 | 0.4394 | 0.8974 | 0.0024 | 0.360 |
| 68 | 10.66 | 0.2048 | 0.5475 | 1.1036 | 0.0024 | 0.289 |
| 69 | 10.74 | 0.1802 | 0.5023 | 1.0184 | 0.0034 | 0.315 |
| 70 | 10.88 | 0.1741 | 0.4670 | 0.9391 | 0.0018 | 0.339 |
| 71 | 11.28 | 0.1377 | 0.3727 | 0.7485 | 0.0010 | 0.426 |
| 72 | 11.47 | 0.1220 | 0.3417 | 0.6883 | 0.0002 | 0.465 |
| 73 | 11.67 | 0.1454 | 0.3896 | 0.7812 | 0.0018 | 0.407 |
| 74 | 11.83 | 0.1715 | 0.4745 | 0.9583 | 0.0053 | 0.332 |
| 75 | 12.25 | 0.2002 | 0.5601 | 1.1321 | 0.0000 | 0.284 |
| 76 | 12.85 | 0.4193 | 1.1252 | 2.2584 | 0.0000 | 0.141 |
| 77 | 12.97 | 0.3134 | 0.8437 | 1.6950 | 0.0002 | 0.189 |
| 78 | 13.80 | 0.2081 | 0.4720 | 0.9160 | 0.0038 | 0.334 |
| 79 | 14.00 | 0.2367 | 0.5674 | 1.1163 | 0.0010 | 0.280 |
| 80 | 14.65 | 0.2982 | 0.7065 | 1.3817 | 0.0004 | 0.225 |
| 81 | 14.79 | 0.2141 | 0.4950 | 0.9653 | 0.0002 | 0.321 |
| 82 | 15.08 | 0.2849 | 0.6205 | 1.1952 | 0.0000 | 0.256 |
| 83 | 15.57 | 0.1264 | 0.2885 | 0.5609 | 0.0032 | 0.546 |
| 84 | 15.60 | 0.1542 | 0.3431 | 0.6638 | 0.0050 | 0.457 |
| 85 | 15.77 | 0.3123 | 0.6459 | 1.2291 | 0.0024 | 0.245 |
| 86 | 15.85 | 0.2364 | 0.4705 | 0.8893 | 0.0080 | 0.333 |
| 87 | 15.92 | 0.2750 | 0.5597 | 1.0640 | 0.0019 | 0.283 |
| 88 | 16.03 | 0.2237 | 0.4411 | 0.8322 | 0.0038 | 0.358 |
| 89 | 16.36 | 0.1960 | 0.3887 | 0.7333 | 0.0052 | 0.404 |
| 90 | 16.50 | 0.1831 | 0.3465 | 0.6466 | 0.0132 | 0.442 |
| 91 | 16.67 | 0.3159 | 0.5933 | 1.1069 | 0.0053 | 0.266 |
| 92 | 16.86 | 0.2172 | 0.4210 | 0.7897 | 0.0018 | 0.376 |
| 93 | 17.06 | 0.2568 | 0.4873 | 0.9093 | 0.0048 | 0.323 |
| 94 | 17.23 | 0.3434 | 0.6683 | 1.2502 | 0.0009 | 0.238 |
| 95 | 17.43 | 0.2271 | 0.4236 | 0.7875 | 0.0063 | 0.370 |
| 96 | 17.78 | 0.2051 | 0.4032 | 0.7558 | 0.0039 | 0.391 |
| 97 | 18.00 | 0.3316 | 0.6196 | 1.1467 | 0.0025 | 0.256 |
| 98 | 18.13 | 0.3416 | 0.6119 | 1.1213 | 0.0014 | 0.260 |
| 99 | 18.51 | 0.4262 | 0.7442 | 1.3561 | 0.0003 | 0.214 |
| 100 | 18.78 | 0.3349 | 0.5978 | 1.0929 | 0.0001 | 0.266 |
| 101 | 19.27 | 0.3861 | 0.7003 | 1.2821 | 0.0003 | 0.227 |
| 102 | 19.86 | 0.3276 | 0.5632 | 1.0180 | 0.0000 | 0.283 |

Over the whole mesh at 300 K, with the branches numbered by frequency and the means weighted by heat capacity:

| Branch | Mean THz | Heat capacity (kJ/(m³ K)) | Mean speed (km/s) | Mean width (THz) | Particle conductivity (mW/(m K)) |
| --- | --- | --- | --- | --- | --- |
| 1 | 1.31 | 31.8 | 2.095 | 0.0461 | 251.9 |
| 2 | 1.64 | 31.7 | 2.038 | 0.0525 | 238.5 |
| 3 | 1.84 | 31.7 | 1.976 | 0.0593 | 196.6 |
| 4 | 2.05 | 31.9 | 1.457 | 0.0707 | 81.2 |
| 5 | 2.25 | 31.8 | 0.985 | 0.0827 | 25.1 |
| 6 | 2.40 | 31.8 | 1.027 | 0.0855 | 25.6 |
| 7 | 2.53 | 31.7 | 1.025 | 0.0851 | 24.9 |
| 8 | 2.67 | 31.7 | 0.990 | 0.0884 | 22.0 |
| 9 | 2.83 | 31.6 | 0.945 | 0.0975 | 20.1 |
| 10 | 2.97 | 31.6 | 0.786 | 0.0984 | 12.8 |
| 11 | 3.11 | 31.5 | 0.730 | 0.1073 | 10.2 |
| 12 | 3.24 | 31.5 | 0.630 | 0.1155 | 7.1 |
| 13 | 3.35 | 31.4 | 0.548 | 0.1149 | 5.2 |
| 14 | 3.47 | 31.4 | 0.542 | 0.1218 | 4.9 |
| 15 | 3.58 | 31.3 | 0.507 | 0.1262 | 3.9 |
| 16 | 3.69 | 31.2 | 0.491 | 0.1319 | 4.3 |
| 17 | 3.81 | 31.2 | 0.514 | 0.1387 | 3.7 |
| 18 | 3.92 | 31.1 | 0.477 | 0.1445 | 3.2 |
| 19 | 4.03 | 31.1 | 0.507 | 0.1491 | 3.7 |
| 20 | 4.16 | 31.0 | 0.449 | 0.1519 | 2.8 |
| 21 | 4.27 | 30.9 | 0.463 | 0.1592 | 2.7 |
| 22 | 4.38 | 30.9 | 0.538 | 0.1606 | 3.8 |
| 23 | 4.52 | 30.8 | 0.500 | 0.1637 | 3.0 |
| 24 | 4.63 | 30.7 | 0.540 | 0.1633 | 3.7 |
| 25 | 4.77 | 30.6 | 0.511 | 0.1661 | 3.1 |
| 26 | 4.89 | 30.6 | 0.432 | 0.1670 | 2.2 |
| 27 | 5.00 | 30.5 | 0.464 | 0.1722 | 2.4 |
| 28 | 5.10 | 30.4 | 0.391 | 0.1709 | 1.8 |
| 29 | 5.22 | 30.4 | 0.411 | 0.1813 | 1.8 |
| 30 | 5.34 | 30.3 | 0.424 | 0.1889 | 1.9 |
| 31 | 5.44 | 30.2 | 0.383 | 0.2021 | 1.4 |
| 32 | 5.55 | 30.1 | 0.437 | 0.2151 | 1.7 |
| 33 | 5.66 | 30.1 | 0.426 | 0.2134 | 1.6 |
| 34 | 5.80 | 30.0 | 0.430 | 0.2210 | 1.6 |
| 35 | 5.91 | 29.9 | 0.486 | 0.2203 | 2.0 |
| 36 | 6.03 | 29.8 | 0.407 | 0.2273 | 1.4 |
| 37 | 6.14 | 29.7 | 0.434 | 0.2268 | 1.6 |
| 38 | 6.24 | 29.6 | 0.400 | 0.2275 | 1.3 |
| 39 | 6.34 | 29.5 | 0.391 | 0.2328 | 1.3 |
| 40 | 6.46 | 29.4 | 0.426 | 0.2478 | 1.3 |
| 41 | 6.58 | 29.4 | 0.502 | 0.2639 | 1.7 |
| 42 | 6.69 | 29.3 | 0.474 | 0.2732 | 1.5 |
| 43 | 6.81 | 29.2 | 0.413 | 0.2781 | 1.2 |
| 44 | 6.94 | 29.1 | 0.526 | 0.2935 | 1.8 |
| 45 | 7.07 | 28.9 | 0.510 | 0.2915 | 1.6 |
| 46 | 7.19 | 28.8 | 0.516 | 0.2935 | 1.7 |
| 47 | 7.33 | 28.7 | 0.529 | 0.3053 | 1.7 |
| 48 | 7.45 | 28.6 | 0.646 | 0.3265 | 2.2 |
| 49 | 7.61 | 28.5 | 0.532 | 0.3344 | 1.5 |
| 50 | 7.76 | 28.3 | 0.538 | 0.3247 | 1.7 |
| 51 | 7.92 | 28.2 | 0.518 | 0.3300 | 1.4 |
| 52 | 8.04 | 28.1 | 0.505 | 0.3279 | 1.4 |
| 53 | 8.18 | 27.9 | 0.484 | 0.3338 | 1.3 |
| 54 | 8.29 | 27.8 | 0.467 | 0.3491 | 1.1 |
| 55 | 8.44 | 27.7 | 0.493 | 0.3618 | 1.3 |
| 56 | 8.58 | 27.6 | 0.619 | 0.3779 | 1.9 |
| 57 | 8.75 | 27.4 | 0.566 | 0.3903 | 1.5 |
| 58 | 8.89 | 27.3 | 0.490 | 0.4004 | 1.1 |
| 59 | 9.02 | 27.1 | 0.408 | 0.4089 | 0.7 |
| 60 | 9.14 | 27.0 | 0.548 | 0.3837 | 1.4 |
| 61 | 9.27 | 26.9 | 0.518 | 0.4013 | 1.1 |
| 62 | 9.41 | 26.7 | 0.629 | 0.4318 | 1.6 |
| 63 | 9.53 | 26.6 | 0.484 | 0.4349 | 0.9 |
| 64 | 9.71 | 26.4 | 0.601 | 0.4031 | 1.5 |
| 65 | 9.84 | 26.3 | 0.633 | 0.3979 | 1.7 |
| 66 | 9.99 | 26.1 | 0.656 | 0.4327 | 1.7 |
| 67 | 10.17 | 25.9 | 0.616 | 0.4088 | 1.5 |
| 68 | 10.36 | 25.7 | 0.749 | 0.4420 | 2.0 |
| 69 | 10.52 | 25.5 | 0.695 | 0.4324 | 1.8 |
| 70 | 10.69 | 25.3 | 0.635 | 0.4275 | 1.9 |
| 71 | 10.90 | 25.1 | 0.749 | 0.3647 | 2.5 |
| 72 | 11.25 | 24.7 | 0.869 | 0.3463 | 3.5 |
| 73 | 11.51 | 24.4 | 0.628 | 0.3553 | 1.8 |
| 74 | 11.77 | 24.1 | 0.347 | 0.3584 | 0.5 |
| 75 | 12.37 | 23.4 | 0.317 | 0.3800 | 0.4 |
| 76 | 12.93 | 22.8 | 0.391 | 1.6245 | 0.1 |
| 77 | 13.11 | 22.6 | 0.388 | 0.5695 | 0.4 |
| 78 | 13.80 | 21.8 | 0.458 | 0.4738 | 0.6 |
| 79 | 14.03 | 21.5 | 0.228 | 0.5567 | 0.1 |
| 80 | 14.31 | 21.2 | 0.678 | 0.5234 | 1.1 |
| 81 | 14.56 | 20.9 | 0.692 | 0.5033 | 1.5 |
| 82 | 15.14 | 20.2 | 0.249 | 0.6448 | 0.1 |
| 83 | 15.37 | 19.9 | 0.608 | 0.4882 | 0.9 |
| 84 | 15.52 | 19.7 | 0.542 | 0.5027 | 0.7 |
| 85 | 15.68 | 19.5 | 0.537 | 0.5208 | 0.7 |
| 86 | 15.84 | 19.3 | 0.525 | 0.5408 | 0.7 |
| 87 | 16.00 | 19.1 | 0.574 | 0.4743 | 1.0 |
| 88 | 16.16 | 19.0 | 0.464 | 0.4830 | 0.6 |
| 89 | 16.29 | 18.8 | 0.432 | 0.4701 | 0.5 |
| 90 | 16.41 | 18.7 | 0.438 | 0.4577 | 0.6 |
| 91 | 16.59 | 18.4 | 0.373 | 0.4883 | 0.3 |
| 92 | 16.81 | 18.2 | 0.550 | 0.5016 | 0.7 |
| 93 | 17.06 | 17.9 | 0.508 | 0.5412 | 0.6 |
| 94 | 17.32 | 17.6 | 0.546 | 0.5268 | 0.6 |
| 95 | 17.54 | 17.3 | 0.506 | 0.5634 | 0.5 |
| 96 | 17.92 | 16.9 | 0.537 | 0.5797 | 0.5 |
| 97 | 18.28 | 16.5 | 0.751 | 0.4515 | 1.2 |
| 98 | 18.48 | 16.3 | 0.451 | 0.6387 | 0.3 |
| 99 | 18.88 | 15.8 | 0.654 | 0.6707 | 0.7 |
| 100 | 19.23 | 15.4 | 0.814 | 0.6033 | 1.2 |
| 101 | 19.57 | 15.1 | 0.924 | 0.5029 | 1.7 |
| 102 | 20.29 | 14.3 | 0.995 | 0.5545 | 1.5 |

The heat capacity comes to 2.69 MJ/(m³ K), and the last column to 1.06 W/(m K). The mean mode moves at 0.62 km/s and has a width of 0.30 THz, against a mean spacing between branches of 20.79/102 = 0.20 THz. Weighted by the particle conductivity, the median speed is 2.19 km/s, the median lifetime 3.2 ps and the median mean free path 8.9 nm.

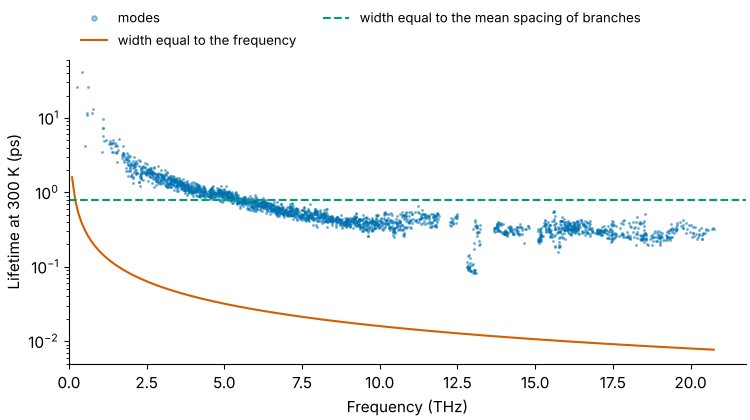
The lifetimes at 300 K of 2,500 modes of S45, picked at random from the mesh's distinct wave vectors. Modes below the dashed line overlap their neighbours, as do some above it where branches crowd. Below the solid line a mode would hardly oscillate, and none of those drawn lies there.

#### The conductivity

Conductivities are in W/(m K). x, y and z are the Cartesian axes in which the conventional cell's unit vectors are a = (−1.000, 0.000, 0.000), b = (−0.091, −0.001, −0.996), c = (−0.118, −0.993, 0.000).

| T (K) | xx | yy | zz | yz | xz | xy | Mean as particles | Mean between branches | Mean in total | Width ÷ frequency, capped at 100%, mean by heat capacity |
| --- | --- | --- | --- | --- | --- | --- | --- | --- | --- | --- |
| 50 | 11.661 | 10.952 | 13.663 | 0.300 | 1.575 | 0.803 | 12.058 | 0.034 | 12.092 | 0.3% |
| 100 | 4.106 | 3.789 | 4.698 | 0.111 | 0.510 | 0.265 | 3.979 | 0.218 | 4.198 | 1.0% |
| 150 | 2.705 | 2.482 | 3.009 | 0.074 | 0.312 | 0.165 | 2.329 | 0.403 | 2.732 | 1.7% |
| 200 | 2.197 | 2.005 | 2.379 | 0.058 | 0.236 | 0.126 | 1.657 | 0.537 | 2.193 | 2.4% |
| 300 | 1.788 | 1.621 | 1.859 | 0.043 | 0.167 | 0.090 | 1.063 | 0.693 | 1.756 | 3.8% |
| 400 | 1.606 | 1.451 | 1.626 | 0.036 | 0.132 | 0.072 | 0.787 | 0.774 | 1.561 | 5.1% |
| 500 | 1.497 | 1.352 | 1.488 | 0.032 | 0.110 | 0.060 | 0.626 | 0.819 | 1.445 | 6.3% |
| 600 | 1.422 | 1.284 | 1.396 | 0.029 | 0.095 | 0.051 | 0.520 | 0.847 | 1.367 | 7.6% |
| 750 | 1.343 | 1.215 | 1.301 | 0.026 | 0.079 | 0.042 | 0.415 | 0.871 | 1.286 | 9.5% |
| 900 | 1.287 | 1.167 | 1.235 | 0.024 | 0.067 | 0.035 | 0.346 | 0.884 | 1.229 | 11.4% |

At 300 K the principal values are 1.58, 1.68 and 2.01, and the terms between branches give 39% of the mean. From 300 to 600 K the mean goes as T to the power −0.36, where particles with a classical heat capacity would give −1. The value at 50 K hangs on few modes, and is the least sure.

With the heat capacity C, the mean conductivity gives the diffusivity κ/C, which sets how fast a change of temperature spreads, and the effusivity √(κC), which sets how much heat a surface takes up.

| T (K) | κ (W/(m K)) | C (MJ/(m³ K)) | Diffusivity (mm²/s) | Effusivity (W √s/(m² K)) |
| --- | --- | --- | --- | --- |
| 100 | 4.20 | 1.25 | 3.35 | 2290 |
| 300 | 1.76 | 2.69 | 0.653 | 2170 |
| 600 | 1.37 | 3.10 | 0.441 | 2060 |

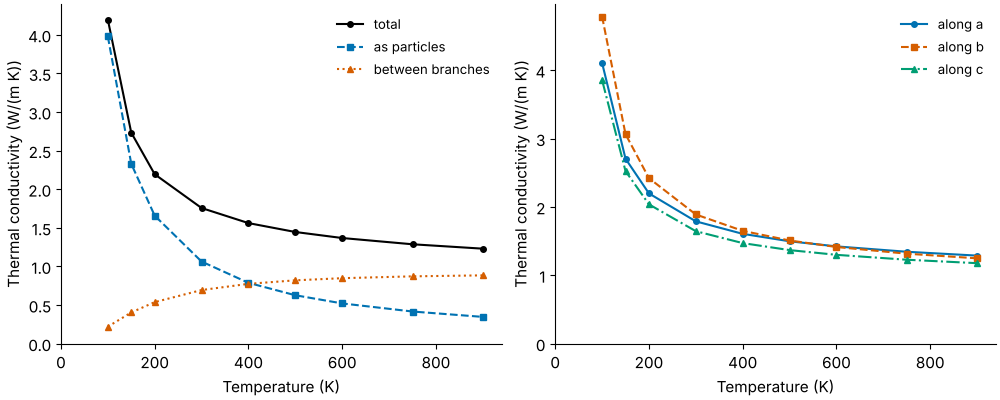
The lattice's thermal conductivity of S45, from the first run (on a mesh, with Lorentzian lines), as the mean over directions with its two parts (left), and in total along the conventional cell's axes (right).

#### Which phonons carry it

| Frequency (THz) | Particle conductivity at 300 K (mW/(m K)) |
| --- | --- |
| 0.00 to 1.04 | 165.2 |
| 1.04 to 2.07 | 575.8 |
| 2.07 to 3.11 | 162.2 |
| 3.11 to 4.15 | 43.1 |
| 4.15 to 5.19 | 24.5 |
| 5.19 to 6.22 | 15.1 |
| 6.22 to 7.26 | 12.6 |
| 7.26 to 8.30 | 11.9 |
| 8.30 to 9.34 | 9.5 |
| 9.34 to 10.37 | 9.7 |
| 10.37 to 11.41 | 11.1 |
| 11.41 to 12.45 | 2.1 |
| 12.45 to 13.49 | 0.6 |
| 13.49 to 14.52 | 2.4 |
| 14.52 to 15.56 | 2.6 |
| 15.56 to 16.60 | 4.4 |
| 16.60 to 17.64 | 2.6 |
| 17.64 to 18.67 | 2.1 |
| 18.67 to 19.71 | 3.0 |
| 19.71 to 20.75 | 2.0 |

| Mean free path up to (nm) | Share of the particle conductivity |
| --- | --- |
| 0.12 | 0.2% |
| 0.24 | 1.9% |
| 0.48 | 7.9% |
| 0.96 | 13.1% |
| 1.9 | 18.9% |
| 3.9 | 29.6% |
| 7.7 | 44.4% |
| 15 | 76.9% |
| 31 | 90.2% |
| 62 | 98.4% |

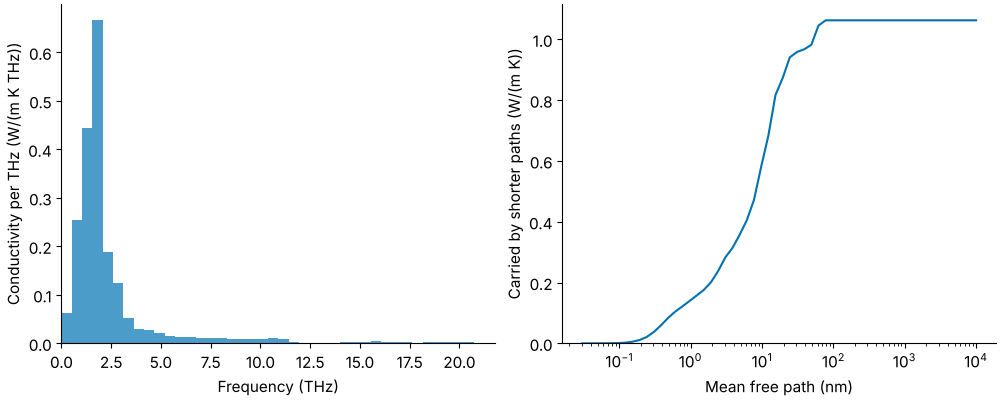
Which phonons of S45 carry the particle part of the conductivity at 300 K, by frequency (left) and accumulated over mean free path (right). Half of it comes from under 1.7 THz, and half from paths shorter than 8.9 nm.

Walls a distance L apart add a rate of about v/L to each mode. This is the mean conductivity with them, taking the terms between branches as unchanged, beside that of an isotopically pure crystal.

| T (K) | Large crystal | L = 10 nm | L = 30 nm | L = 100 nm | L = 1,000 nm | No isotopes |
| --- | --- | --- | --- | --- | --- | --- |
| 100 | 4.20 | 1.28 | 2.06 | 2.99 | 3.99 | 4.22 |
| 300 | 1.76 | 1.30 | 1.50 | 1.65 | 1.74 | 1.76 |
| 600 | 1.37 | 1.22 | 1.29 | 1.34 | 1.36 | 1.37 |

#### Convergence

At 300 K, as means over directions in W/(m K):

| Run | Wave vectors | Range of the constants (Å) | As particles | Between branches | Total |
| --- | --- | --- | --- | --- | --- |
| Main | 125 | 5.37 | 1.063 | 0.693 | 1.756 |
| Coarser mesh | 64 | 5.37 | 0.818 | 0.708 | 1.525 |
| Coarser mesh and shorter range | 64 | 4.40 | 0.770 | 0.712 | 1.482 |

The bar below also uses the test against r²SCAN+rVV10 that was made for the thermal expansion, in which the potential's harmonic forces were 0.98 times DFT's, and its anharmonic ones 0.98 times.

The runs' differences give an error bar on the mean at 300 K. Where the finer mesh gives more, what a mesh misses is taken to go as its spacing. The particle part goes as the harmonic constants to the power 3.5, over the square of the cubic ones, and the coherence roughly as the root of the harmonic ones. Scaling each set to match DFT's forces gives the last two rows.

| Source | Arithmetic | Change (W/(m K)) |
| --- | --- | --- |
| Mesh, carried on to an endless one | (1.756 − 1.525)/(∛(125/64) − 1) | 0.924 |
| Range of the constants | 1.482 − 1.525 | −0.043 |
| The potential against DFT, in the particle part | 1.063 × (0.98²/0.98^3.5 − 1) | 0.033 |
| The potential against DFT, in the coherence | 0.693 × (1/√0.98 − 1) | 0.007 |

The root of the sum of their squares is 0.926 W/(m K).

A finite mesh misses the longest sound waves, and relaxation times treat collisions that keep the crystal momentum as if they resisted the flow. Both tend to make the value too low, and leaving out four-phonon scattering and defects makes it too high.

### The polymorph's values

At 300 K the mean is 1.8 ± 0.9 W/(m K). That bar is the mean's alone, and covers the mesh and the range of the third-order constants, and the potential's difference from DFT. It doesn't cover the harmonic supercell's size, four-phonon scattering, the shift of frequencies with temperature or defects, which may matter more.

At 300 K S45 conducts 1.79, 1.89 and 1.64 W/(m K) along its conventional axes a, b and c. Half of its particle part comes from mean free paths under 8.9 nm, and grains of 30 nm would bring the mean down to 1.50 W/(m K).

In S45 a coarser mesh changes the value at 300 K by −13%, so it isn't converged to better than that. The potential has no spins, so magnetic order, its heat capacity and its coupling to the lattice are left out. For Co in S45 47% of the rms force isn't harmonic at 600 K, so that element's motion is rough from there. No separate long-range electric term is added to the phonons, so the splitting of longitudinal from transverse optical modes is missing at Γ and rough near it. The values are for a perfect crystal, and assume that the phase survives at each temperature.



## Inelastic neutron scattering of polymorph S45

The phonons here are calculated in the learned interatomic potential that was used for the structure search.

A neutron that creates a phonon loses that phonon's energy, so the scattering at each momentum transfer Q maps the spectrum. For one mode of angular frequency ω and eigenvector e, the strength is |Σ b·exp(−Q·U·Q/2)·(Q·e)/√m|²·(n + 1)·ħ/(2ω). Σ runs over the primitive cell's N atoms, b is the natural element's coherent scattering length in pymatgen's table, U the atom's mean square displacement, m its mass and n the mode's occupation. The dynamical matrix is taken at Q with the atoms' positions in its phases, so e already holds the phase factor through which the atoms interfere. S(Q, E) is the sum of the strengths in an energy bin, averaged over the directions of Q, and divided by N and by the bin's width. Modes under 0.1 THz are left out.

### Polymorph S45

The phonons are the learned potential's, from a supercell of 476 atoms. In each of 40 shells of Q, 0.25 1/Å thick, 100 vectors were drawn at random. The table gives S(Q, E) in thousandths of fm² per meV and atom, averaged over ranges of Q in 1/Å. Empty rows are skipped. Below the optical modes the scattering comes from few of the vectors, and is the least sure. Warming fills the low modes, but its thermal factor also weakens every one-phonon line, so the warm spectrum can lie under the cold one at high energies.

| Energy (meV) | 20 K, Q 0 to 2 | 20 K, Q 2 to 4 | 20 K, Q 4 to 6 | 20 K, Q 6 to 8 | 20 K, Q 8 to 10 | 300 K, Q 2 to 10 |
| --- | --- | --- | --- | --- | --- | --- |
| 0.0 to 2.2 | 0.2 | 3.3 | 24.5 | 10.5 | 55.5 | 154.9 |
| 2.2 to 4.5 | 0.8 | 16.3 | 24.7 | 53.6 | 74.4 | 188.6 |
| 4.5 to 6.7 | 1.2 | 15.9 | 32.8 | 77.7 | 94.2 | 167.9 |
| 6.7 to 8.9 | 1.8 | 29.3 | 70.6 | 143.6 | 178.5 | 235.7 |
| 8.9 to 11.2 | 2.1 | 38.0 | 86.1 | 157.0 | 213.6 | 226.8 |
| 11.2 to 13.4 | 1.9 | 35.4 | 84.6 | 155.9 | 209.8 | 186.1 |
| 13.4 to 15.6 | 2.1 | 39.7 | 93.0 | 165.9 | 231.2 | 176.2 |
| 15.6 to 17.9 | 2.3 | 33.4 | 77.2 | 138.6 | 199.4 | 134.0 |
| 17.9 to 20.1 | 2.3 | 25.3 | 60.5 | 114.4 | 156.1 | 98.5 |
| 20.1 to 22.4 | 2.5 | 24.6 | 59.0 | 103.0 | 152.6 | 87.9 |
| 22.4 to 24.6 | 2.5 | 21.3 | 51.8 | 94.5 | 134.0 | 73.2 |
| 24.6 to 26.8 | 2.5 | 20.3 | 48.9 | 88.5 | 127.7 | 65.9 |
| 26.8 to 29.1 | 2.6 | 17.4 | 43.4 | 74.9 | 109.9 | 54.2 |
| 29.1 to 31.3 | 2.5 | 14.9 | 38.5 | 67.5 | 96.6 | 46.0 |
| 31.3 to 33.5 | 2.2 | 13.9 | 32.0 | 61.5 | 82.6 | 39.5 |
| 33.5 to 35.8 | 2.2 | 12.9 | 33.0 | 56.5 | 82.9 | 37.4 |
| 35.8 to 38.0 | 2.0 | 11.8 | 30.3 | 51.8 | 79.5 | 34.2 |
| 38.0 to 40.2 | 1.8 | 10.4 | 25.7 | 46.5 | 66.4 | 29.2 |
| 40.2 to 42.5 | 1.4 | 8.5 | 21.6 | 40.3 | 58.5 | 24.9 |
| 42.5 to 44.7 | 1.2 | 6.5 | 16.6 | 30.2 | 43.4 | 18.4 |
| 44.7 to 46.9 | 0.7 | 3.6 | 9.6 | 17.7 | 27.0 | 10.8 |
| 46.9 to 49.2 | 1.0 | 5.5 | 13.5 | 24.0 | 36.3 | 14.8 |
| 49.2 to 51.4 | 0.5 | 1.8 | 5.8 | 9.5 | 12.4 | 5.3 |
| 51.4 to 53.7 | 0.4 | 2.1 | 6.2 | 10.7 | 14.3 | 6.1 |
| 53.7 to 55.9 | 0.5 | 3.0 | 8.5 | 14.7 | 22.1 | 8.8 |
| 55.9 to 58.1 | 0.7 | 3.8 | 10.4 | 17.8 | 26.4 | 10.7 |
| 58.1 to 60.4 | 0.6 | 3.8 | 10.1 | 17.5 | 26.2 | 10.7 |
| 60.4 to 62.6 | 0.3 | 1.8 | 4.8 | 7.8 | 12.4 | 4.9 |
| 62.6 to 64.8 | 0.8 | 5.3 | 16.1 | 25.8 | 39.4 | 15.8 |
| 64.8 to 67.1 | 0.9 | 6.4 | 17.3 | 29.6 | 45.2 | 17.8 |
| 67.1 to 69.3 | 0.9 | 6.2 | 16.7 | 27.1 | 44.3 | 16.8 |
| 69.3 to 71.5 | 0.7 | 3.6 | 9.9 | 16.5 | 26.4 | 9.9 |
| 71.5 to 73.8 | 0.8 | 3.1 | 8.4 | 14.6 | 21.9 | 8.4 |
| 73.8 to 76.0 | 0.8 | 2.5 | 7.6 | 12.2 | 18.7 | 7.2 |
| 76.0 to 78.2 | 0.9 | 2.6 | 7.8 | 13.9 | 19.5 | 7.7 |
| 78.2 to 80.5 | 0.8 | 2.3 | 6.9 | 12.4 | 18.5 | 6.9 |
| 80.5 to 82.7 | 0.4 | 1.2 | 3.3 | 5.2 | 8.8 | 3.2 |
| 82.7 to 85.0 | 0.3 | 0.9 | 3.1 | 5.0 | 7.4 | 2.8 |
| 85.0 to 87.2 | 0.1 | 0.2 | 0.5 | 1.0 | 1.5 | 0.5 |

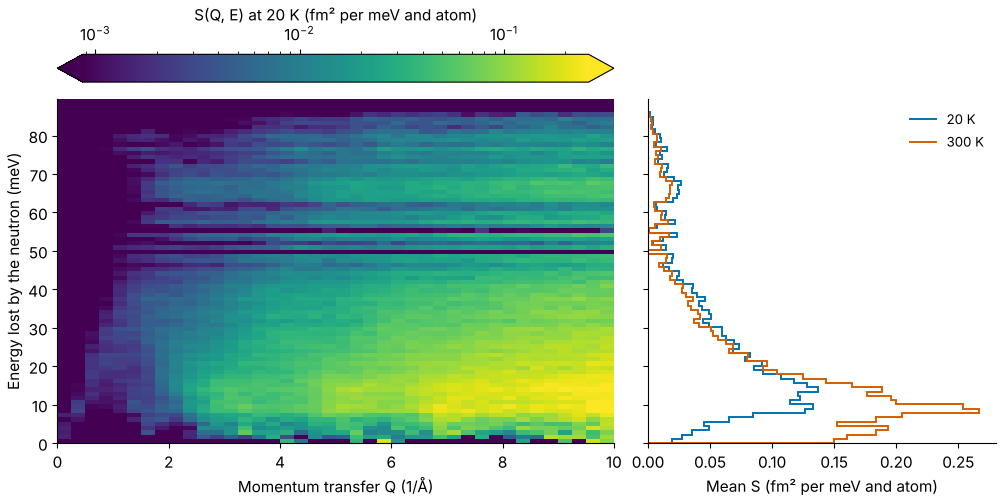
The coherent one-phonon scattering by a powder of S45 at 20 K (left, on a logarithmic scale), and its mean over Q from 2 to 10 1/Å at two temperatures (right). The speckle comes from sampling 100 vectors in each shell of Q.

These are the peaks of the mean spectrum at 20 K. A peak is a bin, 1.12 meV wide, that stands over three combined standard errors above the dip between it and any higher one. The search starts after the first bin that lies wholly above 0.1 THz, and at most the ten highest are listed.

| Energy (meV) | THz | S (fm² per meV and atom) | Standard error of S over ten batches of directions |
| --- | --- | --- | --- |
| 9.5 | 2.30 | 0.1329 | ±0.0032 |
| 14.0 | 3.38 | 0.1371 | ±0.0023 |
| 20.7 | 5.00 | 0.0916 | ±0.0010 |
| 25.1 | 6.08 | 0.0735 | ±0.0010 |
| 33.0 | 7.97 | 0.0510 | ±0.0005 |
| 37.4 | 9.05 | 0.0458 | ±0.0010 |
| 48.6 | 11.76 | 0.0202 | ±0.0004 |
| 54.2 | 13.11 | 0.0236 | ±0.0004 |
| 57.6 | 13.92 | 0.0219 | ±0.0005 |
| 67.6 | 16.35 | 0.0266 | ±0.0007 |

### Limits

As a test, six supercells were drawn from the harmonic phonons' own distribution of displacements, with zero-point motion. This is the rms force that the harmonic constants miss in them, as a share of the whole, at the first of 100, 300 and 600 K where it passes 40%. A large share need not shift an element's mean frequency much.

| T (K) | All atoms of S45 | F | Co | Mo |
| --- | --- | --- | --- | --- |
| 600 | 36% | 37% | 47% | 32% |

The bars cover the sampling alone. Incoherent scattering, absorption, scattering by several phonons and the modes' widths are left out, as is which Q and E an instrument can reach. For Co in S45 47% of the rms force isn't harmonic at 600 K, so that element's motion is rough from there. No separate long-range electric term is added to the phonons, so the splitting of longitudinal from transverse optical modes is missing at Γ and rough near it. The potential has no spins, and magnetic scattering is left out.

## Powder patterns and thermal motion of polymorph S45

DFT here is VASP in r²SCAN+rVV10.

The phonons here are calculated in the learned interatomic potential that was used for the structure search.

A powder pattern is how a laboratory would recognise the phase. The lines' places follow from the cell by Bragg's law, λ = 2d sin θ, and their strengths from the structure factor F = Σ f·exp(−2π² g·U·g)·exp(2πi g·r), summed over the atoms. Here g is the reciprocal vector of length 1/d, r an atom's place, U its tensor of mean square displacements, and f its scattering strength. For X-rays f starts at the atomic number and falls with sin θ/λ, and for neutrons it's a fixed length, which doesn't grow with the atomic number. Both come from standard tables for neutral, natural atoms. The wavelength is set to λ = 1.5406 Å (copper Kα₁) throughout.

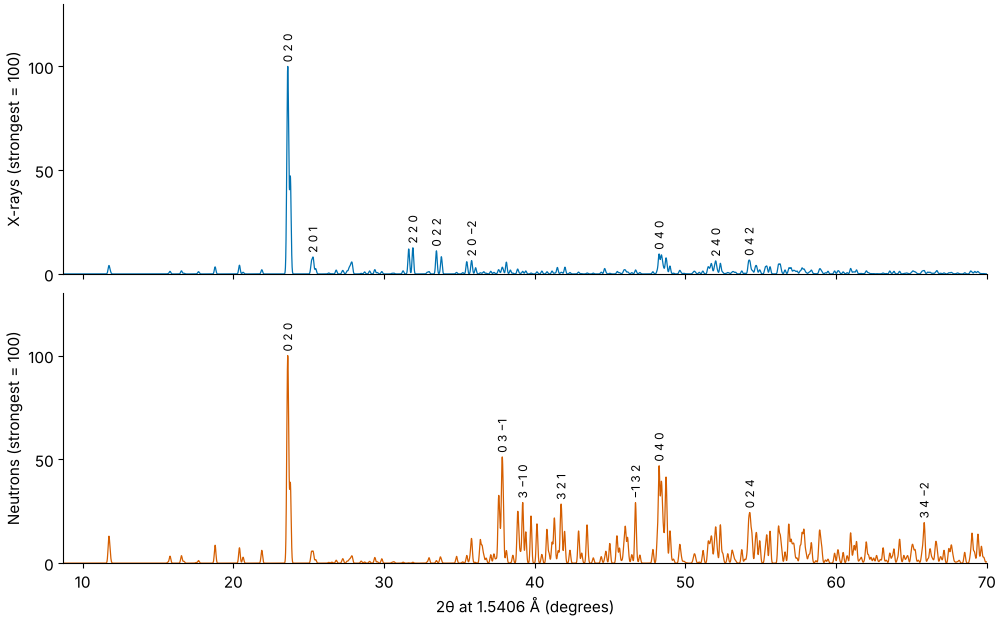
The calculated powder pattern of S45, for X-rays (top) and neutrons (bottom). Lines are given a full width of 0.12°, and some strong peaks are labelled, in the conventional cell of S45, by the reflection that adds the most at their top.

### Polymorph S45

DFT's static cell, in P1, has a = 7.524, b = 7.526 and c = 7.526 Å, with α = 88.9°, β = 82.9° and γ = 83.5°. The thermal strain comes from the learned potential's phonons in twelve strained cells. To first order it is the elastic compliance times Σ E·γ/V, where E is a mode's energy with its zero-point part, γ its Grüneisen tensor and V the volume. At 300 K that gives 0.63%, 0.73% and 0.65% along a, b and c. The cell then has a = 7.571, b = 7.580 and c = 7.575 Å, with α = 88.7°, β = 83.0° and γ = 84.0°, which is 2.1% larger in volume. The fractional coordinates are left as DFT's.

#### Thermal motion

An atom of mass m has U = Σ E·e·e*/(m·ω²), averaged over the mesh's wave vectors and summed over the branches, where E is a mode's energy with its zero-point part and e the atom's part of its eigenvector. These come from the learned potential's harmonic phonons, on a mesh of 8×8×8. A finite mesh misses a little of the longest waves' motion. At 300 K the distinct sites have the following, in Å², with B = 8π²U for the mean.

| Element and Wyckoff letter | x | y | z | Least U | Middle | Greatest | Mean U | B |
| --- | --- | --- | --- | --- | --- | --- | --- | --- |
| F a | 0.0256 | 0.9623 | 0.2853 | 0.0091 | 0.0138 | 0.0349 | 0.0193 | 1.52 |
| F a | 0.7377 | 0.4620 | 0.2641 | 0.0071 | 0.0138 | 0.0212 | 0.0140 | 1.11 |
| F a | 0.3738 | 0.3133 | 0.4968 | 0.0074 | 0.0143 | 0.0227 | 0.0148 | 1.17 |
| F a | 0.5535 | 0.7823 | 0.8295 | 0.0061 | 0.0130 | 0.0223 | 0.0138 | 1.09 |
| F a | 0.8985 | 0.9710 | 0.7416 | 0.0081 | 0.0149 | 0.0220 | 0.0150 | 1.19 |
| F a | 0.5614 | 0.2154 | 0.1825 | 0.0069 | 0.0150 | 0.0178 | 0.0132 | 1.05 |
| F a | 0.8389 | 0.6755 | 0.5526 | 0.0065 | 0.0131 | 0.0271 | 0.0156 | 1.23 |
| F a | 0.3971 | 0.4786 | 0.8090 | 0.0069 | 0.0128 | 0.0186 | 0.0128 | 1.01 |
| F a | 0.0045 | 0.6497 | 0.2574 | 0.0060 | 0.0123 | 0.0164 | 0.0116 | 0.91 |
| F a | 0.3249 | 0.9989 | 0.3361 | 0.0071 | 0.0108 | 0.0225 | 0.0135 | 1.06 |
| F a | 0.2473 | 0.8418 | 0.9941 | 0.0059 | 0.0150 | 0.0164 | 0.0124 | 0.98 |
| F a | 0.5769 | 0.1482 | 0.8325 | 0.0071 | 0.0131 | 0.0186 | 0.0129 | 1.02 |
| F a | 0.5193 | 0.6770 | 0.5215 | 0.0066 | 0.0139 | 0.0276 | 0.0160 | 1.27 |
| F a | 0.7574 | 0.2725 | 0.5579 | 0.0068 | 0.0175 | 0.0204 | 0.0149 | 1.18 |
| F a | 0.0556 | 0.2942 | 0.3466 | 0.0074 | 0.0140 | 0.0198 | 0.0137 | 1.08 |
| F a | 0.2957 | 0.9917 | 0.6819 | 0.0070 | 0.0121 | 0.0241 | 0.0144 | 1.14 |
| F a | 0.7641 | 0.4728 | 0.8695 | 0.0080 | 0.0150 | 0.0204 | 0.0145 | 1.15 |
| F a | 0.3057 | 0.5196 | 0.1844 | 0.0078 | 0.0125 | 0.0225 | 0.0143 | 1.13 |
| F a | 0.4986 | 0.7439 | 0.2072 | 0.0058 | 0.0123 | 0.0211 | 0.0131 | 1.03 |
| F a | 0.1981 | 0.7113 | 0.5189 | 0.0059 | 0.0095 | 0.0275 | 0.0143 | 1.13 |
| F a | 0.0712 | 0.2917 | 0.7322 | 0.0073 | 0.0157 | 0.0214 | 0.0148 | 1.17 |
| F a | 0.8933 | 0.1713 | 0.0345 | 0.0070 | 0.0120 | 0.0231 | 0.0140 | 1.11 |
| F a | 0.7930 | 0.8031 | 0.0803 | 0.0065 | 0.0113 | 0.0210 | 0.0129 | 1.02 |
| F a | 0.6952 | 0.9764 | 0.3995 | 0.0076 | 0.0135 | 0.0183 | 0.0131 | 1.04 |
| F a | 0.2532 | 0.2081 | 0.0294 | 0.0075 | 0.0123 | 0.0213 | 0.0137 | 1.08 |
| F a | 0.0905 | 0.6555 | 0.8248 | 0.0061 | 0.0120 | 0.0209 | 0.0130 | 1.03 |
| Co a | 0.3332 | 0.2352 | 0.7615 | 0.0065 | 0.0074 | 0.0089 | 0.0076 | 0.60 |
| Co a | 0.8118 | 0.1956 | 0.2968 | 0.0067 | 0.0072 | 0.0121 | 0.0087 | 0.69 |
| Co a | 0.8251 | 0.7258 | 0.8189 | 0.0060 | 0.0071 | 0.0090 | 0.0074 | 0.58 |
| Mo a | 0.2260 | 0.7779 | 0.2566 | 0.0043 | 0.0050 | 0.0071 | 0.0055 | 0.43 |
| Mo a | 0.8236 | 0.2238 | 0.7959 | 0.0058 | 0.0060 | 0.0070 | 0.0063 | 0.50 |
| Mo a | 0.3094 | 0.2597 | 0.2642 | 0.0057 | 0.0068 | 0.0070 | 0.0065 | 0.51 |
| Mo a | 0.3310 | 0.7336 | 0.7427 | 0.0047 | 0.0049 | 0.0060 | 0.0052 | 0.41 |
| Mo a | 0.7307 | 0.7172 | 0.3288 | 0.0044 | 0.0051 | 0.0063 | 0.0053 | 0.42 |

| T (K) | Mean U of F | Mean U of Co | Mean U of Mo |
| --- | --- | --- | --- |
| 0 | 0.0041 | 0.0018 | 0.0011 |
| 100 | 0.0061 | 0.0032 | 0.0022 |
| 200 | 0.0099 | 0.0054 | 0.0039 |
| 300 | 0.0141 | 0.0079 | 0.0057 |
| 400 | 0.0184 | 0.0104 | 0.0076 |
| 600 | 0.0271 | 0.0154 | 0.0113 |
| 900 | 0.0404 | 0.0231 | 0.0169 |

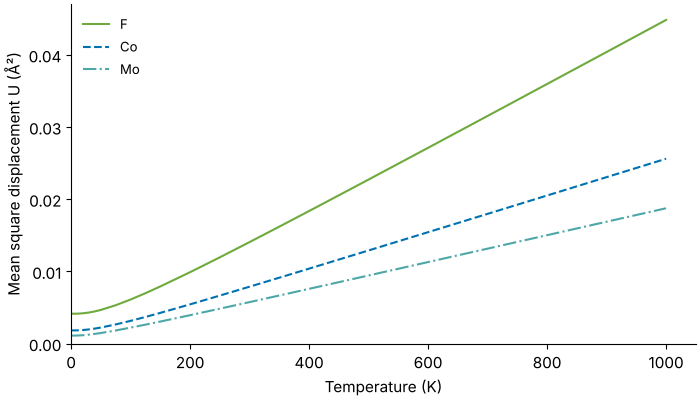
The harmonic mean square displacement along one direction in S45, averaged over directions and over each element's atoms. What remains at 0 K is zero-point motion.

#### The strongest X-ray line, worked through

For 0 2 0, d = 3.7692 Å, so 2θ = 23.58° and sin θ/λ = 0.1327 per Å. Each element's sum is over its atoms in the calculated cell of 34, and holds their phases and thermal factors.

| Element | f (electrons) | Sum, real part | Imaginary part |
| --- | --- | --- | --- |
| F | 7.84 | −3.089 | 0.687 |
| Co | 23.54 | −2.681 | 1.101 |
| Mo | 36.86 | −4.730 | 0.460 |

Adding f times each sum gives |F| = 266.1 electrons. The line's strength is |F|² times the number of equivalent reflections, 2, times the Lorentz and polarisation factor (1 + cos²2θ)/(sin²θ·cos θ) = 45.0. Neutrons have the same form without the factor 1 + cos²2θ.

#### Lines

From 2θ = 3.1° to 70°, 316 distinct reflections reach 1% of the strongest for X-rays or for neutrons. These are the 150 strongest. Reflections that overlap are listed apart.

| h k l | d (Å) | 2θ (°) | Equivalents | X-ray F (electrons) | X-ray strength (strongest = 100) | Neutron F (fm) | Neutron strength (strongest = 100) |
| --- | --- | --- | --- | --- | --- | --- | --- |
| 0 1 0 | 7.5384 | 11.73 | 2 | 23.8 | 3.4 | 9.4 | 10.7 |
| 0 0 1 | 7.5187 | 11.76 | 2 | 22.6 | 3.0 | 8.8 | 9.5 |
| 0 1 1 | 5.3489 | 16.56 | 2 | 28.6 | 2.4 | 9.6 | 5.7 |
| 1 1 1 | 4.7176 | 18.79 | 2 | 49.1 | 5.4 | 16.8 | 13.6 |
| 1 −1 1 | 4.3480 | 20.41 | 2 | 59.5 | 6.8 | 16.9 | 11.7 |
| −1 1 1 | 4.0566 | 21.89 | 2 | 44.3 | 3.2 | 16.5 | 9.8 |
| 0 2 0 | 3.7692 | 23.58 | 2 | 266.1 | 100.0 | 56.7 | 100.0 |
| 0 0 2 | 3.7593 | 23.65 | 2 | 257.9 | 93.4 | 54.2 | 90.8 |
| 2 0 0 | 3.7374 | 23.79 | 2 | 229.9 | 73.3 | 44.0 | 59.3 |
| 1 0 2 | 3.5330 | 25.19 | 2 | 84.8 | 8.8 | 17.0 | 7.9 |
| 2 0 1 | 3.5193 | 25.29 | 2 | 83.5 | 8.5 | 14.5 | 5.7 |
| 1 0 −2 | 3.2075 | 27.79 | 2 | 75.0 | 5.6 | 11.4 | 3.0 |
| 2 0 −1 | 3.1973 | 27.88 | 2 | 88.1 | 7.7 | 14.7 | 4.8 |
| 2 0 2 | 2.8254 | 31.64 | 2 | 159.6 | 19.3 | 3.8 | 0.3 |
| 2 2 0 | 2.8018 | 31.92 | 2 | 165.1 | 20.2 | 6.3 | 0.7 |
| 0 2 2 | 2.6744 | 33.48 | 2 | 163.3 | 17.9 | 11.0 | 1.9 |
| 0 2 −2 | 2.6492 | 33.81 | 2 | 141.7 | 13.2 | 9.7 | 1.5 |
| 2 −2 0 | 2.5272 | 35.49 | 2 | 126.7 | 9.5 | 20.2 | 5.9 |
| 1 −2 2 | 2.5068 | 35.79 | 2 | 82.1 | 3.9 | 21.5 | 6.5 |
| 2 0 −2 | 2.5044 | 35.83 | 2 | 109.4 | 6.9 | 24.8 | 8.6 |
| 1 0 3 | 2.4671 | 36.39 | 2 | 39.1 | 0.9 | 35.3 | 17.1 |
| 1 3 0 | 2.4594 | 36.51 | 2 | 24.3 | 0.3 | 29.3 | 11.7 |
| 2 1 −2 | 2.4225 | 37.08 | 2 | 62.2 | 2.1 | 22.0 | 6.4 |
| 3 1 1 | 2.4093 | 37.29 | 2 | 48.2 | 1.2 | 23.1 | 7.0 |
| 0 3 1 | 2.3900 | 37.60 | 2 | 78.0 | 3.2 | 59.0 | 44.9 |
| 0 1 3 | 2.3850 | 37.69 | 2 | 34.0 | 0.6 | 40.1 | 20.7 |
| 0 3 −1 | 2.3765 | 37.83 | 2 | 74.3 | 2.8 | 66.8 | 57.0 |
| 1 1 3 | 2.3753 | 37.85 | 2 | 53.7 | 1.5 | 27.5 | 9.6 |
| 0 1 −3 | 2.3715 | 37.91 | 2 | 58.1 | 1.7 | 51.0 | 33.1 |
| 2 2 2 | 2.3588 | 38.12 | 2 | 134.6 | 9.1 | 27.6 | 9.6 |
| −2 1 2 | 2.3334 | 38.55 | 2 | 36.5 | 0.7 | 22.0 | 6.0 |
| 1 −1 3 | 2.3153 | 38.86 | 2 | 86.0 | 3.6 | 51.9 | 32.8 |
| 1 −3 0 | 2.3112 | 38.94 | 2 | 34.5 | 0.6 | 35.7 | 15.5 |
| 1 3 −1 | 2.3045 | 39.05 | 2 | 28.9 | 0.4 | 24.2 | 7.1 |
| 3 −1 0 | 2.2965 | 39.20 | 2 | 61.1 | 1.8 | 54.6 | 35.7 |
| 1 0 −3 | 2.2946 | 39.23 | 2 | 24.8 | 0.3 | 31.8 | 12.1 |
| 3 0 −1 | 2.2847 | 39.41 | 2 | 70.2 | 2.3 | 44.8 | 23.8 |
| 3 −1 1 | 2.2655 | 39.75 | 2 | 39.2 | 0.7 | 55.4 | 35.9 |
| 3 1 −1 | 2.2441 | 40.15 | 2 | 60.1 | 1.6 | 51.1 | 29.9 |
| 1 −3 1 | 2.2270 | 40.47 | 2 | 71.0 | 2.2 | 24.2 | 6.6 |
| 1 1 −3 | 2.2093 | 40.81 | 2 | 52.2 | 1.2 | 46.8 | 24.5 |
| 3 0 2 | 2.2021 | 40.95 | 2 | 7.3 | 0.0 | 25.8 | 7.3 |
| −1 3 1 | 2.1917 | 41.15 | 2 | 71.1 | 2.2 | 34.6 | 13.1 |
| 3 2 0 | 2.1843 | 41.30 | 2 | 28.9 | 0.4 | 52.8 | 30.5 |
| −1 1 3 | 2.1813 | 41.36 | 2 | 32.4 | 0.4 | 25.2 | 6.9 |
| 3 1 2 | 2.1708 | 41.57 | 2 | 22.1 | 0.2 | 28.1 | 8.5 |
| 3 2 1 | 2.1627 | 41.73 | 2 | 42.5 | 0.7 | 56.3 | 33.9 |
| 2 1 3 | 2.1593 | 41.80 | 2 | 46.0 | 0.9 | 45.0 | 21.7 |
| 2 3 1 | 2.1505 | 41.98 | 2 | 49.8 | 1.0 | 44.6 | 21.1 |
| −3 1 1 | 2.1330 | 42.34 | 2 | 52.3 | 1.1 | 30.7 | 9.8 |
| 1 2 3 | 2.1064 | 42.90 | 2 | 46.3 | 0.8 | 26.2 | 7.0 |
| 1 3 2 | 2.1057 | 42.92 | 2 | 39.7 | 0.6 | 41.7 | 17.7 |
| 0 2 3 | 2.0962 | 43.12 | 2 | 12.0 | 0.1 | 26.9 | 7.3 |
| 2 −1 3 | 2.0803 | 43.47 | 2 | 38.4 | 0.6 | 49.4 | 24.3 |
| 0 2 −3 | 2.0779 | 43.52 | 2 | 25.7 | 0.2 | 24.0 | 5.8 |
| 1 −2 3 | 2.0245 | 44.73 | 2 | 46.4 | 0.8 | 30.0 | 8.5 |
| 1 3 −2 | 2.0136 | 44.98 | 2 | 37.9 | 0.5 | 39.9 | 14.9 |
| 1 −3 2 | 1.9943 | 45.44 | 2 | 24.1 | 0.2 | 39.9 | 14.7 |
| 2 −3 0 | 1.9926 | 45.48 | 2 | 71.8 | 1.8 | 28.7 | 7.6 |
| 3 −2 0 | 1.9867 | 45.63 | 2 | 47.8 | 0.8 | 31.3 | 9.0 |
| 2 0 −3 | 1.9748 | 45.92 | 2 | 88.5 | 2.6 | 36.0 | 11.8 |
| 3 0 −2 | 1.9708 | 46.02 | 2 | 89.2 | 2.6 | 53.4 | 25.8 |
| 2 2 3 | 1.9651 | 46.16 | 2 | 48.6 | 0.8 | 41.1 | 15.2 |
| 2 −3 1 | 1.9537 | 46.44 | 2 | 55.6 | 1.0 | 27.0 | 6.5 |
| −1 3 2 | 1.9444 | 46.68 | 2 | 65.9 | 1.4 | 57.1 | 28.7 |
| 3 1 −2 | 1.9433 | 46.70 | 2 | 73.6 | 1.7 | 45.7 | 18.4 |
| 2 1 −3 | 1.9326 | 46.98 | 2 | 58.2 | 1.1 | 26.6 | 6.1 |
| −2 3 1 | 1.8998 | 47.84 | 2 | 75.1 | 1.7 | 35.1 | 10.4 |
| −2 1 3 | 1.8888 | 48.14 | 2 | 89.0 | 2.4 | 46.0 | 17.7 |
| 0 4 0 | 1.8846 | 48.25 | 2 | 217.7 | 14.1 | 85.9 | 61.4 |
| 3 0 3 | 1.8836 | 48.28 | 2 | 56.1 | 0.9 | 36.3 | 11.0 |
| 0 0 4 | 1.8797 | 48.39 | 2 | 191.8 | 10.9 | 74.1 | 45.6 |
| 1 0 4 | 1.8770 | 48.46 | 2 | 157.6 | 7.3 | 62.3 | 32.1 |
| 1 4 0 | 1.8736 | 48.55 | 2 | 113.3 | 3.8 | 45.4 | 17.0 |
| 4 0 0 | 1.8687 | 48.69 | 2 | 151.4 | 6.7 | 68.8 | 38.9 |
| 4 0 1 | 1.8667 | 48.74 | 2 | 142.2 | 5.9 | 56.7 | 26.3 |
| 3 1 3 | 1.8650 | 48.79 | 2 | 80.6 | 1.9 | 35.5 | 10.3 |
| 4 1 0 | 1.8590 | 48.96 | 2 | 101.0 | 2.9 | 35.2 | 10.1 |
| 4 1 1 | 1.8581 | 48.98 | 2 | 107.5 | 3.3 | 42.2 | 14.5 |
| 1 4 1 | 1.8351 | 49.64 | 2 | 81.9 | 1.9 | 34.9 | 9.7 |
| 4 −1 0 | 1.7718 | 51.54 | 2 | 96.0 | 2.4 | 31.2 | 7.3 |
| 4 −1 1 | 1.7692 | 51.62 | 2 | 94.8 | 2.3 | 35.0 | 9.1 |
| 2 0 4 | 1.7665 | 51.71 | 2 | 147.3 | 5.5 | 39.1 | 11.3 |
| 4 0 −1 | 1.7646 | 51.76 | 2 | 117.2 | 3.5 | 38.0 | 10.7 |
| 4 0 2 | 1.7597 | 51.92 | 2 | 124.0 | 3.9 | 37.7 | 10.5 |
| 2 4 0 | 1.7569 | 52.01 | 2 | 174.5 | 7.6 | 53.6 | 21.1 |
| 4 1 2 | 1.7533 | 52.12 | 2 | 89.2 | 2.0 | 29.7 | 6.5 |
| 4 2 1 | 1.7474 | 52.31 | 2 | 119.3 | 3.5 | 39.5 | 11.4 |
| 4 2 0 | 1.7472 | 52.32 | 2 | 135.1 | 4.5 | 48.5 | 17.1 |
| 1 1 −4 | 1.7321 | 52.81 | 2 | 66.4 | 1.1 | 31.6 | 7.1 |
| 1 −3 3 | 1.7236 | 53.09 | 2 | 73.4 | 1.3 | 35.4 | 8.9 |
| 1 2 4 | 1.7043 | 53.74 | 2 | 95.0 | 2.1 | 36.4 | 9.3 |
| 0 4 2 | 1.6912 | 54.19 | 2 | 191.4 | 8.4 | 61.9 | 26.3 |
| 0 2 4 | 1.6885 | 54.28 | 2 | 184.7 | 7.8 | 65.2 | 29.2 |
| 2 4 −1 | 1.6866 | 54.35 | 2 | 64.7 | 0.9 | 33.4 | 7.6 |
| 3 −3 0 | 1.6848 | 54.41 | 2 | 78.7 | 1.4 | 50.6 | 17.5 |
| 0 4 −2 | 1.6784 | 54.64 | 2 | 137.2 | 4.2 | 43.9 | 13.1 |
| 0 2 −4 | 1.6758 | 54.73 | 2 | 129.6 | 3.7 | 45.7 | 14.1 |
| 3 −3 1 | 1.6709 | 54.90 | 2 | 87.2 | 1.7 | 35.7 | 8.6 |
| 3 0 −3 | 1.6696 | 54.95 | 2 | 91.2 | 1.8 | 39.3 | 10.4 |
| 4 2 −1 | 1.6597 | 55.31 | 2 | 94.3 | 1.9 | 31.7 | 6.7 |
| 1 −2 4 | 1.6570 | 55.40 | 2 | 159.4 | 5.5 | 55.0 | 20.1 |
| 1 4 −2 | 1.6511 | 55.62 | 2 | 152.1 | 5.0 | 55.6 | 20.4 |
| 2 2 4 | 1.6361 | 56.17 | 2 | 181.6 | 6.9 | 63.9 | 26.5 |
| 2 4 2 | 1.6331 | 56.29 | 2 | 181.9 | 6.9 | 52.9 | 18.1 |
| 3 −2 3 | 1.6305 | 56.38 | 2 | 75.2 | 1.2 | 37.0 | 8.8 |
| 1 −4 2 | 1.6245 | 56.61 | 2 | 121.7 | 3.1 | 36.5 | 8.5 |
| −3 3 1 | 1.6184 | 56.84 | 2 | 85.3 | 1.5 | 57.3 | 20.9 |
| 2 −4 0 | 1.6173 | 56.89 | 2 | 131.7 | 3.5 | 41.9 | 11.2 |
| 1 2 −4 | 1.6142 | 57.01 | 2 | 149.5 | 4.5 | 50.2 | 16.0 |
| 3 3 −2 | 1.6116 | 57.11 | 2 | 64.0 | 0.8 | 39.0 | 9.6 |
| −3 1 3 | 1.6090 | 57.21 | 2 | 54.2 | 0.6 | 35.7 | 8.0 |
| 4 0 −2 | 1.5986 | 57.61 | 2 | 104.2 | 2.2 | 43.8 | 12.0 |
| 3 0 4 | 1.5954 | 57.74 | 2 | 101.5 | 2.0 | 44.6 | 12.4 |
| 4 0 3 | 1.5925 | 57.86 | 2 | 113.6 | 2.5 | 56.9 | 20.1 |
| 4 1 −2 | 1.5912 | 57.91 | 2 | 90.5 | 1.6 | 33.2 | 6.8 |
| 2 1 −4 | 1.5803 | 58.35 | 2 | 69.0 | 0.9 | 34.9 | 7.5 |
| −2 4 1 | 1.5671 | 58.89 | 2 | 115.6 | 2.5 | 55.9 | 18.9 |
| 2 −2 4 | 1.5654 | 58.96 | 2 | 116.8 | 2.6 | 45.3 | 12.4 |
| 3 2 −3 | 1.5632 | 59.05 | 2 | 94.2 | 1.7 | 41.6 | 10.4 |
| −4 2 1 | 1.5430 | 59.90 | 2 | 112.3 | 2.3 | 35.8 | 7.5 |
| 3 −1 4 | 1.5380 | 60.11 | 2 | 52.9 | 0.5 | 33.1 | 6.4 |
| 1 4 3 | 1.5299 | 60.46 | 2 | 69.2 | 0.9 | 32.0 | 5.9 |
| 3 4 −1 | 1.5237 | 60.73 | 2 | 73.0 | 0.9 | 31.3 | 5.6 |
| 4 2 3 | 1.5188 | 60.95 | 2 | 94.2 | 1.6 | 42.1 | 10.2 |
| −2 3 3 | 1.5185 | 60.96 | 2 | 80.3 | 1.1 | 36.3 | 7.5 |
| 4 2 −2 | 1.5182 | 60.98 | 2 | 96.3 | 1.6 | 31.8 | 5.8 |
| 4 3 −1 | 1.5132 | 61.20 | 2 | 81.8 | 1.2 | 44.5 | 11.3 |
| 2 −4 2 | 1.5098 | 61.35 | 2 | 115.5 | 2.3 | 45.6 | 11.8 |
| −3 3 2 | 1.4963 | 61.97 | 2 | 56.1 | 0.5 | 33.7 | 6.3 |
| 2 2 −4 | 1.4953 | 62.02 | 2 | 105.5 | 1.9 | 39.6 | 8.8 |
| −3 2 3 | 1.4924 | 62.15 | 2 | 73.7 | 0.9 | 32.9 | 6.0 |
| 0 5 1 | 1.4810 | 62.68 | 2 | 38.6 | 0.2 | 32.1 | 5.7 |
| 1 −1 5 | 1.4717 | 63.12 | 2 | 59.6 | 0.6 | 44.4 | 10.7 |
| −2 4 2 | 1.4626 | 63.56 | 2 | 119.3 | 2.3 | 37.6 | 7.6 |
| −2 2 4 | 1.4569 | 63.84 | 2 | 112.7 | 2.0 | 44.2 | 10.5 |
| 3 −3 3 | 1.4493 | 64.21 | 2 | 110.7 | 1.9 | 53.7 | 15.3 |
| 3 3 −3 | 1.4325 | 65.06 | 2 | 65.6 | 0.7 | 37.0 | 7.1 |
| 3 4 −2 | 1.4172 | 65.85 | 2 | 117.9 | 2.1 | 67.1 | 23.1 |
| 3 1 −4 | 1.4095 | 66.26 | 2 | 61.2 | 0.5 | 33.7 | 5.8 |
| 4 3 −2 | 1.4032 | 66.59 | 2 | 63.2 | 0.6 | 36.0 | 6.5 |
| 4 4 1 | 1.4019 | 66.66 | 2 | 93.6 | 1.3 | 35.7 | 6.4 |
| 3 4 3 | 1.3926 | 67.16 | 2 | 64.1 | 0.6 | 39.6 | 7.8 |
| 2 −4 3 | 1.3869 | 67.48 | 2 | 69.4 | 0.7 | 38.0 | 7.1 |
| −5 1 1 | 1.3841 | 67.63 | 2 | 43.2 | 0.3 | 34.6 | 5.9 |
| 3 −4 2 | 1.3682 | 68.53 | 2 | 64.9 | 0.6 | 38.7 | 7.3 |
| 5 1 3 | 1.3596 | 69.02 | 2 | 87.6 | 1.0 | 67.0 | 21.6 |
| 5 0 3 | 1.3576 | 69.14 | 2 | 38.7 | 0.2 | 34.6 | 5.7 |
| 3 5 0 | 1.3530 | 69.41 | 2 | 69.8 | 0.6 | 54.0 | 13.9 |
| 3 5 1 | 1.3490 | 69.64 | 2 | 41.5 | 0.2 | 51.3 | 12.5 |

### Limits

As a test, six supercells were drawn from the harmonic phonons' own distribution of displacements, with zero-point motion. This is the rms force that the harmonic constants miss in them, as a share of the whole, at the first of 100, 300 and 600 K where it passes 40%. A large share need not shift an element's mean frequency much.

| T (K) | All atoms of S45 | F | Co | Mo |
| --- | --- | --- | --- | --- |
| 600 | 36% | 37% | 47% | 32% |

Texture, absorption, anomalous scattering and diffuse scattering are left out. The neutron pattern is the nuclei's alone, with no magnetic lines. For Co in S45 47% of the rms force isn't harmonic at 600 K, so that element's motion is rough from there. No separate long-range electric term is added to the phonons, so the splitting of longitudinal from transverse optical modes is missing at Γ and rough near it. Fluorescence from Co would raise the background at this wavelength (copper Kα₁).



Further known sources of error: the mesh of k-points or wave vectors; the form of the fit or interpolation.

## Local structure and the atoms' vibrations of polymorph S45

The phonons here are calculated in the learned interatomic potential that was used for the structure search.

Total scattering and X-ray absorption fine structure see distances between atoms, blurred by vibration. Neighbours tend to move together, so the blur is less than their separate motions would give. For two atoms joined by the unit vector d, the mean square relative displacement is σ² = d·U₁·d + d·U₂·d − 2⟨(d·u₁)(d·u₂)⟩, where U is an atom's own mean square displacement and the last term is summed over all the phonons with their phases.

### Polymorph S45

The phonons are the learned potential's, from a supercell of 476 atoms and a mesh of 8×8×8 wave vectors. Distances are those of its static structure, with no thermal expansion.

#### Near contacts

Each row is a set of contacts that symmetry makes equal, in the first shell of its two elements. Two elements are listed if their shortest distance is within 1.25 times the larger of their nearest-neighbour distances. A shell ends at the widest gap in their distances that begins within 1.35 times the shortest. σ² is in Å². The last column is the share of the two atoms' separate motion at 300 K that their moving together removes.

| Pair | Length (Å) | In the primitive cell | σ² at 20 K | σ² at 100 K | σ² at 200 K | σ² at 300 K | σ² at 450 K | σ² at 600 K | Correlation |
| --- | --- | --- | --- | --- | --- | --- | --- | --- | --- |
| F–F | 2.346 | 1 | 0.0042 | 0.0043 | 0.0049 | 0.0059 | 0.0078 | 0.0099 | 74% |
| F–F | 2.350 | 1 | 0.0045 | 0.0047 | 0.0056 | 0.0069 | 0.0093 | 0.0119 | 79% |
| F–F | 2.362 | 1 | 0.0042 | 0.0043 | 0.0050 | 0.0060 | 0.0080 | 0.0101 | 76% |
| F–F | 2.365 | 1 | 0.0043 | 0.0045 | 0.0054 | 0.0067 | 0.0090 | 0.0115 | 63% |
| F–F | 2.368 | 1 | 0.0046 | 0.0047 | 0.0055 | 0.0068 | 0.0092 | 0.0117 | 73% |
| F–F | 2.370 | 1 | 0.0044 | 0.0046 | 0.0056 | 0.0069 | 0.0093 | 0.0119 | 65% |
| F–F | 2.377 | 1 | 0.0046 | 0.0047 | 0.0056 | 0.0069 | 0.0092 | 0.0118 | 71% |
| F–F | 2.385 | 1 | 0.0046 | 0.0048 | 0.0058 | 0.0072 | 0.0097 | 0.0124 | 69% |
| F–F | 2.387 | 1 | 0.0044 | 0.0046 | 0.0056 | 0.0069 | 0.0093 | 0.0119 | 63% |
| F–F | 2.388 | 1 | 0.0046 | 0.0049 | 0.0060 | 0.0076 | 0.0103 | 0.0132 | 72% |
| F–F | 2.392 | 1 | 0.0047 | 0.0049 | 0.0058 | 0.0073 | 0.0099 | 0.0127 | 71% |
| F–F | 2.395 | 1 | 0.0047 | 0.0049 | 0.0058 | 0.0072 | 0.0097 | 0.0124 | 70% |
| F–F | 2.422 | 1 | 0.0047 | 0.0049 | 0.0058 | 0.0072 | 0.0098 | 0.0125 | 69% |
| F–F | 2.427 | 1 | 0.0048 | 0.0051 | 0.0063 | 0.0079 | 0.0109 | 0.0139 | 69% |
| F–F | 2.456 | 1 | 0.0049 | 0.0052 | 0.0065 | 0.0082 | 0.0112 | 0.0144 | 67% |
| Co–F | 1.998 | 1 | 0.0030 | 0.0031 | 0.0037 | 0.0047 | 0.0063 | 0.0080 | 69% |
| Co–F | 1.998 | 1 | 0.0031 | 0.0032 | 0.0039 | 0.0049 | 0.0067 | 0.0085 | 69% |
| Co–F | 2.000 | 1 | 0.0030 | 0.0031 | 0.0037 | 0.0047 | 0.0063 | 0.0081 | 70% |
| Co–F | 2.004 | 1 | 0.0030 | 0.0031 | 0.0038 | 0.0048 | 0.0065 | 0.0083 | 69% |
| Co–F | 2.013 | 1 | 0.0033 | 0.0035 | 0.0042 | 0.0054 | 0.0074 | 0.0095 | 66% |
| Co–F | 2.013 | 1 | 0.0032 | 0.0033 | 0.0041 | 0.0052 | 0.0070 | 0.0090 | 64% |
| Co–F | 2.022 | 1 | 0.0032 | 0.0034 | 0.0042 | 0.0053 | 0.0072 | 0.0093 | 69% |
| Co–F | 2.024 | 1 | 0.0031 | 0.0033 | 0.0041 | 0.0052 | 0.0072 | 0.0092 | 62% |
| Co–F | 2.026 | 1 | 0.0032 | 0.0036 | 0.0046 | 0.0060 | 0.0083 | 0.0107 | 68% |
| Co–F | 2.038 | 1 | 0.0034 | 0.0036 | 0.0046 | 0.0059 | 0.0082 | 0.0105 | 67% |
| Co–F | 2.039 | 1 | 0.0033 | 0.0035 | 0.0044 | 0.0057 | 0.0079 | 0.0101 | 62% |
| Co–F | 2.040 | 1 | 0.0034 | 0.0036 | 0.0046 | 0.0059 | 0.0082 | 0.0105 | 67% |
| Co–F | 2.042 | 1 | 0.0034 | 0.0037 | 0.0046 | 0.0060 | 0.0082 | 0.0106 | 61% |
| Co–F | 2.052 | 1 | 0.0033 | 0.0036 | 0.0045 | 0.0059 | 0.0081 | 0.0104 | 64% |
| Co–F | 2.053 | 1 | 0.0033 | 0.0036 | 0.0046 | 0.0059 | 0.0082 | 0.0106 | 62% |
| Co–F | 2.074 | 1 | 0.0035 | 0.0038 | 0.0050 | 0.0065 | 0.0090 | 0.0117 | 61% |
| Co–F | 2.088 | 1 | 0.0038 | 0.0042 | 0.0057 | 0.0075 | 0.0106 | 0.0138 | 58% |
| Co–F | 2.134 | 1 | 0.0043 | 0.0051 | 0.0074 | 0.0101 | 0.0144 | 0.0189 | 45% |
| Co–F | 2.428 | 1 | 0.0056 | 0.0098 | 0.0169 | 0.0244 | 0.0359 | 0.0475 | −14% |
| Mo–F | 1.900 | 1 | 0.0019 | 0.0020 | 0.0022 | 0.0025 | 0.0031 | 0.0039 | 84% |
| Mo–F | 1.902 | 1 | 0.0018 | 0.0018 | 0.0019 | 0.0021 | 0.0026 | 0.0032 | 84% |
| Mo–F | 1.917 | 1 | 0.0019 | 0.0019 | 0.0020 | 0.0022 | 0.0027 | 0.0032 | 85% |
| Mo–F | 1.918 | 1 | 0.0019 | 0.0020 | 0.0021 | 0.0024 | 0.0029 | 0.0036 | 82% |
| Mo–F | 1.921 | 1 | 0.0019 | 0.0019 | 0.0020 | 0.0022 | 0.0027 | 0.0033 | 85% |
| Mo–F | 1.922 | 1 | 0.0019 | 0.0019 | 0.0020 | 0.0022 | 0.0027 | 0.0034 | 84% |
| Mo–F | 1.932 | 1 | 0.0020 | 0.0020 | 0.0021 | 0.0024 | 0.0030 | 0.0036 | 84% |
| Mo–F | 1.939 | 1 | 0.0020 | 0.0020 | 0.0021 | 0.0024 | 0.0030 | 0.0038 | 78% |
| Mo–F | 1.939 | 1 | 0.0020 | 0.0020 | 0.0022 | 0.0025 | 0.0031 | 0.0038 | 84% |
| Mo–F | 1.942 | 1 | 0.0020 | 0.0020 | 0.0021 | 0.0024 | 0.0030 | 0.0037 | 81% |
| Mo–F | 1.950 | 1 | 0.0021 | 0.0021 | 0.0022 | 0.0025 | 0.0032 | 0.0039 | 78% |
| Mo–F | 1.964 | 1 | 0.0021 | 0.0022 | 0.0023 | 0.0027 | 0.0034 | 0.0042 | 78% |
| Mo–F | 1.965 | 1 | 0.0019 | 0.0019 | 0.0021 | 0.0023 | 0.0029 | 0.0035 | 82% |
| Mo–F | 1.973 | 1 | 0.0022 | 0.0022 | 0.0024 | 0.0028 | 0.0036 | 0.0045 | 79% |
| Mo–F | 1.974 | 1 | 0.0022 | 0.0022 | 0.0024 | 0.0028 | 0.0035 | 0.0044 | 76% |
| Mo–F | 1.977 | 1 | 0.0020 | 0.0020 | 0.0021 | 0.0024 | 0.0030 | 0.0037 | 81% |
| Mo–F | 1.980 | 1 | 0.0022 | 0.0022 | 0.0024 | 0.0028 | 0.0035 | 0.0044 | 80% |
| Mo–F | 1.982 | 1 | 0.0020 | 0.0020 | 0.0021 | 0.0024 | 0.0030 | 0.0037 | 81% |
| Mo–F | 1.996 | 1 | 0.0021 | 0.0021 | 0.0023 | 0.0026 | 0.0033 | 0.0041 | 81% |
| Mo–F | 2.008 | 1 | 0.0021 | 0.0021 | 0.0023 | 0.0027 | 0.0034 | 0.0043 | 76% |
| Mo–F | 2.009 | 1 | 0.0021 | 0.0021 | 0.0023 | 0.0027 | 0.0034 | 0.0042 | 76% |
| Mo–F | 2.014 | 1 | 0.0024 | 0.0024 | 0.0027 | 0.0033 | 0.0043 | 0.0054 | 72% |
| Mo–F | 2.017 | 1 | 0.0021 | 0.0022 | 0.0024 | 0.0027 | 0.0035 | 0.0043 | 82% |
| Mo–F | 2.021 | 1 | 0.0023 | 0.0024 | 0.0027 | 0.0033 | 0.0043 | 0.0054 | 71% |
| Mo–F | 2.024 | 1 | 0.0023 | 0.0024 | 0.0026 | 0.0031 | 0.0041 | 0.0051 | 77% |
| Mo–F | 2.026 | 1 | 0.0023 | 0.0023 | 0.0026 | 0.0031 | 0.0041 | 0.0052 | 80% |
| Mo–F | 2.030 | 1 | 0.0022 | 0.0022 | 0.0024 | 0.0029 | 0.0037 | 0.0046 | 81% |
| Mo–F | 2.043 | 1 | 0.0025 | 0.0026 | 0.0030 | 0.0037 | 0.0049 | 0.0062 | 67% |
| Mo–F | 2.045 | 1 | 0.0024 | 0.0026 | 0.0030 | 0.0037 | 0.0049 | 0.0062 | 71% |
| Mo–F | 2.051 | 1 | 0.0026 | 0.0027 | 0.0032 | 0.0040 | 0.0053 | 0.0068 | 68% |
| Mo–F | 2.055 | 1 | 0.0024 | 0.0025 | 0.0029 | 0.0035 | 0.0047 | 0.0059 | 68% |
| Mo–F | 2.064 | 1 | 0.0027 | 0.0028 | 0.0033 | 0.0042 | 0.0056 | 0.0072 | 65% |
| Mo–F | 2.069 | 1 | 0.0027 | 0.0029 | 0.0035 | 0.0044 | 0.0060 | 0.0077 | 63% |

Where a shell is narrow, a measurement sees its thermal σ² and the static variance of its lengths added together. By kind, and split at any gap of over 0.2 Å, these are:

| Pair | Contacts in the primitive cell | Mean length (Å) | Static variance (Å²) | Thermal σ² at 20 K (Å²) | At 300 K | Range of lengths (Å) | Range of σ² at 300 K |
| --- | --- | --- | --- | --- | --- | --- | --- |
| F–F | 15 | 2.386 | 0.0008 | 0.0046 | 0.0070 | 2.346 to 2.456 | 0.0059 to 0.0082 |
| Co–F from 2.00 Å | 18 | 2.037 | 0.0012 | 0.0033 | 0.0059 | 1.998 to 2.134 | 0.0047 to 0.0101 |
| Co–F from 2.43 Å | 1 | 2.428 | 0.0000 | 0.0056 | 0.0244 | 2.428 to 2.428 | 0.0244 to 0.0244 |
| Mo–F | 33 | 1.984 | 0.0025 | 0.0022 | 0.0028 | 1.900 to 2.069 | 0.0021 to 0.0044 |

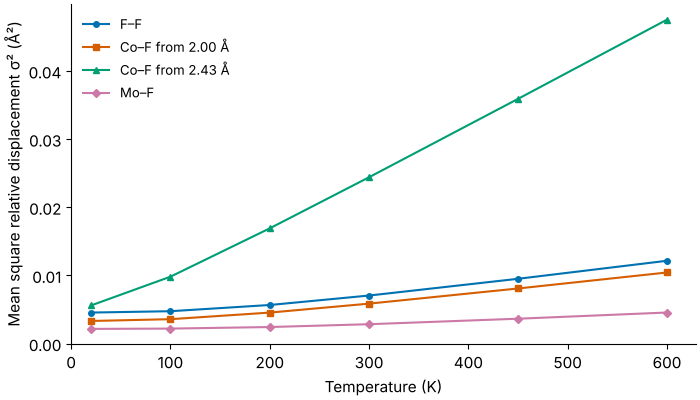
The mean σ² of each kind of near contact in S45. A stiff bond has a small value that rises slowly.

#### Pair distribution

Every pair within 13.5 Å adds a Gaussian of variance σ² at its distance. With ρᵢⱼ(r) the pairs of two elements per Å and per atom, each counted from both of its atoms, ρ the atoms per Å³ and w an element's weight, G(r) = Σ wᵢ·wⱼ·ρᵢⱼ(r)/(⟨w⟩²·r) − 4πr·ρ. Here ρ = 1/12.624. For X-rays w is taken as the atomic number, and for neutrons it is the natural element's scattering length in pymatgen's table. At 300 K, in 1/Å²:

| r (Å) | X-rays | neutrons |
| --- | --- | --- |
| 1.20 | −1.19 | −1.19 |
| 1.30 | −1.29 | −1.29 |
| 1.40 | −1.39 | −1.39 |
| 1.50 | −1.49 | −1.49 |
| 1.60 | −1.59 | −1.59 |
| 1.70 | −1.69 | −1.69 |
| 1.80 | −1.54 | −1.61 |
| 1.90 | 3.95 | 2.45 |
| 2.00 | 8.25 | 5.19 |
| 2.10 | 1.95 | 0.51 |
| 2.20 | −1.63 | −1.72 |
| 2.30 | −1.80 | −1.03 |
| 2.40 | −1.63 | −0.23 |
| 2.50 | −1.70 | −0.20 |
| 2.60 | −1.45 | 0.84 |
| 2.70 | −1.17 | 1.94 |
| 2.80 | −1.24 | 1.93 |
| 2.90 | −1.55 | 1.09 |
| 3.00 | −1.91 | −0.04 |
| 3.10 | −2.22 | −1.05 |
| 3.20 | −2.47 | −1.72 |
| 3.30 | −2.60 | −2.04 |
| 3.40 | −2.51 | −2.07 |
| 3.50 | −2.12 | −1.81 |
| 3.60 | −1.09 | −1.14 |
| 3.70 | 2.98 | 0.20 |
| 3.80 | 8.59 | 1.75 |
| 3.90 | 6.02 | 1.62 |
| 4.00 | 1.45 | 0.73 |
| 4.10 | −0.01 | −0.08 |
| 4.20 | −1.02 | −0.71 |
| 4.30 | −0.95 | −0.57 |
| 4.40 | −0.53 | −0.08 |
| 4.50 | −0.16 | 0.41 |
| 4.60 | −0.07 | 0.67 |
| 4.70 | −0.26 | 0.65 |
| 4.80 | −0.43 | 0.44 |
| 4.90 | −0.36 | 0.16 |
| 5.00 | 0.28 | 0.09 |
| 5.10 | 1.00 | 0.34 |
| 5.20 | 0.90 | 0.59 |
| 5.30 | 0.54 | 0.60 |
| 5.40 | 0.64 | 0.48 |
| 5.50 | 0.97 | 0.40 |
| 5.60 | 2.05 | 0.73 |
| 5.70 | 2.62 | 1.03 |
| 5.80 | 1.55 | 0.53 |
| 5.90 | −0.23 | −0.56 |
| 6.00 | −1.53 | −1.29 |
| 6.10 | −1.96 | −1.42 |
| 6.20 | −1.71 | −1.13 |
| 6.30 | −1.63 | −0.70 |
| 6.40 | −1.51 | −0.32 |
| 6.50 | −0.96 | −0.03 |
| 6.60 | −0.61 | 0.06 |
| 6.70 | −0.60 | 0.00 |
| 6.80 | −0.93 | −0.32 |
| 6.90 | −1.46 | −0.80 |
| 7.00 | −1.79 | −0.99 |
| 7.10 | −1.87 | −0.85 |
| 7.20 | −1.75 | −0.71 |
| 7.30 | −1.28 | −0.47 |
| 7.40 | −0.18 | 0.29 |
| 7.50 | 3.01 | 1.79 |
| 7.60 | 4.06 | 2.29 |
| 7.70 | 0.40 | 0.87 |
| 7.80 | −1.38 | −0.27 |
| 7.90 | −1.46 | −0.57 |
| 8.00 | −0.91 | −0.30 |

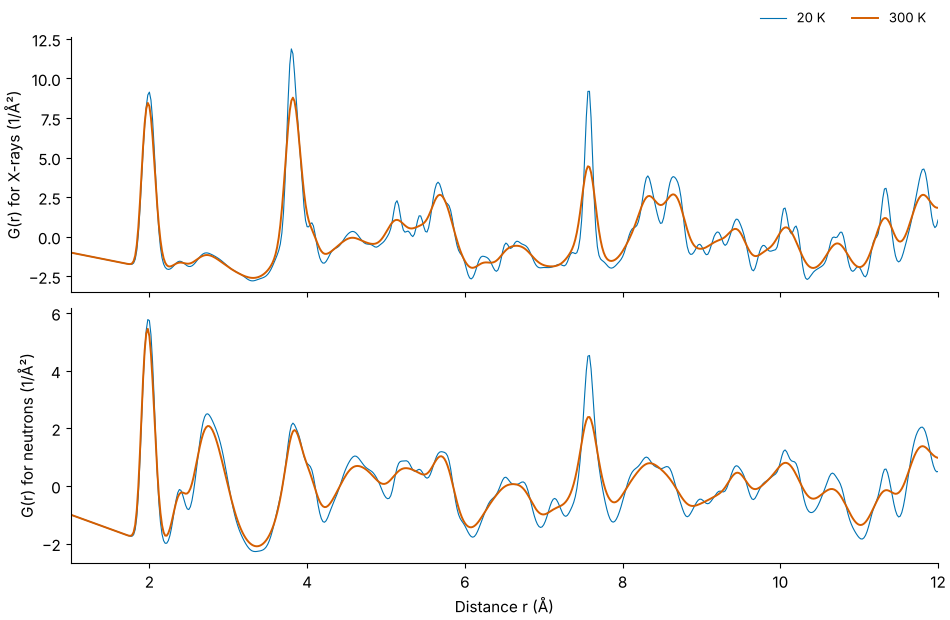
The reduced pair distribution function of S45 at 20 and 300 K, weighted for X-rays and for neutrons. The peaks' widths come from harmonic vibration alone, with no instrument's blur.

#### Kinetic energies and isotopes

An atom's kinetic energy K is half of its share of every mode's energy, and its mean force constant is its mass times its mean square angular frequency. K exceeds the classical 3kT/2 by an amount that, when hot, goes as the force constant over the mass, so among one element's sites the stiffest draws the heavy isotopes most. Modes too soft to count elsewhere are given their classical energy here. For a nominal isotope one unit heavier than the element's mean mass m, whether or not it has one, ln β = (K/kT − 3/2)/(m + 1), to first order in the mass. For the first site below at 300 K that is (48.456/25.852 − 1.5)/(19.00 + 1) = 18.72×10⁻³. Between two phases at equilibrium the difference of their 1000 ln β is the vibrational part of the fractionation, per thousand. In the heaviest elements the nucleus's size matters more.

| Element | Atoms | Nearest neighbour (Å) | K at 20 K (meV) | K at 300 K | K at 600 K | Force constant (N/m) | 1000 ln β at 300 K | At 600 K |
| --- | --- | --- | --- | --- | --- | --- | --- | --- |
| F | 1 | 1.900 | 29.812 | 48.456 | 82.758 | 161 | 18.72 | 5.03 |
| F | 1 | 1.965 | 28.692 | 47.512 | 82.232 | 145 | 16.89 | 4.52 |
| F | 1 | 1.921 | 28.796 | 47.636 | 82.305 | 147 | 17.13 | 4.59 |
| F | 1 | 1.939 | 29.915 | 47.897 | 82.412 | 150 | 17.64 | 4.70 |
| F | 1 | 1.939 | 27.931 | 46.979 | 81.919 | 134 | 15.86 | 4.22 |
| F | 1 | 1.902 | 30.081 | 48.249 | 82.650 | 158 | 18.32 | 4.93 |
| F | 1 | 1.950 | 29.213 | 47.604 | 82.248 | 145 | 17.07 | 4.54 |
| F | 1 | 1.982 | 29.001 | 47.420 | 82.156 | 142 | 16.71 | 4.45 |
| F | 1 | 2.014 | 32.923 | 48.979 | 82.952 | 166 | 19.73 | 5.22 |
| F | 1 | 2.017 | 33.175 | 49.414 | 83.218 | 175 | 20.57 | 5.48 |
| F | 1 | 2.009 | 31.235 | 48.351 | 82.643 | 157 | 18.52 | 4.92 |
| F | 1 | 1.973 | 28.077 | 46.716 | 81.752 | 129 | 15.35 | 4.06 |
| F | 1 | 2.051 | 28.697 | 47.081 | 81.930 | 134 | 16.06 | 4.23 |
| F | 1 | 1.918 | 28.902 | 47.610 | 82.285 | 146 | 17.08 | 4.57 |
| F | 1 | 1.922 | 29.222 | 47.731 | 82.350 | 148 | 17.32 | 4.64 |
| F | 1 | 1.977 | 28.721 | 47.408 | 82.156 | 142 | 16.69 | 4.45 |
| F | 1 | 1.932 | 27.971 | 47.042 | 81.959 | 136 | 15.98 | 4.26 |
| F | 1 | 2.026 | 30.620 | 48.170 | 82.554 | 154 | 18.17 | 4.83 |
| F | 1 | 2.021 | 32.134 | 48.614 | 82.763 | 160 | 19.03 | 5.04 |
| F | 1 | 2.008 | 31.132 | 48.517 | 82.743 | 160 | 18.84 | 5.02 |
| F | 1 | 1.980 | 27.090 | 46.443 | 81.617 | 125 | 14.83 | 3.93 |
| F | 1 | 1.942 | 29.022 | 47.512 | 82.210 | 144 | 16.89 | 4.50 |
| F | 1 | 1.964 | 29.141 | 47.266 | 82.048 | 138 | 16.42 | 4.34 |
| F | 1 | 1.996 | 29.049 | 47.191 | 82.007 | 137 | 16.27 | 4.30 |
| F | 1 | 1.917 | 29.419 | 47.906 | 82.452 | 151 | 17.66 | 4.74 |
| F | 1 | 1.974 | 29.737 | 47.539 | 82.192 | 143 | 16.95 | 4.48 |
| Co | 1 | 1.998 | 20.219 | 42.847 | 79.644 | 197 | 2.63 | 0.67 |
| Co | 1 | 2.004 | 18.374 | 42.191 | 79.303 | 165 | 2.20 | 0.56 |
| Co | 1 | 2.013 | 19.652 | 42.548 | 79.485 | 182 | 2.43 | 0.62 |
| Mo | 1 | 1.900 | 25.984 | 45.948 | 81.339 | 587 | 2.86 | 0.75 |
| Mo | 1 | 1.918 | 25.163 | 46.203 | 81.519 | 618 | 2.96 | 0.79 |
| Mo | 1 | 1.902 | 24.999 | 46.103 | 81.470 | 610 | 2.92 | 0.78 |
| Mo | 1 | 1.939 | 25.767 | 45.877 | 81.301 | 581 | 2.83 | 0.75 |
| Mo | 1 | 1.950 | 25.528 | 45.768 | 81.243 | 572 | 2.79 | 0.74 |

### Limits

As a test, six supercells were drawn from the harmonic phonons' own distribution of displacements, with zero-point motion. This is the rms force that the harmonic constants miss in them, as a share of the whole, at the first of 100, 300 and 600 K where it passes 40%. A large share need not shift an element's mean frequency much.

| T (K) | All atoms of S45 | F | Co | Mo |
| --- | --- | --- | --- | --- |
| 600 | 36% | 37% | 47% | 32% |

The motion is harmonic, so the peaks are symmetric. These values have no error bar of their own. The potential has no spins, so magnetic order, its heat capacity and its coupling to the lattice are left out. For Co in S45 47% of the rms force isn't harmonic at 600 K, so that element's motion is rough from there. No separate long-range electric term is added to the phonons, so the splitting of longitudinal from transverse optical modes is missing at Γ and rough near it. The F–F shell has no clear end, as the next distance after 2.456 Å is 2.511 Å. A shell ends at the widest gap in its distances that begins within 1.35 times the shortest. For loose contacts a small change of structure can move that end far, so their counts and means can't be compared between polymorphs. The F–F contacts stop at 2.456 Å, and the next is at 2.511 Å.

## Optical properties of Co3Mo5F26 in polymorph S45

It is one ordered structure, in space group P1.

#### Set-up

The cell has 34 atoms, and these vectors in Å, which fix the axes x, y and z and all fractional coordinates: a₁ = (7.5236, 0.0172, 0.0876); a₂ = (0.9092, 7.4709, 0.0296); a₃ = (0.7711, 0.0267, 7.4861). The ground state is that of r²SCAN+rVV10 in VASP, at 600 eV on a 3×3×3 mesh, with 303 valence electrons. A Hubbard U − J of 2.5 eV on the d shell of Co and 1.3 eV on the d shell of Mo is added, as calculated in VASP for this composition (for Co chosen within the range tried to match HSE06's moment; for Mo chosen within the range tried to match half of HSE06's gap), and the structure is kept as it was relaxed, without a U and with the relaxation's own spins. The spins are in the lowest collinear order that was found for a cell of 34 atoms, with opposed sublattices.

```
       N       E                     dE             d eps       ncg     rms          rms(c)
DAV:   1     0.749622103152E+04    0.74962E+04   -0.16690E+05 16839   0.318E+03
DAV:   2     0.132509355906E+04   -0.61711E+04   -0.56862E+04 14934   0.137E+03
DAV:   3    -0.262043482129E+03   -0.15871E+04   -0.14937E+04 20274   0.719E+02
DAV:   4    -0.470750830076E+03   -0.20871E+03   -0.19851E+03 20466   0.301E+02
DAV:   5    -0.494374859525E+03   -0.23624E+02   -0.21383E+02 20478   0.783E+01
DAV:   6    -0.499630231421E+03   -0.52554E+01   -0.47754E+01 20496   0.379E+01    0.563E+01
DAV:   7    -0.355164140256E+03    0.14447E+03   -0.18495E+02 18147   0.154E+02    0.764E+01
DAV:   8    -0.326334908368E+03    0.28829E+02   -0.48729E+01 19020   0.178E+02    0.263E+01
DAV:   9    -0.327970209837E+03   -0.16353E+01   -0.56450E+01 19731   0.822E+01    0.333E+01
DAV:  10    -0.324934235188E+03    0.30360E+01   -0.15558E+01 20217   0.486E+01    0.253E+01
DAV:  11    -0.325123234164E+03   -0.18900E+00   -0.61060E+00 19155   0.388E+01    0.175E+01
DAV:  12    -0.325893763689E+03   -0.77053E+00   -0.14498E+00 19875   0.153E+01    0.132E+01
DAV:  13    -0.327171725988E+03   -0.12780E+01   -0.38165E+00 19092   0.162E+01    0.918E+00
DAV:  14    -0.328176949238E+03   -0.10052E+01   -0.13587E+00 20136   0.193E+01    0.559E+00
DAV:  15    -0.328446576324E+03   -0.26963E+00   -0.66058E-01 19470   0.131E+01    0.325E+00
DAV:  16    -0.328656315981E+03   -0.20974E+00   -0.21426E-01 19011   0.141E+01    0.169E+00
DAV:  17    -0.328683548499E+03   -0.27233E-01   -0.74180E-02 20100   0.518E+00    0.129E+00
DAV:  18    -0.328709423059E+03   -0.25875E-01   -0.17537E-02 19848   0.373E+00    0.873E-01
DAV:  19    -0.328726545132E+03   -0.17122E-01   -0.14558E-02 19947   0.317E+00    0.659E-01
DAV:  20    -0.328741209641E+03   -0.14665E-01   -0.92382E-03 20055   0.250E+00    0.574E-01
DAV:  21    -0.328751754022E+03   -0.10544E-01   -0.54622E-03 20136   0.196E+00    0.503E-01
DAV:  22    -0.328774838654E+03   -0.23085E-01   -0.23761E-02 19290   0.500E+00    0.389E-01
DAV:  23    -0.328785737112E+03   -0.10898E-01   -0.19981E-02 20154   0.305E+00    0.301E-01
DAV:  24    -0.328790338675E+03   -0.46016E-02   -0.50368E-03 20136   0.151E+00    0.252E-01
DAV:  25    -0.328794129810E+03   -0.37911E-02   -0.26989E-03 19821   0.159E+00    0.195E-01
DAV:  26    -0.328796794789E+03   -0.26650E-02   -0.30943E-03 18228   0.144E+00    0.160E-01
DAV:  27    -0.328798216742E+03   -0.14220E-02   -0.14222E-03 17724   0.831E-01    0.130E-01
DAV:  28    -0.328799347261E+03   -0.11305E-02   -0.95212E-04 16851   0.967E-01    0.109E-01
DAV:  29    -0.328800126563E+03   -0.77930E-03   -0.68888E-04 15690   0.573E-01    0.942E-02
DAV:  30    -0.328801310271E+03   -0.11837E-02   -0.10368E-03 17076   0.103E+00    0.791E-02
DAV:  31    -0.328801958289E+03   -0.64802E-03   -0.74845E-04 14457   0.591E-01    0.741E-02
DAV:  32    -0.328802341967E+03   -0.38368E-03   -0.23026E-04 12468   0.422E-01    0.691E-02
DAV:  33    -0.328802739872E+03   -0.39790E-03   -0.18115E-04 11739   0.397E-01    0.648E-02
DAV:  34    -0.328803342350E+03   -0.60248E-03   -0.58987E-04 14682   0.621E-01    0.621E-02
DAV:  35    -0.328803485009E+03   -0.14266E-03   -0.16502E-04 10056   0.138E-01    0.605E-02
DAV:  36    -0.328803505077E+03   -0.20068E-04   -0.26322E-05  8463   0.440E-02    0.600E-02
DAV:  37    -0.328803743243E+03   -0.23817E-03   -0.70023E-05  9390   0.263E-01    0.614E-02
DAV:  38    -0.328803375632E+03    0.36761E-03   -0.10615E-04  9561   0.392E-01    0.607E-02
DAV:  39    -0.328803346198E+03    0.29435E-04   -0.14043E-05  7347   0.582E-02    0.606E-02
DAV:  40    -0.328803010790E+03    0.33541E-03   -0.10823E-04  9210   0.312E-01    0.611E-02
DAV:  41    -0.328802840041E+03    0.17075E-03   -0.65590E-05  8637   0.183E-01    0.607E-02
DAV:  42    -0.328802176507E+03    0.66353E-03   -0.58881E-04 12405   0.710E-01    0.601E-02
DAV:  43    -0.328801313246E+03    0.86326E-03   -0.14611E-03 16473   0.996E-01    0.588E-02
DAV:  44    -0.328801174376E+03    0.13887E-03   -0.35336E-04 10704   0.417E-01    0.504E-02
DAV:  45    -0.328799841467E+03    0.13329E-02   -0.39450E-03 18285   0.189E+00    0.649E-02
DAV:  46    -0.328800021739E+03   -0.18027E-03   -0.61360E-04 12657   0.213E-01    0.549E-02
DAV:  47    -0.328800106034E+03   -0.84295E-04   -0.32257E-05  8292   0.138E-01    0.529E-02
DAV:  48    -0.328800193740E+03   -0.87706E-04   -0.60244E-05  8976   0.231E-01    0.546E-02
DAV:  49    -0.328799694272E+03    0.49947E-03   -0.17148E-03 15762   0.131E+00    0.459E-02
DAV:  50    -0.328799849367E+03   -0.15510E-03   -0.44674E-04 12396   0.460E-01    0.314E-02
DAV:  51    -0.328799704471E+03    0.14490E-03   -0.37157E-04 12297   0.561E-01    0.319E-02
DAV:  52    -0.328799650076E+03    0.54395E-04   -0.33656E-04 11829   0.428E-01    0.306E-02
DAV:  53    -0.328799709051E+03   -0.58974E-04   -0.17428E-04 13179   0.296E-01    0.206E-02
DAV:  54    -0.328799709208E+03   -0.15710E-06   -0.13064E-04 10281   0.350E-01    0.424E-02
DAV:  55    -0.328799795840E+03   -0.86632E-04   -0.62165E-05  9174   0.214E-01    0.250E-02
DAV:  56    -0.328799822585E+03   -0.26746E-04   -0.36420E-05  8229   0.839E-02    0.190E-02
DAV:  57    -0.328799821124E+03    0.14614E-05   -0.23530E-05  7410   0.171E-01
   1 F= -.32879982E+03 E0= -.32879982E+03  d E =-.258751E-14  mag=    -1.0000
```

Its density was then held while many empty bands were found on other meshes. ε₂ is the sum of the squared dipoles of all the vertical transitions at each energy, broadened by Gaussians of 0.1 eV, since tetrahedra need too much memory in so large a cell. This treats electrons and holes as independent, so it has no excitons, no local fields and no transitions that need a phonon. These are the optical run's main settings.

```
ENCUT = 600
NBANDS = 281
ISMEAR = 0
SIGMA = 0.1
ISPIN = 2
LDAU = True
LDAUL = -1 2 2
LDAUU = 0.0 2.5 1.3
METAGGA = R2SCAN
LUSE_VDW = True
BPARAM = 11.95
CPARAM = 0.0093
ICHARG = 11
LOPTICS = True
OMEGAMAX = 120
NEDOS = 12001
CSHIFT = 1e-06
```

#### Convergence

On the 2×2×2 mesh VASP's real part begins with the static tensor:

```
  frequency dependent      REAL DIELECTRIC FUNCTION (independent particle, no local field effects) density-density
     E(ev)        X           Y           Z
    0.000000    3.010956    2.883204    2.837779
```

On the 3×3×3 mesh VASP's real part begins with the static tensor:

```
  frequency dependent      REAL DIELECTRIC FUNCTION (independent particle, no local field effects) density-density
     E(ev)        X           Y           Z
    0.000000    3.029371    2.909854    2.864483
```

| Mesh | Distinct points | Bands | Complete to (eV) | Least direct gap (eV) | ε₁(0) along x | Along y | Along z | Mean |
| --- | --- | --- | --- | --- | --- | --- | --- | --- |
| 2×2×2 | 8 | 285 | 26.22 | 1.074 | 3.011 | 2.883 | 2.837 | 2.910 |
| 3×3×3 | 14 | 300 | 27.78 | 1.075 | 3.029 | 2.910 | 2.864 | 2.934 |

A run is complete up to its top band's lowest level, measured from the valence top. VASP rounds the number of bands up to suit its processors, so two meshes can have unlike numbers. The finer mesh is the one used from here on. As a check, the static limit was also summed directly from the dipoles at the mesh's points, as ε = 1 + (8π e²/V) Σ w r²/ΔE, where r² is the squared dipole as a mean over x, y and z, with e² = 14.400 eV Å, V = 420.16 Å³ and w each point's weight with its spins. That gives 2.934, against 2.935 from VASP. Up to 24 eV, where both runs are complete, this sum is 2.738 on the coarser mesh and 2.736 on the finer. The table shows how this sum and the oscillator strengths build up with the transitions' energy.

| Up to (eV) | ε₁(0) so far | Electrons' worth of strength |
| --- | --- | --- |
| 2 | 1.034 | 0.03 |
| 3 | 1.137 | 0.22 |
| 4 | 1.194 | 0.43 |
| 5 | 1.256 | 0.83 |
| 6 | 1.377 | 1.96 |
| 7 | 1.522 | 3.84 |
| 8 | 1.718 | 7.21 |
| 9 | 1.886 | 10.90 |
| 10 | 2.069 | 15.93 |
| 12 | 2.286 | 23.73 |
| 14 | 2.375 | 28.30 |
| 16 | 2.460 | 34.15 |
| 18 | 2.541 | 41.26 |
| 20 | 2.610 | 48.86 |
| 22 | 2.675 | 57.57 |
| 24 | 2.736 | 67.32 |
| 26 | 2.786 | 76.88 |
| 28 | 2.830 | 86.61 |
| 30 | 2.859 | 94.14 |
| all | 2.934 | 130.23 |

A complete set of bands would give about the cell's 303 electrons, so 173 are missing, all in transitions above 27.78 eV. One electron's strength at the energy ΔE adds (4π e² ħ²/mV)/ΔE² = 3.28 eV²/ΔE² to the static permittivity. So the permittivity here is too low, by at most 173 × 3.28/27.78² = 0.73, and by less as far as those transitions lie higher.

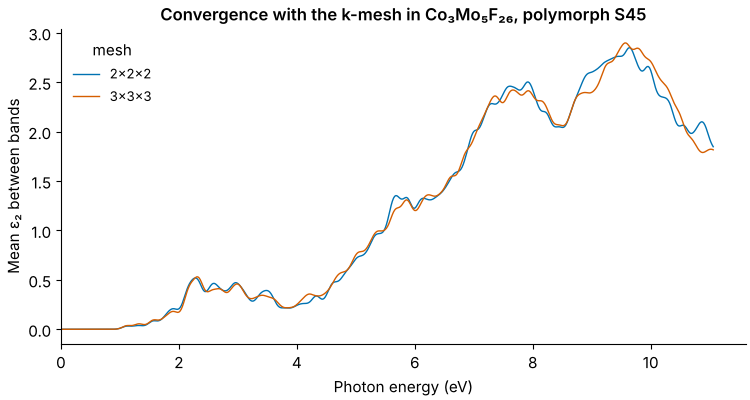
The mean ε₂ of transitions between bands on each k-mesh, as calculated, with no shift and no further smoothing.

#### The gap

The band edges were sought on the finer mesh and in a further run at the held density, at Γ and at the points where the band edges lay without a U. These are VASP's levels in eV round the gap, where the edges and the least direct gap lie.

```
 spin component 2
 k-point     1 :       0.0000   -0.3333    0.3333
  band No.  band energies     occupation
    151       2.6469      1.00000
    152       2.7450      1.00000
    153       3.8205      0.00000
    154       4.0573      0.00000
 spin component 2
 k-point     2 :       0.0000    0.0000    0.0000
  band No.  band energies     occupation
    151       2.6904      1.00000
    152       2.7220      1.00000
    153       3.8095      0.00000
    154       4.0559      0.00000
```

So r²SCAN+rVV10+U has the valence top at (0, -0.333, 0.333), spin 2 and the conduction bottom at Γ, spin 2, and its gap is 3.8095 − 2.7450 = 1.064 eV. The least direct gap is 1.075 eV, at (0, -0.333, 0.333), spin 2.

A semilocal functional tends to make gaps too narrow, so the levels were calculated again in the hybrid HSE06, with no U. A gap needs fewer k-points than a spectrum does. It was run at 500 eV on a 2×2×2 mesh, with the points where the band edges lay without a U added at no weight where the mesh lacks them. r²SCAN+U was run first with the same settings and no rVV10, to give the starting orbitals and a gap to compare with.

```
 spin component 1
 k-point     1 :       0.0000    0.0000    0.0000
  band No.  band energies     occupation
    150       0.5769      1.00000
    151       0.7953      1.00000
    152       4.8467      0.00000
    153       4.9575      0.00000
 k-point     2 :       0.5000    0.0000    0.0000
  band No.  band energies     occupation
    150       0.5983      1.00000
    151       0.7930      1.00000
    152       4.8508      0.00000
    153       4.9730      0.00000
 k-point     3 :       0.0000    0.5000    0.0000
  band No.  band energies     occupation
    150       0.5751      1.00000
    151       0.7854      1.00000
    152       4.8351      0.00000
    153       5.0045      0.00000
 k-point     4 :       0.5000    0.5000    0.0000
  band No.  band energies     occupation
    150       0.6752      1.00000
    151       0.7977      1.00000
    152       4.8196      0.00000
    153       4.9306      0.00000
 k-point     5 :       0.0000    0.0000    0.5000
  band No.  band energies     occupation
    150       0.6760      1.00000
    151       0.8425      1.00000
    152       4.8471      0.00000
    153       5.0583      0.00000
 k-point     6 :       0.5000    0.0000    0.5000
  band No.  band energies     occupation
    150       0.6709      1.00000
    151       0.9602      1.00000
    152       4.8486      0.00000
    153       5.0526      0.00000
 k-point     7 :       0.0000    0.5000    0.5000
  band No.  band energies     occupation
    150       0.6758      1.00000
    151       0.8619      1.00000
    152       4.8382      0.00000
    153       5.0708      0.00000
 k-point     8 :       0.5000    0.5000    0.5000
  band No.  band energies     occupation
    150       0.6855      1.00000
    151       0.9636      1.00000
    152       4.8214      0.00000
    153       4.9596      0.00000
 k-point     9 :       0.3333   -0.3333    0.3333
  band No.  band energies     occupation
    150       0.6388      1.00000
    151       0.8917      1.00000
    152       4.8322      0.00000
    153       5.0100      0.00000
 spin component 2
 k-point     1 :       0.0000    0.0000    0.0000
  band No.  band energies     occupation
    151       2.6806      1.00000
    152       2.7329      1.00000
    153       3.8112      0.00000
    154       4.0729      0.00000
 k-point     2 :       0.5000    0.0000    0.0000
  band No.  band energies     occupation
    151       2.6692      1.00000
    152       2.7111      1.00000
    153       3.8320      0.00000
    154       4.0620      0.00000
 k-point     3 :       0.0000    0.5000    0.0000
  band No.  band energies     occupation
    151       2.6496      1.00000
    152       2.7551      1.00000
    153       3.8298      0.00000
    154       4.0548      0.00000
 k-point     4 :       0.5000    0.5000    0.0000
  band No.  band energies     occupation
    151       2.6712      1.00000
    152       2.7000      1.00000
    153       3.8409      0.00000
    154       4.0443      0.00000
 k-point     5 :       0.0000    0.0000    0.5000
  band No.  band energies     occupation
    151       2.6586      1.00000
    152       2.7309      1.00000
    153       3.8091      0.00000
    154       4.0926      0.00000
 k-point     6 :       0.5000    0.0000    0.5000
  band No.  band energies     occupation
    151       2.6632      1.00000
    152       2.7052      1.00000
    153       3.8300      0.00000
    154       4.0842      0.00000
 k-point     7 :       0.0000    0.5000    0.5000
  band No.  band energies     occupation
    151       2.6458      1.00000
    152       2.7530      1.00000
    153       3.8270      0.00000
    154       4.0707      0.00000
 k-point     8 :       0.5000    0.5000    0.5000
  band No.  band energies     occupation
    151       2.6692      1.00000
    152       2.7007      1.00000
    153       3.8393      0.00000
    154       4.0640      0.00000
 k-point     9 :       0.3333   -0.3333    0.3333
  band No.  band energies     occupation
    151       2.6708      1.00000
    152       2.7156      1.00000
    153       3.8354      0.00000
    154       4.0644      0.00000
```

Its gap is 3.8091 − 2.7551 = 1.054 eV, and its least direct gap among these few points 1.074 eV. The hybrid then took these settings and cycles.

```
ENCUT = 500
NBANDS = 180
ISPIN = 2
GGA = PE
LHFCALC = True
HFSCREEN = 0.20787
PRECFOCK = Fast
```

```
       N       E                     dE             d eps       ncg     rms          rms(c)
DAV:   1    -0.264992970708E+03   -0.26499E+03   -0.39720E+00 11000   0.166E+01    0.194E+00
DAV:   2    -0.265037817517E+03   -0.44847E-01   -0.27096E-01 12480   0.448E+00    0.106E+00
DAV:   3    -0.265033590637E+03    0.42269E-02   -0.16092E-02 11680   0.183E+00    0.798E-01
DAV:   4    -0.265031982979E+03    0.16077E-02   -0.35797E-03  7280   0.878E-01    0.602E-01
DAV:   5    -0.265031484251E+03    0.49873E-03   -0.32607E-03  6420   0.560E-01    0.449E-01
DAV:   6    -0.265031358052E+03    0.12620E-03   -0.14645E-03  5160   0.426E-01    0.347E-01
DAV:   7    -0.265031356748E+03    0.13039E-05   -0.89287E-04  4220   0.403E-01
   1 F= -.26503136E+03 E0= -.26503136E+03  d E =-.837401E-76  mag=    -1.0000
```

These are its levels at every point that was run.

```
 spin component 1
 k-point     1 :       0.0000    0.0000    0.0000
  band No.  band energies     occupation
    150      -0.3674      1.00000
    151      -0.1267      1.00000
    152       5.0480      0.00000
    153       5.0933      0.00000
 k-point     2 :       0.5000    0.0000    0.0000
  band No.  band energies     occupation
    150      -0.3557      1.00000
    151      -0.0825      1.00000
    152       5.0689      0.00000
    153       5.0942      0.00000
 k-point     3 :       0.0000    0.5000    0.0000
  band No.  band energies     occupation
    150      -0.3296      1.00000
    151      -0.1403      1.00000
    152       5.0627      0.00000
    153       5.1216      0.00000
 k-point     4 :       0.5000    0.5000    0.0000
  band No.  band energies     occupation
    150      -0.2650      1.00000
    151      -0.0647      1.00000
    152       5.0307      0.00000
    153       5.0759      0.00000
 k-point     5 :       0.0000    0.0000    0.5000
  band No.  band energies     occupation
    150      -0.2711      1.00000
    151      -0.0520      1.00000
    152       5.0800      0.00000
    153       5.1714      0.00000
 k-point     6 :       0.5000    0.0000    0.5000
  band No.  band energies     occupation
    150      -0.2630      1.00000
    151       0.0979      1.00000
    152       5.0861      0.00000
    153       5.1624      0.00000
 k-point     7 :       0.0000    0.5000    0.5000
  band No.  band energies     occupation
    150      -0.2640      1.00000
    151      -0.0289      1.00000
    152       5.0756      0.00000
    153       5.1887      0.00000
 k-point     8 :       0.5000    0.5000    0.5000
  band No.  band energies     occupation
    150      -0.2128      1.00000
    151       0.0999      1.00000
    152       5.0561      0.00000
    153       5.0812      0.00000
 k-point     9 :       0.3333   -0.3333    0.3333
  band No.  band energies     occupation
    150      -0.2863      1.00000
    151       0.0163      1.00000
    152       5.0692      0.00000
    153       5.1297      0.00000
 spin component 2
 k-point     1 :       0.0000    0.0000    0.0000
  band No.  band energies     occupation
    151       1.9549      1.00000
    152       1.9990      1.00000
    153       4.1191      0.00000
    154       4.4154      0.00000
 k-point     2 :       0.5000    0.0000    0.0000
  band No.  band energies     occupation
    151       1.9341      1.00000
    152       1.9909      1.00000
    153       4.1472      0.00000
    154       4.4084      0.00000
 k-point     3 :       0.0000    0.5000    0.0000
  band No.  band energies     occupation
    151       1.9208      1.00000
    152       2.0227      1.00000
    153       4.1434      0.00000
    154       4.3992      0.00000
 k-point     4 :       0.5000    0.5000    0.0000
  band No.  band energies     occupation
    151       1.9377      1.00000
    152       1.9793      1.00000
    153       4.1608      0.00000
    154       4.3928      0.00000
 k-point     5 :       0.0000    0.0000    0.5000
  band No.  band energies     occupation
    151       1.9342      1.00000
    152       1.9968      1.00000
    153       4.1165      0.00000
    154       4.4394      0.00000
 k-point     6 :       0.5000    0.0000    0.5000
  band No.  band energies     occupation
    151       1.9291      1.00000
    152       1.9874      1.00000
    153       4.1443      0.00000
    154       4.4342      0.00000
 k-point     7 :       0.0000    0.5000    0.5000
  band No.  band energies     occupation
    151       1.9216      1.00000
    152       2.0199      1.00000
    153       4.1401      0.00000
    154       4.4194      0.00000
 k-point     8 :       0.5000    0.5000    0.5000
  band No.  band energies     occupation
    151       1.9420      1.00000
    152       1.9808      1.00000
    153       4.1584      0.00000
    154       4.4165      0.00000
 k-point     9 :       0.3333   -0.3333    0.3333
  band No.  band energies     occupation
    151       1.9429      1.00000
    152       1.9912      1.00000
    153       4.1521      0.00000
    154       4.4143      0.00000
```

The valence top lies at (0, 0.5, 0) in spin 2 and the conduction bottom at (0, 0, 0.5) in spin 2, so the gap is 4.1165 − 2.0227 = 2.094 eV. Among these points the least direct gap is 2.120 eV, at (0, 0, 0.5). At the same settings the hybrid thus changes the gap by +1.040 eV. Those settings, with no rVV10, a lower cutoff and fewer points, take the gap from r²SCAN+rVV10+U's 1.064 to 1.054 eV, which no error bar here covers. Against the gap of the spectrum's own bands, HSE06's lies 2.0938 − 1.0645 = 1.0293 eV higher. Moving all their empty levels up by that puts their least direct gap at 1.075 + 1.029 = 2.10 eV.

HSE06's gap in this composition was used in choosing U, so the two gaps aren't independent.

These are the gaps within each spin, from the levels of those two runs.

| Spin | r²SCAN+U (eV) | HSE06 (eV) | Change |
| --- | --- | --- | --- |
| 1 | 3.856 | 4.931 | +1.075 |
| 2 | 1.054 | 2.094 | +1.040 |

For an error bar both were run again on a 1×1×1 mesh. First r²SCAN+U, then HSE06:

```
 spin component 2
 k-point     2 :       0.3333   -0.3333    0.3333
  band No.  band energies     occupation
    151       2.7280      1.00000
    152       2.7674      1.00000
    153       3.8602      0.00000
    154       4.1112      0.00000
 spin component 2
 k-point     1 :       0.0000    0.0000    0.0000
  band No.  band energies     occupation
    151       2.7161      1.00000
    152       2.7584      1.00000
    153       3.8358      0.00000
    154       4.1175      0.00000
```

```
 spin component 2
 k-point     2 :       0.3333   -0.3333    0.3333
  band No.  band energies     occupation
    151       2.0520      1.00000
    152       2.0989      1.00000
    153       4.1721      0.00000
    154       4.4571      0.00000
 spin component 2
 k-point     1 :       0.0000    0.0000    0.0000
  band No.  band energies     occupation
    151       1.9794      1.00000
    152       2.0190      1.00000
    153       4.1646      0.00000
    154       4.4767      0.00000
```

Here the gaps are 3.8358 − 2.7674 = 1.068 eV and 4.1646 − 2.0989 = 2.066 eV, so the hybrid's change is +0.997 eV. HSE06's gaps on the two meshes differ by |2.0938 − 2.0657| = 0.0281 eV.

Heavy atoms' orbitals make up part of the band edges, so r²SCAN+U was also run with spinors and spin–orbit coupling, self-consistently on a 2×2×2 mesh with the points where the band edges lay without a U added, and with the spins along z. These are the edges without the coupling, and then with it, where each level holds one electron.

```
 spin component 2
 k-point     3 :       0.0000    0.5000    0.0000
  band No.  band energies     occupation
    151       2.6479      1.00000
    152       2.7506      1.00000
    153       3.8283      0.00000
    154       4.0508      0.00000
 spin component 2
 k-point     5 :       0.0000    0.0000    0.5000
  band No.  band energies     occupation
    151       2.6562      1.00000
    152       2.7278      1.00000
    153       3.8074      0.00000
    154       4.0899      0.00000
```

```
 k-point     3 :       0.0000    0.5000    0.0000
  band No.  band energies     occupation
    300       2.5370      1.00000
    301       2.5738      1.00000
    302       2.6460      1.00000
    303       2.7599      1.00000
    304       3.8072      0.00000
    305       4.0556      0.00000
    306       4.4497      0.00000
    307       4.8308      0.00000
 k-point     5 :       0.0000    0.0000    0.5000
  band No.  band energies     occupation
    300       2.4500      1.00000
    301       2.5295      1.00000
    302       2.6466      1.00000
    303       2.7388      1.00000
    304       3.7883      0.00000
    305       4.0746      0.00000
    306       4.6678      0.00000
    307       4.7582      0.00000
```

The gap goes from 3.8074 − 2.7506 = 1.057 eV to 3.7883 − 2.7599 = 1.028 eV, a change of -0.028 eV. Added to HSE06's gap, that gives 2.07 eV. The spectrum below leaves the coupling out.

#### Which transitions are allowed

A transition's oscillator strength along an axis is f = ΔE |r|² / (ħ²/2m), with r the dipole between its two states, read from VASP's file WAVEDER. It is added up over degenerate levels, for one spin. ħ²/2m is 3.810 eV Å². Here and below, physical constants are CODATA's. V1 is the highest filled band and C1 the lowest empty one. Here a transition counts as allowed if f reaches 0.05 along some axis, as forbidden if it stays under 0.001, and as weak in between. These are the lowest at the points of the further run, among those from at most the 11 highest filled bands to at most the 7 lowest empty ones, with r²SCAN+rVV10+U's own energies.

At (0, -0.333, 0.333):

| ΔE (eV) | Spin | From | To | r² along x, y, z (Å²) | f along x | f along y | f along z | Kind |
| --- | --- | --- | --- | --- | --- | --- | --- | --- |
| 1.075 | 2 | V1 (Mo d 65%, F p 24% and Co d 10%) | C1 (Mo d 76% and F p 20%) | 0.0101, 0.0032, 0.0004 | 0.0028 | 0.0009 | 0.0001 | weak |
| 1.174 | 2 | V2 (Mo d 68% and F p 23%) | C1 (Mo d 76% and F p 20%) | 0.0026, 0.0029, 0.0005 | 0.0008 | 0.0009 | 0.0002 | forbidden |
| 1.293 | 2 | V3 (Mo d 68% and F p 25%) | C1 (Mo d 76% and F p 20%) | 0.0037, 0.0005, 0.0062 | 0.0013 | 0.0002 | 0.0021 | weak |
| 1.312 | 2 | V1 (Mo d 65%, F p 24% and Co d 10%) | C2 (Mo d 77% and F p 19%) | 0.0010, 0.0040, 0.0006 | 0.0003 | 0.0014 | 0.0002 | weak |
| 1.346 | 2 | V4 (Mo d 68% and F p 24%) | C1 (Mo d 76% and F p 20%) | 0.0004, 0.0023, 0.0014 | 0.0001 | 0.0008 | 0.0005 | forbidden |
| 1.410 | 2 | V2 (Mo d 68% and F p 23%) | C2 (Mo d 77% and F p 19%) | 0.0004, 0.0009, 0.0004 | 0.0002 | 0.0003 | 0.0002 | forbidden |
| 1.488 | 2 | V5 (Mo d 67% and F p 27%) | C1 (Mo d 76% and F p 20%) | 0.0049, 0.0001, 0.0007 | 0.0019 | 0.0001 | 0.0003 | weak |
| 1.530 | 2 | V3 (Mo d 68% and F p 25%) | C2 (Mo d 77% and F p 19%) | 0.0000, 0.0000, 0.0005 | 0.0000 | 0.0000 | 0.0002 | forbidden |
| 1.583 | 2 | V4 (Mo d 68% and F p 24%) | C2 (Mo d 77% and F p 19%) | 0.0026, 0.0021, 0.0236 | 0.0011 | 0.0009 | 0.0098 | weak |
| 1.583 | 2 | V6 (Mo d 67% and F p 23%) | C1 (Mo d 76% and F p 20%) | 0.0055, 0.0018, 0.0006 | 0.0023 | 0.0008 | 0.0002 | weak |
| 1.667 | 2 | V7 (Mo d 54%, Co d 25% and F p 21%) | C1 (Mo d 76% and F p 20%) | 0.0024, 0.0012, 0.0008 | 0.0011 | 0.0005 | 0.0003 | weak |
| 1.725 | 2 | V5 (Mo d 67% and F p 27%) | C2 (Mo d 77% and F p 19%) | 0.0014, 0.0010, 0.0012 | 0.0006 | 0.0004 | 0.0006 | forbidden |

At Γ:

| ΔE (eV) | Spin | From | To | r² along x, y, z (Å²) | f along x | f along y | f along z | Kind |
| --- | --- | --- | --- | --- | --- | --- | --- | --- |
| 1.087 | 2 | V1 (Mo d 64%, F p 23% and Co d 12%) | C1 (Mo d 76% and F p 19%) | 0.0050, 0.0000, 0.0000 | 0.0014 | 0.0000 | 0.0000 | weak |
| 1.119 | 2 | V2 (Mo d 59%, F p 22% and Co d 19%) | C1 (Mo d 76% and F p 19%) | 0.0087, 0.0034, 0.0003 | 0.0026 | 0.0010 | 0.0001 | weak |
| 1.250 | 2 | V3 (Mo d 68% and F p 26%) | C1 (Mo d 76% and F p 19%) | 0.0041, 0.0000, 0.0006 | 0.0014 | 0.0000 | 0.0002 | weak |
| 1.334 | 2 | V1 (Mo d 64%, F p 23% and Co d 12%) | C2 (Mo d 75% and F p 20%) | 0.0006, 0.0001, 0.0000 | 0.0002 | 0.0000 | 0.0000 | forbidden |
| 1.352 | 2 | V4 (Mo d 61%, F p 24% and Co d 14%) | C1 (Mo d 76% and F p 19%) | 0.0003, 0.0038, 0.0003 | 0.0001 | 0.0014 | 0.0001 | weak |
| 1.366 | 2 | V2 (Mo d 59%, F p 22% and Co d 19%) | C2 (Mo d 75% and F p 20%) | 0.0004, 0.0010, 0.0002 | 0.0001 | 0.0003 | 0.0001 | forbidden |
| 1.442 | 2 | V5 (Mo d 67% and F p 27%) | C1 (Mo d 76% and F p 19%) | 0.0010, 0.0001, 0.0000 | 0.0004 | 0.0000 | 0.0000 | forbidden |
| 1.497 | 2 | V3 (Mo d 68% and F p 26%) | C2 (Mo d 75% and F p 20%) | 0.0009, 0.0052, 0.0004 | 0.0004 | 0.0020 | 0.0002 | weak |
| 1.560 | 2 | V6 (Mo d 59%, F p 21% and Co d 19%) | C1 (Mo d 76% and F p 19%) | 0.0002, 0.0009, 0.0013 | 0.0001 | 0.0004 | 0.0005 | forbidden |
| 1.582 | 2 | V7 (Mo d 63%, F p 22% and Co d 14%) | C1 (Mo d 76% and F p 19%) | 0.0001, 0.0014, 0.0024 | 0.0000 | 0.0006 | 0.0010 | weak |
| 1.599 | 2 | V4 (Mo d 61%, F p 24% and Co d 14%) | C2 (Mo d 75% and F p 20%) | 0.0035, 0.0030, 0.0012 | 0.0015 | 0.0013 | 0.0005 | weak |
| 1.688 | 2 | V5 (Mo d 67% and F p 27%) | C2 (Mo d 75% and F p 20%) | 0.0000, 0.0011, 0.0025 | 0.0000 | 0.0005 | 0.0011 | weak |

At (0.333, -0.333, 0.333):

| ΔE (eV) | Spin | From | To | r² along x, y, z (Å²) | f along x | f along y | f along z | Kind |
| --- | --- | --- | --- | --- | --- | --- | --- | --- |
| 1.123 | 2 | V1 (Mo d 70% and F p 24%) | C1 (Mo d 77% and F p 20%) | 0.0040, 0.0127, 0.0001 | 0.0012 | 0.0037 | 0.0000 | weak |
| 1.169 | 2 | V2 (Mo d 69% and F p 24%) | C1 (Mo d 77% and F p 20%) | 0.0006, 0.0008, 0.0000 | 0.0002 | 0.0003 | 0.0000 | forbidden |
| 1.306 | 2 | V3 (Mo d 69% and F p 26%) | C1 (Mo d 77% and F p 20%) | 0.0035, 0.0006, 0.0042 | 0.0012 | 0.0002 | 0.0015 | weak |
| 1.340 | 2 | V1 (Mo d 70% and F p 24%) | C2 (Mo d 78% and F p 19%) | 0.0057, 0.0055, 0.0003 | 0.0020 | 0.0019 | 0.0001 | weak |
| 1.381 | 2 | V4 (Mo d 70% and F p 24%) | C1 (Mo d 77% and F p 20%) | 0.0000, 0.0037, 0.0015 | 0.0000 | 0.0014 | 0.0006 | weak |
| 1.386 | 2 | V2 (Mo d 69% and F p 24%) | C2 (Mo d 78% and F p 19%) | 0.0009, 0.0002, 0.0003 | 0.0003 | 0.0001 | 0.0001 | forbidden |
| 1.524 | 2 | V3 (Mo d 69% and F p 26%) | C2 (Mo d 78% and F p 19%) | 0.0017, 0.0001, 0.0011 | 0.0007 | 0.0000 | 0.0004 | forbidden |
| 1.532 | 2 | V5 (Mo d 68% and F p 26%) | C1 (Mo d 77% and F p 20%) | 0.0111, 0.0017, 0.0001 | 0.0045 | 0.0007 | 0.0001 | weak |
| 1.599 | 2 | V4 (Mo d 70% and F p 24%) | C2 (Mo d 78% and F p 19%) | 0.0116, 0.0015, 0.0087 | 0.0049 | 0.0006 | 0.0036 | weak |
| 1.600 | 2 | V6 (Mo d 67% and F p 23%) | C1 (Mo d 77% and F p 20%) | 0.0029, 0.0029, 0.0047 | 0.0012 | 0.0012 | 0.0020 | weak |
| 1.663 | 2 | V7 (Mo d 52%, Co d 26% and F p 20%) | C1 (Mo d 77% and F p 20%) | 0.0016, 0.0013, 0.0015 | 0.0007 | 0.0006 | 0.0007 | forbidden |
| 1.750 | 2 | V5 (Mo d 68% and F p 26%) | C2 (Mo d 78% and F p 19%) | 0.0033, 0.0059, 0.0016 | 0.0015 | 0.0027 | 0.0007 | weak |

The lowest transition, at (0, -0.333, 0.333), goes from Mo d 65%, F p 24% and Co d 10% to Mo d 76% and F p 20%. It is weak, with f = 0.003 along x. None of the transitions listed is allowed.

#### The spectrum

These are rows of VASP's imaginary part, every 0.1 eV and then every 0.5, on the 3×3×3 mesh, from just under the gap, before any shift.

```
  frequency dependent IMAGINARY DIELECTRIC FUNCTION (independent particle, no local field effects) density-density
     E(ev)      X         Y         Z
    0.800000    0.000009    0.000004    0.000000
    0.900000    0.000954    0.000573    0.000023
    1.000000    0.015525    0.013929    0.000442
    1.100000    0.045325    0.056341    0.002598
    1.200000    0.051124    0.046854    0.014472
    1.300000    0.077561    0.049141    0.033251
    1.400000    0.065028    0.050449    0.031624
    1.500000    0.099625    0.041097    0.069974
    1.600000    0.122451    0.052887    0.111080
    1.700000    0.116984    0.113854    0.074130
    1.800000    0.159053    0.225634    0.054087
    1.900000    0.152120    0.351576    0.044564
    2.000000    0.219628    0.236779    0.061622
    2.100000    0.496895    0.163585    0.256871
    2.200000    0.580395    0.226333    0.581140
    2.300000    0.588070    0.446703    0.560527
    2.400000    0.462456    0.483423    0.404599
    2.500000    0.418109    0.347414    0.368536
    2.600000    0.568863    0.315376    0.332690
    2.700000    0.579220    0.348514    0.298604
    2.800000    0.482208    0.356768    0.274516
    2.900000    0.528151    0.406694    0.320732
    3.000000    0.569728    0.479832    0.317781
    3.100000    0.493668    0.381921    0.266322
    3.200000    0.399619    0.274850    0.269994
    3.300000    0.388949    0.319931    0.262871
    3.400000    0.434221    0.342451    0.248280
    3.500000    0.427376    0.341918    0.221954
    3.600000    0.338234    0.356884    0.242439
    3.700000    0.233054    0.281390    0.249933
    3.800000    0.181726    0.218436    0.257204
    3.900000    0.175955    0.235979    0.251826
    4.000000    0.179843    0.223823    0.347786
    4.100000    0.188415    0.250289    0.487942
    4.200000    0.222385    0.339814    0.508999
    4.300000    0.272956    0.353782    0.396438
    4.400000    0.319423    0.360036    0.339704
    4.500000    0.401426    0.412616    0.323322
    4.600000    0.553841    0.478862    0.343930
    4.700000    0.597077    0.628782    0.424349
    4.800000    0.529126    0.724216    0.489238
    4.900000    0.557780    0.763737    0.592741
    5.000000    0.749762    0.840036    0.665704
    5.100000    0.836063    0.859385    0.662581
    5.200000    0.958948    0.844168    0.700837
    5.300000    1.036134    0.934307    0.870600
    5.400000    1.017547    0.916941    1.061900
    5.500000    1.130911    0.846217    1.048676
    5.600000    1.323404    0.994077    1.080820
    5.700000    1.420719    1.106713    1.142279
    5.800000    1.378869    1.271950    1.171500
    5.900000    1.257138    1.361911    1.254397
    6.000000    1.178589    1.265291    1.155482
    6.100000    1.313803    1.397170    1.115057
    6.200000    1.508843    1.402966    1.167437
    6.300000    1.566871    1.314660    1.167324
    6.400000    1.676537    1.264910    1.130750
    6.500000    1.792797    1.252365    1.246909
    6.600000    1.847773    1.324913    1.444478
    6.700000    1.807910    1.423681    1.452505
    6.800000    1.820131    1.541081    1.748866
    6.900000    1.820981    1.656546    1.970839
    7.000000    2.015646    1.828858    1.951564
    7.100000    2.294502    1.994282    1.934977
    7.200000    2.551932    2.083458    1.952924
    7.300000    2.787076    2.197456    1.999310
    7.400000    2.819595    2.264465    1.950936
    7.500000    2.702667    2.166780    2.011553
    7.600000    2.851159    2.144929    2.189906
    7.700000    2.854789    2.195585    2.210772
    7.800000    2.644217    2.278124    2.178756
    7.900000    2.592433    2.532566    2.117489
    8.000000    2.476307    2.579245    2.059815
    8.100000    2.386006    2.432759    2.116437
    8.200000    2.390151    2.257258    2.188373
    8.300000    2.320879    2.157260    1.965972
    8.400000    2.311801    2.119589    1.809872
    8.500000    2.264684    2.101131    1.811794
    8.600000    2.337718    2.075038    1.940172
    8.700000    2.492407    2.094061    2.308071
    8.800000    2.477370    2.106864    2.536561
    8.900000    2.512342    2.111830    2.571462
    9.000000    2.526444    2.135167    2.533428
    9.100000    2.626472    2.241726    2.519514
    9.200000    2.799667    2.404114    2.649078
    9.300000    2.909191    2.390342    2.805952
    9.400000    2.908311    2.443637    2.915428
    9.500000    3.004474    2.610458    2.962482
    9.600000    2.995216    2.678432    3.005165
    9.700000    2.896205    2.684326    2.908469
    9.800000    2.916701    2.689601    2.915299
    9.900000    2.827950    2.731297    2.719849
   10.000000    2.877424    2.731643    2.527207
   10.100000    2.733395    2.667242    2.396841
   10.200000    2.468918    2.633139    2.405677
   10.300000    2.339078    2.536312    2.385524
   10.400000    2.256081    2.416287    2.183365
   10.500000    2.148058    2.207064    2.151727
   10.600000    1.989273    1.971544    2.067163
   10.700000    1.865909    1.937408    1.964681
   10.800000    1.732114    1.925991    1.817392
   10.900000    1.696910    1.861851    1.804649
   11.000000    1.716348    1.864734    1.899707
   11.500000    1.438863    1.604454    1.510513
   12.000000    1.195265    1.334104    1.224399
   12.500000    0.847835    0.984722    0.823776
   13.000000    0.723755    0.844837    0.797429
   13.500000    0.820744    0.877439    0.847633
   14.000000    0.904597    0.895995    0.950275
   14.500000    0.874206    0.915922    0.958835
   15.000000    0.992903    1.011611    1.043517
   15.500000    0.973693    1.092359    1.132639
   16.000000    0.967328    1.128717    1.190346
   16.500000    0.996477    1.141248    1.144077
   17.000000    0.981278    1.119672    1.131763
   17.500000    0.993292    1.130340    1.097528
   18.000000    0.990821    1.067596    1.082362
   18.500000    1.012158    1.032044    1.029543
   19.000000    0.976482    1.040723    1.040994
   19.500000    0.964574    0.988412    1.061999
   20.000000    1.046070    1.022110    1.086295
   20.500000    1.055286    1.004651    1.061328
   21.000000    1.050652    1.019279    1.049174
   21.500000    1.105604    1.079774    1.122323
   22.000000    1.103815    1.088505    1.082752
   22.500000    1.076773    1.159044    1.063853
   23.000000    1.146047    1.112700    1.046589
   23.500000    1.145206    1.084490    1.026728
```

Every transition under 30 eV was moved up by the 1.029 eV that brings the gap to HSE06's, with its dipole kept, and ε₁ was found again. That takes the mean static permittivity from 2.93 to 2.72, with principal values from 2.66 to 2.80.

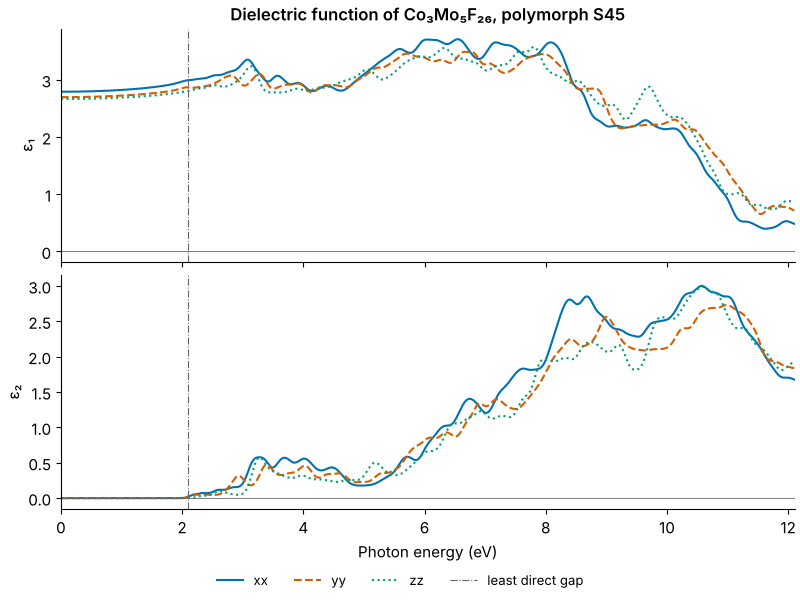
The real (top) and imaginary (bottom) diagonal parts of the dielectric tensor from independent transitions in r²SCAN+rVV10+U, moved up by 1.03 eV to HSE06's gap, smoothed by 0.05 eV.

The table gives the tensor that results, in the axes above, each value as a mean over 0.02 eV. The complex index is n + ik = √ε, the absorption coefficient is α = 4πk/λ, and the reflectance face on is |(√ε − 1)/(√ε + 1)|². In the table n, k and α are those of the mean of the tensor's diagonal, and R is the mean over its three principal polarisations.

| Energy (eV) | ε₁ xx | ε₁ yy | ε₁ zz | ε₁ xy | ε₁ xz | ε₁ yz | ε₂ xx | ε₂ yy | ε₂ zz | ε₂ xy | ε₂ xz | ε₂ yz | n | k | α (1/µm) | R (%) |
| --- | --- | --- | --- | --- | --- | --- | --- | --- | --- | --- | --- | --- | --- | --- | --- | --- |
| 0.0 | 2.79 | 2.70 | 2.67 | 0.02 | 0.01 | 0.02 | 0.00 | 0.00 | 0.00 | 0.00 | 0.00 | 0.00 | 1.649 | 0.000 | 0.00 | 6.0 |
| 0.5 | 2.80 | 2.70 | 2.67 | 0.02 | 0.01 | 0.02 | 0.00 | 0.00 | 0.00 | 0.00 | 0.00 | 0.00 | 1.651 | 0.000 | 0.00 | 6.0 |
| 1.0 | 2.82 | 2.72 | 2.69 | 0.02 | 0.02 | 0.02 | 0.00 | 0.00 | 0.00 | 0.00 | 0.00 | 0.00 | 1.657 | 0.000 | 0.00 | 6.1 |
| 1.2 | 2.84 | 2.74 | 2.70 | 0.02 | 0.02 | 0.02 | 0.00 | 0.00 | 0.00 | 0.00 | 0.00 | 0.00 | 1.661 | 0.000 | 0.00 | 6.2 |
| 1.3 | 2.85 | 2.74 | 2.71 | 0.02 | 0.02 | 0.02 | 0.00 | 0.00 | 0.00 | 0.00 | 0.00 | 0.00 | 1.663 | 0.000 | 0.00 | 6.2 |
| 1.4 | 2.86 | 2.75 | 2.72 | 0.02 | 0.02 | 0.02 | 0.00 | 0.00 | 0.00 | 0.00 | 0.00 | 0.00 | 1.666 | 0.000 | 0.00 | 6.2 |
| 1.5 | 2.87 | 2.76 | 2.72 | 0.02 | 0.02 | 0.02 | 0.00 | 0.00 | 0.00 | 0.00 | 0.00 | 0.00 | 1.669 | 0.000 | 0.00 | 6.3 |
| 1.6 | 2.88 | 2.77 | 2.73 | 0.02 | 0.02 | 0.02 | 0.00 | 0.00 | 0.00 | 0.00 | 0.00 | 0.00 | 1.672 | 0.000 | 0.00 | 6.3 |
| 1.7 | 2.90 | 2.79 | 2.74 | 0.02 | 0.02 | 0.02 | 0.00 | 0.00 | 0.00 | 0.00 | 0.00 | 0.00 | 1.676 | 0.000 | 0.00 | 6.4 |
| 1.8 | 2.92 | 2.80 | 2.76 | 0.02 | 0.02 | 0.02 | 0.00 | 0.00 | 0.00 | 0.00 | 0.00 | 0.00 | 1.681 | 0.000 | 0.00 | 6.4 |
| 1.9 | 2.94 | 2.82 | 2.77 | 0.02 | 0.02 | 0.02 | 0.00 | 0.00 | 0.00 | 0.00 | 0.00 | 0.00 | 1.686 | 0.000 | 0.00 | 6.5 |
| 2.0 | 2.97 | 2.85 | 2.79 | 0.01 | 0.02 | 0.02 | 0.00 | 0.00 | 0.00 | 0.00 | 0.00 | 0.00 | 1.694 | 0.000 | 0.00 | 6.6 |
| 2.1 | 3.00 | 2.88 | 2.81 | 0.02 | 0.02 | 0.03 | 0.00 | 0.00 | 0.00 | 0.00 | 0.00 | 0.00 | 1.701 | 0.000 | 0.00 | 6.7 |
| 2.2 | 3.00 | 2.86 | 2.83 | 0.04 | 0.02 | 0.03 | 0.05 | 0.05 | 0.01 | 0.00 | 0.00 | 0.00 | 1.702 | 0.011 | 0.25 | 6.8 |
| 2.3 | 3.02 | 2.88 | 2.85 | 0.03 | 0.02 | 0.03 | 0.07 | 0.04 | 0.03 | 0.01 | -0.01 | 0.00 | 1.708 | 0.014 | 0.33 | 6.8 |
| 2.4 | 3.02 | 2.89 | 2.87 | 0.02 | 0.03 | 0.04 | 0.07 | 0.05 | 0.03 | 0.01 | -0.01 | 0.00 | 1.711 | 0.015 | 0.37 | 6.9 |
| 2.5 | 3.08 | 2.92 | 2.91 | 0.02 | 0.03 | 0.04 | 0.08 | 0.04 | 0.05 | 0.00 | 0.00 | 0.01 | 1.723 | 0.017 | 0.43 | 7.1 |
| 2.6 | 3.08 | 2.97 | 2.90 | 0.03 | 0.03 | 0.03 | 0.13 | 0.05 | 0.11 | 0.01 | 0.01 | 0.01 | 1.727 | 0.027 | 0.72 | 7.1 |
| 2.7 | 3.10 | 3.04 | 2.87 | 0.04 | 0.03 | 0.04 | 0.11 | 0.09 | 0.09 | 0.02 | 0.01 | 0.01 | 1.734 | 0.027 | 0.75 | 7.2 |
| 2.8 | 3.15 | 3.09 | 2.91 | 0.05 | 0.04 | 0.03 | 0.15 | 0.19 | 0.06 | 0.04 | 0.01 | 0.03 | 1.746 | 0.038 | 1.07 | 7.4 |
| 2.9 | 3.17 | 3.03 | 2.97 | 0.01 | 0.03 | 0.02 | 0.15 | 0.33 | 0.05 | 0.09 | 0.02 | 0.03 | 1.749 | 0.050 | 1.48 | 7.5 |
| 3.0 | 3.29 | 2.88 | 3.07 | -0.06 | 0.02 | 0.01 | 0.18 | 0.29 | 0.05 | 0.07 | 0.01 | 0.03 | 1.756 | 0.049 | 1.49 | 7.6 |
| 3.1 | 3.39 | 2.93 | 3.24 | -0.09 | 0.04 | 0.01 | 0.41 | 0.17 | 0.17 | 0.01 | 0.00 | 0.01 | 1.787 | 0.070 | 2.19 | 8.0 |
| 3.2 | 3.20 | 3.06 | 3.22 | -0.06 | 0.05 | 0.01 | 0.58 | 0.19 | 0.51 | -0.03 | 0.01 | 0.02 | 1.781 | 0.121 | 3.92 | 8.1 |
| 3.3 | 3.08 | 3.13 | 2.90 | -0.05 | 0.06 | 0.00 | 0.58 | 0.37 | 0.60 | -0.05 | 0.04 | 0.01 | 1.749 | 0.148 | 4.94 | 7.7 |
| 3.4 | 2.94 | 2.93 | 2.77 | -0.01 | 0.04 | 0.01 | 0.52 | 0.51 | 0.44 | -0.06 | 0.05 | 0.00 | 1.704 | 0.144 | 4.97 | 7.0 |
| 3.5 | 3.03 | 2.83 | 2.79 | -0.02 | 0.03 | 0.01 | 0.39 | 0.38 | 0.37 | -0.02 | 0.06 | 0.01 | 1.702 | 0.112 | 3.99 | 6.9 |
| 3.6 | 3.09 | 2.88 | 2.77 | -0.07 | 0.01 | 0.00 | 0.53 | 0.32 | 0.34 | -0.07 | 0.06 | 0.01 | 1.711 | 0.117 | 4.26 | 7.1 |
| 3.7 | 2.97 | 2.92 | 2.79 | -0.02 | -0.01 | -0.01 | 0.59 | 0.34 | 0.31 | -0.15 | 0.07 | -0.01 | 1.705 | 0.120 | 4.51 | 7.0 |
| 3.8 | 2.90 | 2.91 | 2.82 | 0.09 | -0.04 | 0.01 | 0.51 | 0.36 | 0.28 | -0.14 | 0.03 | -0.02 | 1.700 | 0.112 | 4.32 | 6.9 |
| 3.9 | 2.96 | 2.95 | 2.85 | 0.14 | 0.00 | 0.02 | 0.50 | 0.38 | 0.31 | -0.09 | 0.00 | 0.00 | 1.713 | 0.116 | 4.58 | 7.1 |
| 4.0 | 2.91 | 2.90 | 2.82 | 0.16 | 0.02 | 0.00 | 0.57 | 0.47 | 0.33 | 0.01 | 0.03 | -0.02 | 1.701 | 0.134 | 5.44 | 7.0 |
| 4.1 | 2.80 | 2.77 | 2.81 | 0.07 | 0.00 | 0.03 | 0.53 | 0.43 | 0.28 | 0.06 | 0.04 | -0.03 | 1.676 | 0.123 | 5.09 | 6.6 |
| 4.2 | 2.81 | 2.80 | 2.85 | 0.03 | -0.01 | 0.04 | 0.42 | 0.29 | 0.27 | 0.01 | 0.03 | -0.01 | 1.681 | 0.096 | 4.10 | 6.6 |
| 4.3 | 2.87 | 2.91 | 2.86 | 0.06 | -0.01 | 0.05 | 0.38 | 0.30 | 0.27 | -0.01 | 0.04 | -0.01 | 1.699 | 0.093 | 4.04 | 6.8 |
| 4.4 | 2.91 | 2.90 | 2.88 | 0.08 | -0.03 | 0.04 | 0.42 | 0.35 | 0.25 | 0.03 | 0.03 | 0.01 | 1.705 | 0.100 | 4.44 | 6.9 |
| 4.5 | 2.85 | 2.90 | 2.90 | 0.03 | -0.04 | 0.03 | 0.44 | 0.34 | 0.23 | 0.05 | 0.01 | 0.00 | 1.702 | 0.099 | 4.53 | 6.9 |
| 4.6 | 2.80 | 2.90 | 2.96 | 0.03 | -0.02 | 0.04 | 0.37 | 0.36 | 0.23 | 0.00 | -0.02 | 0.01 | 1.702 | 0.094 | 4.37 | 6.9 |
| 4.7 | 2.83 | 2.86 | 2.98 | 0.06 | 0.00 | 0.03 | 0.26 | 0.31 | 0.25 | 0.02 | -0.01 | 0.01 | 1.702 | 0.081 | 3.85 | 6.8 |
| 4.8 | 2.92 | 2.91 | 3.02 | 0.04 | 0.01 | 0.02 | 0.19 | 0.22 | 0.26 | 0.03 | -0.01 | 0.00 | 1.719 | 0.065 | 3.16 | 7.0 |
| 4.9 | 3.01 | 3.00 | 3.07 | 0.04 | 0.01 | 0.02 | 0.18 | 0.23 | 0.25 | 0.03 | 0.01 | -0.01 | 1.742 | 0.063 | 3.11 | 7.4 |
| 5.0 | 3.09 | 3.05 | 3.18 | 0.03 | 0.01 | 0.05 | 0.18 | 0.23 | 0.31 | 0.03 | 0.01 | -0.02 | 1.764 | 0.067 | 3.41 | 7.7 |
| 5.1 | 3.18 | 3.14 | 3.18 | 0.02 | 0.02 | 0.06 | 0.18 | 0.24 | 0.46 | 0.03 | 0.01 | 0.00 | 1.782 | 0.082 | 4.23 | 8.0 |
| 5.2 | 3.27 | 3.22 | 3.06 | 0.02 | 0.02 | 0.06 | 0.21 | 0.31 | 0.52 | 0.04 | 0.03 | 0.02 | 1.787 | 0.097 | 5.13 | 8.1 |
| 5.3 | 3.35 | 3.21 | 2.99 | 0.01 | 0.02 | 0.04 | 0.26 | 0.36 | 0.43 | 0.03 | 0.04 | 0.02 | 1.786 | 0.098 | 5.25 | 8.1 |
| 5.4 | 3.41 | 3.26 | 3.05 | 0.00 | 0.00 | 0.05 | 0.31 | 0.35 | 0.35 | 0.03 | 0.05 | 0.01 | 1.802 | 0.094 | 5.13 | 8.3 |
| 5.5 | 3.50 | 3.33 | 3.13 | -0.01 | -0.02 | 0.06 | 0.36 | 0.40 | 0.32 | 0.03 | 0.04 | 0.02 | 1.824 | 0.099 | 5.52 | 8.6 |
| 5.6 | 3.56 | 3.41 | 3.23 | -0.02 | -0.02 | 0.06 | 0.51 | 0.45 | 0.33 | 0.02 | 0.03 | 0.04 | 1.847 | 0.116 | 6.59 | 9.0 |
| 5.7 | 3.49 | 3.47 | 3.32 | -0.04 | -0.03 | 0.05 | 0.60 | 0.59 | 0.40 | 0.01 | 0.03 | 0.05 | 1.857 | 0.143 | 8.24 | 9.2 |
| 5.8 | 3.46 | 3.43 | 3.37 | -0.03 | -0.03 | 0.02 | 0.55 | 0.70 | 0.47 | -0.06 | 0.00 | 0.05 | 1.856 | 0.155 | 9.13 | 9.3 |
| 5.9 | 3.60 | 3.40 | 3.42 | 0.02 | -0.02 | 0.02 | 0.53 | 0.75 | 0.56 | -0.04 | 0.00 | 0.03 | 1.871 | 0.163 | 9.77 | 9.5 |
| 6.0 | 3.72 | 3.40 | 3.40 | -0.02 | -0.01 | 0.02 | 0.70 | 0.81 | 0.66 | -0.03 | -0.01 | 0.04 | 1.882 | 0.192 | 11.66 | 9.8 |
| 6.1 | 3.69 | 3.32 | 3.39 | 0.00 | 0.02 | 0.01 | 0.82 | 0.87 | 0.66 | -0.10 | -0.01 | 0.03 | 1.874 | 0.209 | 12.94 | 9.7 |
| 6.2 | 3.70 | 3.33 | 3.47 | 0.07 | 0.05 | 0.01 | 0.92 | 0.83 | 0.68 | -0.11 | 0.03 | 0.03 | 1.883 | 0.215 | 13.54 | 9.9 |
| 6.3 | 3.65 | 3.36 | 3.57 | 0.13 | 0.03 | 0.00 | 1.02 | 0.92 | 0.81 | -0.09 | 0.09 | 0.00 | 1.893 | 0.242 | 15.45 | 10.2 |
| 6.4 | 3.61 | 3.29 | 3.52 | 0.17 | -0.05 | 0.02 | 1.02 | 0.93 | 1.03 | -0.03 | 0.11 | -0.02 | 1.882 | 0.264 | 17.11 | 10.1 |
| 6.5 | 3.71 | 3.32 | 3.38 | 0.17 | -0.09 | 0.06 | 1.08 | 0.85 | 1.06 | 0.06 | 0.06 | -0.04 | 1.882 | 0.265 | 17.49 | 10.1 |
| 6.6 | 3.71 | 3.49 | 3.38 | 0.10 | -0.11 | 0.11 | 1.27 | 0.93 | 1.05 | 0.11 | 0.04 | -0.02 | 1.899 | 0.285 | 19.08 | 10.5 |
| 6.7 | 3.57 | 3.48 | 3.35 | 0.02 | -0.13 | 0.14 | 1.41 | 1.09 | 1.14 | 0.09 | -0.01 | 0.03 | 1.889 | 0.321 | 21.82 | 10.6 |
| 6.8 | 3.41 | 3.51 | 3.32 | 0.02 | -0.11 | 0.14 | 1.40 | 1.20 | 1.16 | 0.03 | -0.07 | 0.11 | 1.877 | 0.333 | 22.97 | 10.5 |
| 6.9 | 3.34 | 3.34 | 3.27 | 0.05 | -0.07 | 0.05 | 1.30 | 1.38 | 1.24 | 0.01 | -0.09 | 0.16 | 1.856 | 0.352 | 24.64 | 10.3 |
| 7.0 | 3.44 | 3.25 | 3.14 | 0.08 | -0.03 | 0.00 | 1.18 | 1.27 | 1.20 | 0.01 | -0.11 | 0.11 | 1.841 | 0.331 | 23.49 | 10.0 |
| 7.1 | 3.63 | 3.31 | 3.19 | 0.11 | 0.02 | 0.02 | 1.25 | 1.35 | 1.11 | 0.05 | -0.09 | 0.07 | 1.867 | 0.331 | 23.84 | 10.3 |
| 7.2 | 3.67 | 3.18 | 3.26 | 0.09 | 0.02 | 0.03 | 1.46 | 1.41 | 1.15 | 0.10 | -0.05 | 0.11 | 1.870 | 0.358 | 26.13 | 10.6 |
| 7.3 | 3.61 | 3.11 | 3.25 | 0.04 | 0.00 | 0.00 | 1.55 | 1.34 | 1.17 | 0.11 | -0.04 | 0.12 | 1.859 | 0.365 | 27.00 | 10.5 |
| 7.4 | 3.61 | 3.14 | 3.30 | 0.03 | 0.00 | -0.03 | 1.65 | 1.27 | 1.13 | 0.09 | -0.03 | 0.13 | 1.866 | 0.362 | 27.15 | 10.6 |
| 7.5 | 3.56 | 3.21 | 3.46 | 0.03 | -0.03 | -0.10 | 1.77 | 1.25 | 1.19 | 0.11 | -0.03 | 0.09 | 1.884 | 0.373 | 28.32 | 10.9 |
| 7.6 | 3.46 | 3.33 | 3.51 | -0.03 | -0.06 | -0.09 | 1.84 | 1.29 | 1.40 | 0.14 | -0.06 | 0.02 | 1.895 | 0.399 | 30.74 | 11.3 |
| 7.7 | 3.39 | 3.38 | 3.46 | -0.11 | -0.06 | -0.05 | 1.81 | 1.40 | 1.45 | 0.06 | -0.15 | 0.00 | 1.892 | 0.410 | 32.03 | 11.3 |
| 7.8 | 3.41 | 3.42 | 3.62 | -0.05 | 0.04 | -0.05 | 1.82 | 1.51 | 1.62 | -0.03 | -0.20 | -0.01 | 1.916 | 0.430 | 33.99 | 11.8 |
| 7.9 | 3.47 | 3.45 | 3.44 | 0.01 | 0.11 | 0.00 | 1.82 | 1.62 | 1.96 | -0.02 | -0.15 | -0.04 | 1.916 | 0.470 | 37.61 | 12.2 |
| 8.0 | 3.62 | 3.45 | 3.20 | 0.03 | 0.12 | 0.04 | 1.93 | 1.78 | 1.96 | 0.01 | -0.14 | 0.01 | 1.916 | 0.493 | 39.99 | 12.4 |
| 8.1 | 3.67 | 3.39 | 3.11 | 0.02 | 0.20 | 0.01 | 2.21 | 1.95 | 1.94 | 0.03 | -0.14 | 0.04 | 1.916 | 0.531 | 43.56 | 12.8 |
| 8.2 | 3.59 | 3.27 | 3.07 | -0.01 | 0.27 | 0.01 | 2.48 | 2.06 | 1.94 | 0.02 | -0.04 | 0.00 | 1.906 | 0.567 | 47.11 | 13.0 |
| 8.3 | 3.38 | 3.19 | 3.01 | -0.02 | 0.25 | 0.05 | 2.73 | 2.16 | 1.99 | -0.03 | 0.08 | 0.02 | 1.887 | 0.608 | 51.12 | 13.3 |
| 8.4 | 3.05 | 3.01 | 2.93 | 0.06 | 0.17 | 0.04 | 2.84 | 2.27 | 1.97 | -0.10 | 0.16 | 0.06 | 1.846 | 0.639 | 54.42 | 13.2 |
| 8.5 | 2.85 | 2.84 | 2.99 | 0.19 | 0.07 | 0.03 | 2.72 | 2.20 | 1.97 | -0.04 | 0.14 | 0.07 | 1.815 | 0.633 | 54.54 | 12.8 |
| 8.6 | 2.82 | 2.83 | 2.96 | 0.20 | 0.06 | 0.00 | 2.79 | 2.14 | 2.15 | 0.09 | 0.12 | 0.11 | 1.815 | 0.650 | 56.68 | 13.0 |
| 8.7 | 2.53 | 2.85 | 2.79 | 0.16 | 0.03 | -0.06 | 2.89 | 2.18 | 2.20 | 0.20 | 0.11 | 0.07 | 1.784 | 0.679 | 59.84 | 13.1 |
| 8.8 | 2.31 | 2.85 | 2.65 | 0.03 | 0.04 | -0.04 | 2.69 | 2.24 | 2.21 | 0.27 | 0.09 | 0.04 | 1.751 | 0.680 | 60.63 | 12.9 |
| 8.9 | 2.28 | 2.83 | 2.56 | -0.10 | 0.01 | -0.04 | 2.60 | 2.45 | 2.13 | 0.24 | 0.13 | 0.05 | 1.740 | 0.688 | 62.02 | 12.9 |
| 9.0 | 2.18 | 2.52 | 2.53 | -0.19 | -0.04 | -0.07 | 2.52 | 2.60 | 2.06 | 0.10 | 0.07 | 0.01 | 1.704 | 0.702 | 64.03 | 12.8 |
| 9.1 | 2.19 | 2.26 | 2.59 | -0.10 | 0.00 | -0.02 | 2.40 | 2.48 | 2.08 | -0.02 | 0.03 | -0.03 | 1.680 | 0.690 | 63.62 | 12.3 |
| 9.2 | 2.20 | 2.15 | 2.48 | -0.01 | 0.00 | 0.00 | 2.39 | 2.31 | 2.20 | -0.01 | 0.06 | -0.01 | 1.660 | 0.694 | 64.69 | 12.2 |
| 9.3 | 2.15 | 2.16 | 2.26 | 0.02 | -0.02 | -0.01 | 2.35 | 2.18 | 2.05 | 0.04 | 0.04 | -0.01 | 1.627 | 0.674 | 63.50 | 11.5 |
| 9.4 | 2.18 | 2.18 | 2.38 | 0.00 | -0.01 | 0.01 | 2.30 | 2.12 | 1.82 | 0.10 | 0.01 | -0.02 | 1.630 | 0.639 | 60.84 | 11.0 |
| 9.5 | 2.20 | 2.20 | 2.56 | -0.09 | 0.02 | 0.04 | 2.28 | 2.10 | 1.81 | 0.10 | 0.00 | -0.02 | 1.647 | 0.627 | 60.36 | 11.1 |
| 9.6 | 2.30 | 2.20 | 2.78 | -0.10 | 0.05 | 0.06 | 2.30 | 2.09 | 1.87 | 0.02 | 0.00 | 0.01 | 1.677 | 0.622 | 60.55 | 11.3 |
| 9.7 | 2.29 | 2.22 | 2.93 | -0.05 | 0.08 | 0.08 | 2.46 | 2.09 | 2.19 | -0.02 | 0.04 | 0.03 | 1.706 | 0.658 | 64.72 | 12.1 |
| 9.8 | 2.18 | 2.21 | 2.75 | -0.03 | 0.05 | 0.07 | 2.49 | 2.11 | 2.50 | 0.02 | 0.11 | 0.10 | 1.694 | 0.699 | 69.44 | 12.5 |
| 9.9 | 2.15 | 2.22 | 2.51 | -0.05 | -0.02 | 0.00 | 2.51 | 2.11 | 2.57 | 0.00 | 0.09 | 0.11 | 1.674 | 0.715 | 71.78 | 12.6 |
| 10.0 | 2.13 | 2.25 | 2.38 | -0.04 | 0.00 | -0.05 | 2.51 | 2.12 | 2.54 | -0.01 | 0.02 | 0.09 | 1.665 | 0.719 | 72.84 | 12.6 |
| 10.1 | 2.16 | 2.32 | 2.34 | -0.02 | 0.06 | -0.05 | 2.59 | 2.20 | 2.52 | -0.02 | 0.02 | 0.01 | 1.674 | 0.729 | 74.60 | 12.8 |
| 10.2 | 2.13 | 2.27 | 2.37 | 0.01 | 0.09 | 0.01 | 2.74 | 2.38 | 2.60 | -0.01 | 0.09 | 0.01 | 1.685 | 0.763 | 78.88 | 13.5 |
| 10.3 | 1.96 | 2.12 | 2.28 | 0.00 | 0.05 | 0.04 | 2.90 | 2.41 | 2.76 | 0.03 | 0.13 | 0.02 | 1.665 | 0.807 | 84.29 | 14.1 |
| 10.4 | 1.80 | 2.14 | 2.13 | -0.03 | 0.03 | 0.06 | 2.89 | 2.40 | 2.88 | 0.00 | 0.13 | 0.07 | 1.647 | 0.828 | 87.30 | 14.4 |
| 10.5 | 1.70 | 2.11 | 1.94 | 0.02 | 0.03 | 0.00 | 2.97 | 2.57 | 2.95 | -0.01 | 0.19 | 0.10 | 1.633 | 0.867 | 92.24 | 15.0 |
| 10.6 | 1.47 | 1.94 | 1.72 | 0.01 | -0.06 | -0.01 | 3.02 | 2.66 | 3.01 | 0.04 | 0.23 | 0.07 | 1.593 | 0.909 | 97.70 | 15.7 |
| 10.7 | 1.31 | 1.80 | 1.50 | -0.04 | -0.15 | -0.01 | 2.91 | 2.69 | 2.92 | 0.03 | 0.20 | 0.08 | 1.544 | 0.920 | 99.81 | 15.7 |
| 10.8 | 1.21 | 1.67 | 1.35 | -0.04 | -0.21 | -0.01 | 2.92 | 2.69 | 2.93 | -0.03 | 0.13 | 0.09 | 1.514 | 0.939 | 102.82 | 16.0 |
| 10.9 | 1.05 | 1.57 | 1.08 | 0.01 | -0.23 | -0.03 | 2.85 | 2.70 | 2.80 | -0.02 | 0.04 | 0.08 | 1.463 | 0.952 | 105.12 | 16.2 |
| 11.0 | 0.94 | 1.40 | 1.00 | -0.02 | -0.18 | -0.03 | 2.86 | 2.75 | 2.57 | 0.02 | -0.05 | 0.07 | 1.425 | 0.957 | 106.71 | 16.2 |
| 11.1 | 0.67 | 1.24 | 1.00 | -0.03 | -0.15 | -0.02 | 2.79 | 2.68 | 2.42 | -0.04 | -0.06 | 0.07 | 1.373 | 0.958 | 107.81 | 16.3 |
| 11.2 | 0.52 | 1.11 | 1.04 | 0.01 | -0.10 | -0.01 | 2.54 | 2.64 | 2.39 | -0.06 | -0.13 | 0.11 | 1.335 | 0.945 | 107.28 | 16.0 |
| 11.3 | 0.53 | 0.95 | 0.91 | 0.07 | 0.00 | -0.07 | 2.37 | 2.57 | 2.42 | -0.05 | -0.09 | 0.13 | 1.299 | 0.944 | 108.13 | 16.0 |
| 11.4 | 0.50 | 0.81 | 0.79 | 0.07 | -0.02 | -0.11 | 2.29 | 2.45 | 2.24 | 0.03 | -0.04 | 0.09 | 1.250 | 0.930 | 107.44 | 15.7 |
| 11.5 | 0.44 | 0.66 | 0.84 | 0.01 | 0.00 | -0.11 | 2.18 | 2.29 | 2.15 | 0.01 | -0.06 | 0.04 | 1.214 | 0.909 | 106.01 | 15.3 |
| 11.6 | 0.39 | 0.66 | 0.77 | 0.05 | 0.04 | -0.09 | 2.04 | 2.02 | 2.10 | -0.03 | -0.03 | 0.02 | 1.172 | 0.875 | 102.93 | 14.6 |
| 11.7 | 0.41 | 0.79 | 0.74 | 0.09 | 0.05 | -0.09 | 1.90 | 1.94 | 1.99 | 0.00 | 0.02 | 0.04 | 1.160 | 0.838 | 99.33 | 13.7 |
| 11.8 | 0.43 | 0.80 | 0.73 | 0.12 | -0.01 | -0.09 | 1.78 | 1.93 | 1.86 | 0.05 | 0.06 | -0.02 | 1.145 | 0.811 | 97.03 | 13.1 |
| 11.9 | 0.51 | 0.78 | 0.85 | 0.07 | -0.05 | -0.01 | 1.70 | 1.88 | 1.79 | 0.12 | 0.03 | 0.00 | 1.149 | 0.779 | 93.93 | 12.2 |
| 12.0 | 0.54 | 0.78 | 0.89 | 0.03 | -0.05 | -0.04 | 1.71 | 1.86 | 1.87 | 0.10 | 0.00 | 0.08 | 1.161 | 0.781 | 95.00 | 12.1 |
| 12.1 | 0.47 | 0.70 | 0.84 | 0.00 | -0.05 | -0.11 | 1.66 | 1.82 | 1.95 | 0.10 | -0.02 | 0.07 | 1.140 | 0.794 | 97.40 | 12.6 |
| 12.5 | 0.59 | 0.76 | 0.53 | -0.03 | 0.00 | -0.06 | 1.44 | 1.61 | 1.53 | 0.09 | 0.05 | -0.06 | 1.067 | 0.715 | 90.62 | 10.8 |
| 13.0 | 0.65 | 0.71 | 0.58 | 0.00 | -0.12 | -0.07 | 1.18 | 1.33 | 1.25 | 0.07 | -0.07 | 0.02 | 1.014 | 0.617 | 81.34 | 8.7 |
| 13.5 | 0.61 | 0.62 | 0.79 | -0.12 | 0.00 | -0.07 | 0.88 | 1.03 | 0.83 | 0.09 | 0.01 | -0.01 | 0.952 | 0.479 | 65.48 | 5.9 |
| 14.0 | 0.95 | 0.96 | 1.04 | -0.04 | -0.03 | -0.01 | 0.72 | 0.85 | 0.79 | 0.02 | -0.02 | -0.01 | 1.059 | 0.372 | 52.74 | 3.2 |
| 14.5 | 1.07 | 1.12 | 1.22 | -0.05 | -0.01 | -0.02 | 0.83 | 0.87 | 0.84 | -0.01 | -0.01 | -0.03 | 1.131 | 0.375 | 55.17 | 3.4 |
| 15.0 | 1.15 | 1.21 | 1.25 | -0.01 | -0.02 | -0.02 | 0.90 | 0.89 | 0.95 | 0.01 | -0.03 | -0.01 | 1.166 | 0.393 | 59.78 | 3.8 |
| 15.5 | 1.21 | 1.26 | 1.28 | -0.04 | -0.01 | 0.00 | 0.87 | 0.91 | 0.96 | -0.01 | -0.01 | -0.02 | 1.183 | 0.387 | 60.77 | 3.7 |
| 16.0 | 1.27 | 1.35 | 1.36 | -0.06 | -0.03 | 0.00 | 0.98 | 1.01 | 1.05 | -0.01 | -0.02 | -0.01 | 1.223 | 0.414 | 67.07 | 4.3 |
| 16.5 | 1.21 | 1.32 | 1.32 | -0.01 | -0.02 | -0.03 | 0.97 | 1.08 | 1.12 | -0.03 | 0.00 | 0.01 | 1.214 | 0.435 | 72.81 | 4.6 |
| 17.0 | 1.11 | 1.17 | 1.22 | -0.02 | 0.00 | -0.07 | 0.99 | 1.14 | 1.19 | -0.04 | -0.01 | -0.01 | 1.179 | 0.469 | 80.81 | 5.1 |
| 17.5 | 1.13 | 1.19 | 1.18 | 0.03 | 0.01 | 0.01 | 1.00 | 1.13 | 1.14 | -0.05 | -0.04 | -0.03 | 1.176 | 0.464 | 82.28 | 5.0 |
| 18.0 | 1.21 | 1.11 | 1.15 | 0.03 | 0.02 | -0.01 | 0.97 | 1.12 | 1.13 | 0.00 | -0.02 | -0.02 | 1.169 | 0.459 | 83.67 | 4.9 |
| 18.5 | 1.10 | 1.08 | 1.02 | 0.00 | -0.02 | 0.00 | 1.00 | 1.13 | 1.12 | 0.00 | -0.01 | -0.02 | 1.138 | 0.476 | 89.28 | 5.1 |
| 19.0 | 1.13 | 1.02 | 1.05 | -0.03 | 0.06 | -0.01 | 0.99 | 1.07 | 1.08 | 0.00 | 0.00 | -0.02 | 1.131 | 0.463 | 89.13 | 4.9 |
| 19.5 | 1.11 | 1.04 | 1.05 | 0.02 | 0.02 | 0.02 | 1.00 | 1.03 | 1.03 | -0.02 | 0.05 | -0.05 | 1.127 | 0.453 | 89.48 | 4.7 |
| 20.0 | 1.09 | 1.00 | 1.02 | 0.03 | -0.01 | 0.03 | 0.98 | 1.04 | 1.05 | 0.00 | 0.02 | -0.05 | 1.115 | 0.458 | 92.83 | 4.8 |
| 20.5 | 1.14 | 0.98 | 1.01 | 0.01 | 0.00 | 0.05 | 0.96 | 1.00 | 1.06 | 0.02 | -0.01 | -0.03 | 1.115 | 0.450 | 93.55 | 4.7 |
| 21.0 | 1.09 | 0.98 | 0.97 | 0.02 | 0.01 | 0.03 | 1.05 | 1.03 | 1.09 | 0.00 | 0.02 | -0.01 | 1.114 | 0.476 | 101.25 | 5.1 |
| 21.5 | 1.05 | 0.97 | 0.94 | -0.01 | 0.01 | 0.00 | 1.05 | 1.01 | 1.07 | 0.04 | 0.02 | -0.01 | 1.101 | 0.473 | 103.06 | 5.1 |
| 22.0 | 1.01 | 1.00 | 0.97 | -0.02 | -0.03 | 0.01 | 1.05 | 1.02 | 1.04 | 0.00 | 0.03 | -0.02 | 1.103 | 0.470 | 104.88 | 5.0 |
| 22.5 | 0.97 | 0.99 | 0.90 | -0.01 | -0.02 | 0.05 | 1.11 | 1.07 | 1.12 | 0.02 | 0.01 | -0.01 | 1.097 | 0.501 | 114.25 | 5.6 |
| 23.0 | 0.94 | 0.91 | 0.83 | -0.04 | -0.02 | 0.04 | 1.10 | 1.09 | 1.09 | 0.01 | -0.01 | 0.03 | 1.073 | 0.509 | 118.65 | 5.8 |
| 23.5 | 0.90 | 0.85 | 0.78 | -0.01 | -0.02 | 0.04 | 1.07 | 1.17 | 1.06 | 0.02 | 0.01 | 0.05 | 1.056 | 0.521 | 124.19 | 6.1 |
| 24.0 | 0.85 | 0.74 | 0.73 | -0.03 | 0.01 | 0.01 | 1.14 | 1.11 | 1.05 | -0.03 | -0.02 | 0.03 | 1.030 | 0.535 | 130.24 | 6.5 |
| 24.5 | 0.75 | 0.69 | 0.67 | -0.06 | -0.02 | 0.01 | 1.14 | 1.08 | 1.03 | -0.01 | 0.00 | 0.03 | 0.999 | 0.543 | 134.73 | 6.9 |
| 25.0 | 0.66 | 0.64 | 0.62 | -0.01 | -0.01 | 0.00 | 1.10 | 1.01 | 0.99 | -0.03 | -0.02 | 0.04 | 0.963 | 0.536 | 135.78 | 7.0 |

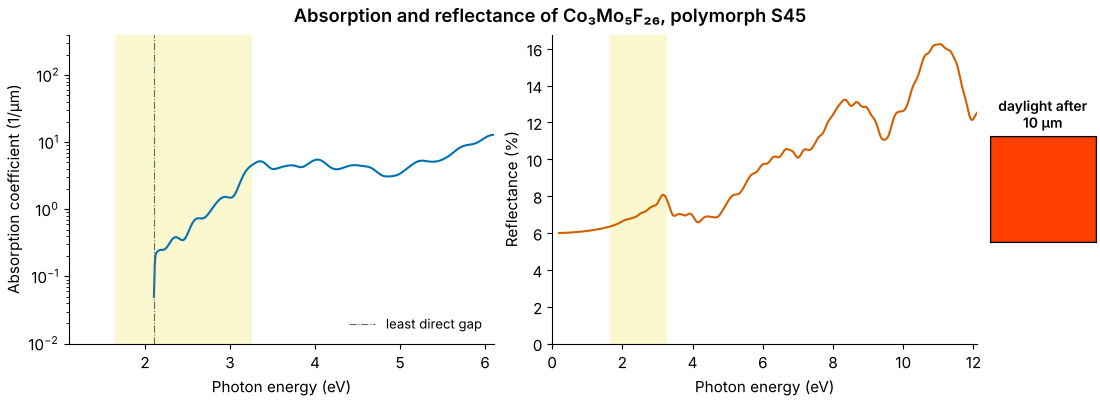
The absorption coefficient of the mean permittivity (left), and the reflectance face on as a mean over polarisations, smoothed by 0.05 eV (middle), moved up by 1.03 eV to HSE06's gap. Yellow marks the visible range. The square is the colour of daylight after 10 µm of the crystal, with no loss to reflection.

Daylight that has passed 10 µm of the crystal has the CIELAB coordinates L* 59, a* 73, b* 98, which is orange. With no shift it has L* 0, a* 0, b* 0, which is black. Daylight and the eye are the CIE's standards, D65 and the observer of 1931.

These are the most prominent peaks of the mean ε₂ between bands below 12 eV, after smoothing by 0.1 eV. The shares are those of the transitions within 0.25 eV of each, by the shells on which they start and end.

| Energy (eV) | ε₂ | Largest shares |
| --- | --- | --- |
| 3.34 | 0.47 | Mo d → Mo d 40%, Co d → Mo d 23% and F p → Mo d 16% |
| 8.76 | 2.39 | F p → Mo d 58%, Co d → Mo d 11% and F p → F p 11% |
| 10.64 | 2.86 | F p → Mo d 50%, F p → Co d 18% and F p → F p 13% |

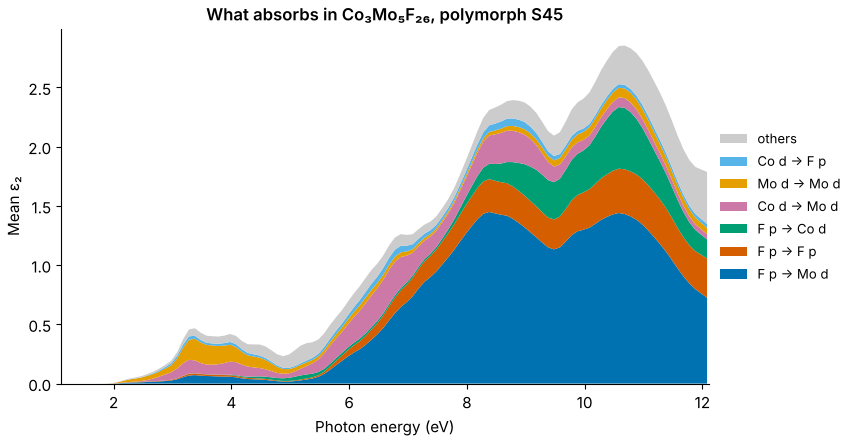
The mean ε₂, moved up by 1.03 eV to HSE06's gap, smoothed by 0.1 eV and split by the shells on which its transitions start and end. The shares are those at the coarser mesh's points, by the states' weights in the atoms' spheres.

#### Energy loss and films

A fast electron loses energy in proportion to −Im(1/ε), which peaks at a plasmon, where ε₁ passes through zero. A peak at which ε₁ stays far from zero comes from transitions between bands, and the main plasmon can lie above the range shown. Local fields, which are left out, move such peaks, and transitions above 30 eV count here only by their static part.

A free-standing film of thickness d passes the share |(1 − r²) e^(iδ) / (1 − r² e^(2iδ))|² of the light, with r = (√ε − 1)/(√ε + 1) and δ = 2π √ε d/λ. The table gives it in %, for the mean permittivity.

| Wavelength (nm) | 50 nm | 200 nm | 1000 nm |
| --- | --- | --- | --- |
| 193 | 37.9 | 2.6 | 0.0 |
| 248 | 70.6 | 45.5 | 2.8 |
| 355 | 63.8 | 41.4 | 1.6 |
| 405 | 68.3 | 61.1 | 15.5 |
| 486 | 76.5 | 68.4 | 50.1 |
| 589 | 83.6 | 92.5 | 84.0 |
| 656 | 86.5 | 99.8 | 94.9 |
| 1064 | 94.2 | 80.7 | 96.3 |
| 1550 | 97.1 | 79.3 | 95.6 |
| 2500 | 98.9 | 87.1 | 83.7 |

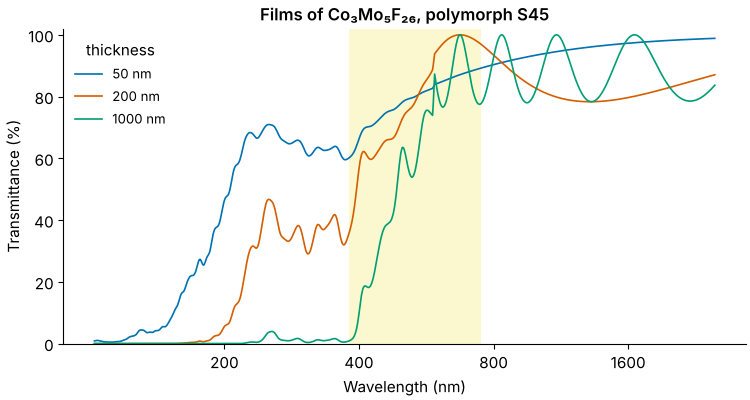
The transmittance of free-standing films of fine grains, with their interference fringes, moved up by 1.03 eV to HSE06's gap. Yellow marks the visible range.

#### Refractive index

Under the gap the principal indices are the roots of the tensor's eigenvalues, and the birefringence is the greatest less the least. The lattice's part, which lowers the index in the infrared, is left out.

| Wavelength (nm) | Least | Middle | Greatest | Mean | Birefringence |
| --- | --- | --- | --- | --- | --- |
| 656 | 1.661 | 1.681 | 1.715 | 1.686 | 0.054 |
| 1064 | 1.640 | 1.655 | 1.685 | 1.660 | 0.046 |
| 1550 | 1.634 | 1.649 | 1.678 | 1.654 | 0.044 |
| 2500 | 1.631 | 1.646 | 1.675 | 1.651 | 0.043 |
| 5000 | 1.630 | 1.644 | 1.673 | 1.649 | 0.043 |

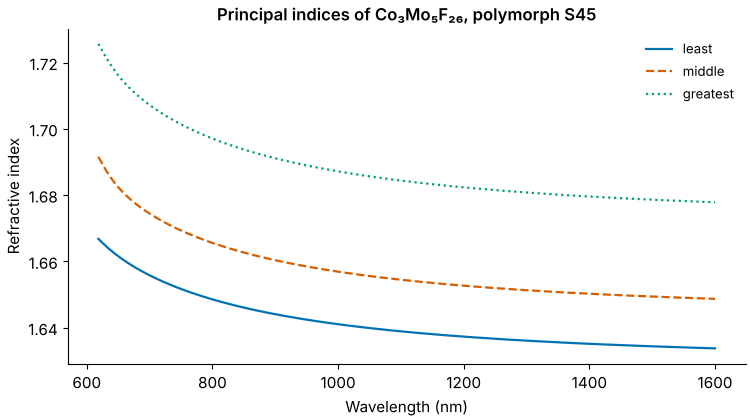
The three principal refractive indices where the crystal doesn't absorb by direct transitions, moved up by 1.03 eV to HSE06's gap. The lattice's part is left out.

Up to 1.58 eV the mean permittivity fits Sellmeier's form n² = 2.3155 + 0.4026 λ²/(λ² − 0.09751), with λ in µm, and misses by 5.0e-05 as a root mean square. From it come the group index, n − λ dn/dλ, and the dispersion of the group velocity, λ³/(2πc²) d²n/dλ². The lattice's part, which turns the dispersion negative in the infrared, is left out.

| Wavelength (nm) | Index | Group index | Dispersion (fs²/mm) |
| --- | --- | --- | --- |
| 1064 | 1.660 | 1.685 | 158 |
| 1550 | 1.654 | 1.665 | 93 |
| 2500 | 1.651 | 1.655 | 53 |

#### As a solar absorber

A film of thickness d with a mirror behind it absorbs the share 1 − exp(−2αd) of each energy in the standard spectrum AM1.5G (ASTM G173, 1000 W/m²), which gives its short-circuit current J. Its dark current is taken as the emission of a perfect absorber with its gap of 2.0938 eV, without spin–orbit coupling, at 300 K: J₀ = 2πq (kT)³ (x² + 2x + 2) exp(−x)/(h³c²) = 1.23e-29 mA/cm², with q the electron's charge and x the gap over kT. So a weak edge lowers the current, and isn't allowed to raise the open-circuit voltage, V = kT ln(J/J₀ + 1)/q. The efficiency is the greatest power on the diode's curve, J × V × the fill factor, over the sunlight's. All the sunlight above the gap would give 12.6 mA/cm² and 20.8%, which is Shockley and Queisser's limit. Defects, reflection and transport are left out.

| Thickness (nm) | J (mA/cm²) | Share of the light above the gap (%) | V (V) | Fill factor | Efficiency (%) |
| --- | --- | --- | --- | --- | --- |
| 50 | 1.10 | 9 | 1.723 | 0.923 | 1.7 |
| 100 | 1.98 | 16 | 1.739 | 0.924 | 3.2 |
| 200 | 3.34 | 26 | 1.752 | 0.924 | 5.4 |
| 500 | 5.84 | 46 | 1.766 | 0.924 | 9.5 |
| 1000 | 8.10 | 64 | 1.775 | 0.925 | 13.3 |
| 2000 | 10.24 | 81 | 1.781 | 0.925 | 16.9 |
| 5000 | 11.98 | 95 | 1.785 | 0.925 | 19.8 |

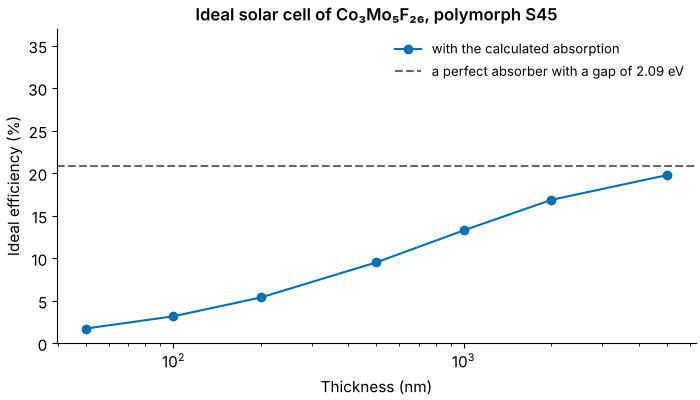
An ideal solar cell's efficiency against the film's thickness, with two passes of the light and a perfect absorber's dark current.

#### Error bars

Each value was found again from the coarser mesh's spectrum, and with the gap raised by its own error bar. Its error bar is the root of the sum of the two changes' squares. That covers the sampling of the Brillouin zone alone. The last column has each value with r²SCAN+rVV10+U's own gap. Neither covers excitons, local fields or the lattice's motion.

|  | Finer mesh | Coarser mesh | Gap raised by its error bar | ± | With no shift |
| --- | --- | --- | --- | --- | --- |
| Mean electronic permittivity after the shift | 2.718 | 2.720 | 2.713 | 0.005 | 2.934 |
| Least principal permittivity | 2.655 | 2.654 | 2.650 | 0.005 | 2.852 |
| Greatest principal permittivity | 2.797 | 2.802 | 2.791 | 0.008 | 3.035 |
| Mean index at 1064 nm | 1.6600 | 1.6606 | 1.6583 | 0.0018 | – |
| Birefringence at 1064 nm without local fields | 0.0457 | 0.0477 | 0.0454 | 0.0021 | – |
| Energy at which absorption first reaches 1 per µm (eV) | 2.783 | 2.773 | 2.809 | 0.027 | 2.007 |
| Absorption 0.5 eV above the least direct gap (1/µm) | 0.73 | 0.65 | 0.73 | 0.07 | 0.43 |
| Absorption 1 eV above the least direct gap (1/µm) | 2.27 | 2.58 | 2.29 | 0.31 | 1.49 |
| Ideal solar efficiency of a 500 nm film (%) | 9.53 | 9.07 | 9.25 | 0.53 | 15.56 |
| Ideal solar efficiency of a 2 µm film (%) | 16.87 | 15.97 | 16.46 | 0.98 | 24.77 |
| Solar limit of a perfect absorber with the same gap (%) | 20.82 | 20.82 | 20.23 | 0.58 | 32.06 |
| Reflectance at 589 nm (%) | 6.73 | 6.72 | 6.71 | 0.03 | 8.59 |

The error bar of HSE06's gaps is the 0.0281 eV between its two meshes, and covers the mesh alone.

#### Limits

The shift rests on HSE06. Another hybrid can give another gap, which the error bars don't cover.

Local fields differ between the axes, so they can change the birefringence by far more than its error bar here. A self-consistent response to a field includes them, and this spectrum doesn't.

Gaussians at a few k-points give the absorption just above the edge as separate bumps, and what they spill under the least direct gap is cut from ε₂ but kept in ε₁. So the onset and any thin film's efficiency are rough.

Transitions within an open shell (d–d or f–f), which are weak but can set a crystal's colour, aren't described by independent electrons. Nor are the multiplets and the pull of a hole left in such a shell, so an edge that starts on one is rough.



Further known sources of error: the limited number of empty bands.

## Carrier masses of Co3Mo5F26 (S45)

The bands are VASP's, in r²SCAN, with a Hubbard U where the polymorph has one.

The values are those of state S45, which stands for the polymorph.

### The bands

The cell, in Å, is the one relaxed in r²SCAN+rVV10, with 34 atoms. Tensors below are in its Cartesian frame, directions in square brackets are the nearest short multiples of its vectors, within 8°, and k-points are fractions of its reciprocal vectors.

```
    7.5236     0.0172     0.0876
    0.9092     7.4709     0.0296
    0.7711     0.0267     7.4861
```

The density was found in r²SCAN+U without spin–orbit coupling, in VASP, with plane waves to 500 eV on a 4×4×4 mesh. rVV10, which serves the forces, is left out. U − J is 2.5 eV on Co d, as fixed by matching HSE06's moment in this compound; 1.3 eV on Mo d, as fixed by matching half of HSE06's gap in this compound. The moments were started opposed, as in the lowest of the calculated orders, and the cell ended with 1.0 μB. That state is kept at every temperature. That parts the two spins' edges by over 1.2 eV for holes and 1010 meV for electrons. Once heat disorders the moments both spins would count alike, which can double a band's effective density of states and add up to (k/e) ln 2 to the size of its Seebeck coefficient.

VASP printed these iterations, with the energy, its change and the residuals:

```
       N       E                     dE             d eps       ncg     rms          rms(c)
DAV:   1     0.511497766826E+04    0.51150E+04   -0.17423E+05 53250   0.258E+03
DAV:   2     0.351265615941E+03   -0.47637E+04   -0.45145E+04 45220   0.126E+03
DAV:   3    -0.441710689634E+03   -0.79298E+03   -0.77219E+03 52225   0.547E+02
DAV:   4    -0.504141160622E+03   -0.62430E+02   -0.58649E+02 53230   0.147E+02
DAV:   5    -0.510242274888E+03   -0.61011E+01   -0.56272E+01 50470   0.350E+01
DAV:   6    -0.511733258864E+03   -0.14910E+01   -0.13667E+01 53010   0.142E+01    0.561E+01
DAV:   7    -0.367107302522E+03    0.14463E+03   -0.12772E+02 45890   0.140E+02    0.769E+01
DAV:   8    -0.337186132229E+03    0.29921E+02   -0.46473E+01 48860   0.164E+02    0.242E+01
DAV:   9    -0.336038849989E+03    0.11473E+01   -0.48193E+01 52105   0.695E+01    0.298E+01
DAV:  10    -0.334322137388E+03    0.17167E+01   -0.14167E+01 50930   0.398E+01    0.172E+01
DAV:  11    -0.335123366669E+03   -0.80123E+00   -0.64958E+00 50970   0.320E+01    0.137E+01
DAV:  12    -0.336005748202E+03   -0.88238E+00   -0.78908E-01 51120   0.126E+01    0.117E+01
DAV:  13    -0.337638653534E+03   -0.16329E+01   -0.29004E+00 48340   0.298E+01    0.537E+00
DAV:  14    -0.338042196113E+03   -0.40354E+00   -0.75893E-01 52290   0.868E+00    0.345E+00
DAV:  15    -0.338312793945E+03   -0.27060E+00   -0.13011E-01 50080   0.910E+00    0.185E+00
DAV:  16    -0.338361347599E+03   -0.48554E-01   -0.55354E-02 52170   0.405E+00    0.119E+00
DAV:  17    -0.338381928677E+03   -0.20581E-01   -0.34929E-02 51350   0.416E+00    0.668E-01
DAV:  18    -0.338394563915E+03   -0.12635E-01   -0.10331E-02 46750   0.188E+00    0.542E-01
DAV:  19    -0.338405107692E+03   -0.10544E-01   -0.61608E-03 45470   0.195E+00    0.481E-01
DAV:  20    -0.338417005335E+03   -0.11898E-01   -0.87003E-03 44330   0.215E+00    0.429E-01
DAV:  21    -0.338430829585E+03   -0.13824E-01   -0.15530E-02 44750   0.310E+00    0.372E-01
DAV:  22    -0.338440411395E+03   -0.95818E-02   -0.15437E-02 47120   0.272E+00    0.323E-01
DAV:  23    -0.338444487246E+03   -0.40759E-02   -0.41138E-03 43960   0.124E+00    0.248E-01
DAV:  24    -0.338449486372E+03   -0.49991E-02   -0.10613E-02 43130   0.246E+00    0.211E-01
DAV:  25    -0.338451507827E+03   -0.20215E-02   -0.26086E-03 36060   0.666E-01    0.155E-01
DAV:  26    -0.338453204200E+03   -0.16964E-02   -0.20465E-03 33260   0.102E+00    0.129E-01
DAV:  27    -0.338454584226E+03   -0.13800E-02   -0.18894E-03 33700   0.790E-01    0.111E-01
DAV:  28    -0.338455902661E+03   -0.13184E-02   -0.18310E-03 31900   0.928E-01    0.981E-02
DAV:  29    -0.338457016346E+03   -0.11137E-02   -0.34009E-03 38560   0.128E+00    0.101E-01
DAV:  30    -0.338457879764E+03   -0.86342E-03   -0.99593E-04 26370   0.412E-01    0.650E-02
DAV:  31    -0.338458356719E+03   -0.47696E-03   -0.70439E-04 25610   0.586E-01    0.609E-02
DAV:  32    -0.338458782413E+03   -0.42569E-03   -0.85494E-04 29160   0.553E-01    0.569E-02
DAV:  33    -0.338459068307E+03   -0.28589E-03   -0.25016E-04 21720   0.272E-01    0.455E-02
DAV:  34    -0.338459175405E+03   -0.10710E-03   -0.14321E-04 18570   0.234E-01    0.433E-02
DAV:  35    -0.338459327029E+03   -0.15162E-03   -0.99013E-05 17860   0.230E-01    0.405E-02
DAV:  36    -0.338459460316E+03   -0.13329E-03   -0.10484E-04 18540   0.206E-01    0.395E-02
DAV:  37    -0.338459815591E+03   -0.35527E-03   -0.51975E-04 22630   0.426E-01    0.460E-02
DAV:  38    -0.338459003094E+03    0.81250E-03   -0.94160E-04 24950   0.805E-01    0.497E-02
DAV:  39    -0.338459026370E+03   -0.23276E-04   -0.85591E-05 18960   0.159E-01    0.410E-02
DAV:  40    -0.338459602085E+03   -0.57571E-03   -0.77906E-04 25050   0.794E-01    0.570E-02
DAV:  41    -0.338459265918E+03    0.33617E-03   -0.28762E-04 21960   0.471E-01    0.449E-02
DAV:  42    -0.338458974131E+03    0.29179E-03   -0.20362E-04 21000   0.347E-01    0.447E-02
DAV:  43    -0.338457182869E+03    0.17913E-02   -0.33450E-03 28760   0.138E+00    0.831E-02
DAV:  44    -0.338457819776E+03   -0.63691E-03   -0.38232E-04 24340   0.141E-01    0.462E-02
DAV:  45    -0.338457644246E+03    0.17553E-03   -0.13665E-04 18700   0.251E-01    0.454E-02
DAV:  46    -0.338457902544E+03   -0.25830E-03   -0.14308E-04 18330   0.351E-01    0.467E-02
DAV:  47    -0.338458105461E+03   -0.20292E-03   -0.16463E-04 19310   0.304E-01    0.499E-02
DAV:  48    -0.338457430912E+03    0.67455E-03   -0.74797E-04 24520   0.736E-01    0.555E-02
DAV:  49    -0.338456820010E+03    0.61090E-03   -0.11300E-03 25430   0.770E-01    0.624E-02
DAV:  50    -0.338456771620E+03    0.48390E-04   -0.37218E-04 23370   0.389E-01    0.525E-02
DAV:  51    -0.338456927872E+03   -0.15625E-03   -0.40486E-04 23180   0.101E-01    0.468E-02
DAV:  52    -0.338457063763E+03   -0.13589E-03   -0.78445E-05 16270   0.204E-01    0.445E-02
DAV:  53    -0.338456659882E+03    0.40388E-03   -0.41246E-04 22560   0.602E-01    0.522E-02
DAV:  54    -0.338456686520E+03   -0.26638E-04   -0.87184E-05 18840   0.143E-01    0.491E-02
DAV:  55    -0.338457074868E+03   -0.38835E-03   -0.30391E-03 28290   0.146E+00    0.801E-02
DAV:  56    -0.338457408576E+03   -0.33371E-03   -0.29386E-04 20330   0.347E-01    0.322E-02
DAV:  57    -0.338457423120E+03   -0.14544E-04   -0.59618E-05 17860   0.695E-02    0.320E-02
DAV:  58    -0.338457516915E+03   -0.93794E-04   -0.40029E-05 15280   0.157E-01    0.334E-02
DAV:  59    -0.338457536927E+03   -0.20012E-04   -0.22236E-05 14740   0.549E-02    0.321E-02
DAV:  60    -0.338457837160E+03   -0.30023E-03   -0.71419E-04 23980   0.595E-01    0.477E-02
DAV:  61    -0.338457971987E+03   -0.13483E-03   -0.72418E-05 18840   0.115E-01    0.371E-02
DAV:  62    -0.338458261119E+03   -0.28913E-03   -0.47337E-04 23190   0.477E-01    0.486E-02
DAV:  63    -0.338458338472E+03   -0.77353E-04   -0.23277E-04 24060   0.820E-02    0.400E-02
DAV:  64    -0.338458335783E+03    0.26888E-05   -0.20824E-05 14740   0.619E-02
   1 F= -.33845834E+03 E0= -.33845834E+03  d E =-.213243E-36  mag=    -1.0000
```

Transport needs the bands' slopes within a few kT of each edge, which a uniform mesh smooths over where a valley is narrow. So the levels were found on a 6×6×6 mesh. No band bends sharply enough near an edge to need a finer spacing there. The mesh has 112 distinct k-points. 16 valence and 7 conduction levels come within 1.2 eV of the edges, and BoltzTraP2 fitted each by a Fourier series that reaches 83 Å in real space. The density, the levels and the fit took 4895 s on 60 CPUs (AMD EPYC).

These are the levels in eV that VASP returned at those k-points, beginning with the nearest to either edge. V1 is the highest valence level and C1 the lowest conduction level.

| k | V3 | V2 | V1 | C1 | C2 | C3 |
| --- | --- | --- | --- | --- | --- | --- |
| (0, 0.5, 0.5) | 2.5117 | 2.6408 | 2.7518 | 3.8265 | 4.0669 | 4.6087 |
| (0, 0, 0.5) | 2.5461 | 2.6536 | 2.7290 | 3.8097 | 4.0892 | 4.7164 |
| (0, 0.5, 0.333) | 2.5268 | 2.6444 | 2.7515 | 3.8271 | 4.0620 | 4.5799 |
| (0, 0, 0.333) | 2.5521 | 2.6624 | 2.7286 | 3.8101 | 4.0833 | 4.6725 |
| (0, 0.5, 0.167) | 2.5551 | 2.6494 | 2.7510 | 3.8285 | 4.0523 | 4.5238 |
| (0, 0.5, 0) | 2.5683 | 2.6511 | 2.7508 | 3.8293 | 4.0477 | 4.4955 |
| (0, 0, 0.167) | 2.5613 | 2.6788 | 2.7279 | 3.8111 | 4.0717 | 4.6003 |
| (0, 0, 0) | 2.5650 | 2.6867 | 2.7275 | 3.8117 | 4.0660 | 4.5655 |
| (0, 0.333, −0.333) | 2.5318 | 2.6497 | 2.7476 | 3.8233 | 4.0665 | 4.6022 |
| (0, 0.333, 0.5) | 2.5193 | 2.6440 | 2.7475 | 3.8228 | 4.0725 | 4.6364 |
| (0, 0.333, −0.167) | 2.5546 | 2.6585 | 2.7471 | 3.8246 | 4.0565 | 4.5434 |
| (0, 0.167, 0.5) | 2.5373 | 2.6504 | 2.7362 | 3.8145 | 4.0837 | 4.6903 |
| (0, 0.333, 0.333) | 2.5341 | 2.6478 | 2.7469 | 3.8234 | 4.0682 | 4.6076 |
| (0, 0.167, −0.333) | 2.5447 | 2.6586 | 2.7364 | 3.8149 | 4.0771 | 4.6491 |
| (0, 0.167, 0.333) | 2.5471 | 2.6570 | 2.7355 | 3.8150 | 4.0788 | 4.6541 |
| (0, 0.333, 0) | 2.5668 | 2.6611 | 2.7464 | 3.8256 | 4.0525 | 4.5154 |
| (0, 0.333, 0.167) | 2.5585 | 2.6557 | 2.7464 | 3.8248 | 4.0580 | 4.5470 |
| (0.167, 0, 0.5) | 2.5434 | 2.6586 | 2.7209 | 3.8155 | 4.0869 | 4.7033 |
| (0.167, 0, −0.333) | 2.5504 | 2.6640 | 2.7224 | 3.8157 | 4.0817 | 4.6563 |
| (0, 0.167, −0.167) | 2.5580 | 2.6728 | 2.7358 | 3.8160 | 4.0660 | 4.5820 |
| (0, 0.167, 0.167) | 2.5613 | 2.6707 | 2.7348 | 3.8161 | 4.0677 | 4.5851 |
| (0.167, 0, 0.333) | 2.5510 | 2.6683 | 2.7191 | 3.8161 | 4.0799 | 4.6751 |
| (0.167, 0, −0.167) | 2.5614 | 2.6775 | 2.7224 | 3.8165 | 4.0696 | 4.5911 |
| (0, 0.167, 0) | 2.5652 | 2.6786 | 2.7348 | 3.8168 | 4.0614 | 4.5504 |
| (0.167, 0, 0.167) | 2.5629 | 2.6824 | 2.7186 | 3.8171 | 4.0678 | 4.6012 |
| (0.167, 0, 0) | 2.5666 | 2.6865 | 2.7205 | 3.8174 | 4.0629 | 4.5619 |
| (0.167, 0.167, 0.5) | 2.5385 | 2.6549 | 2.7260 | 3.8193 | 4.0812 | 4.6873 |
| (0.167, 0.167, −0.333) | 2.5461 | 2.6595 | 2.7283 | 3.8195 | 4.0751 | 4.6429 |
| (0.167, 0.167, 0.333) | 2.5481 | 2.6634 | 2.7237 | 3.8199 | 4.0753 | 4.6635 |
| (0.167, −0.167, 0.5) | 2.5310 | 2.6568 | 2.7283 | 3.8202 | 4.0818 | 4.6697 |
| (0.167, 0.5, −0.333) | 2.5222 | 2.6486 | 2.7412 | 3.8308 | 4.0605 | 4.5697 |
| (0.167, −0.167, −0.333) | 2.5422 | 2.6608 | 2.7288 | 3.8204 | 4.0778 | 4.6297 |
| (0.167, 0.167, −0.167) | 2.5591 | 2.6712 | 2.7286 | 3.8206 | 4.0635 | 4.5816 |
| (0.167, −0.167, 0.333) | 2.5419 | 2.6656 | 2.7270 | 3.8207 | 4.0742 | 4.6427 |
| (0.167, 0.5, −0.167) | 2.5518 | 2.6527 | 2.7407 | 3.8320 | 4.0503 | 4.5184 |
| (0.167, 0.167, 0.167) | 2.5630 | 2.6753 | 2.7234 | 3.8211 | 4.0637 | 4.5935 |
| (0.167, 0.5, 0.5) | 2.5096 | 2.6473 | 2.7403 | 3.8304 | 4.0651 | 4.6022 |
| (0.167, −0.167, −0.167) | 2.5600 | 2.6724 | 2.7279 | 3.8213 | 4.0663 | 4.5682 |
| (0.167, 0.167, 0) | 2.5669 | 2.6789 | 2.7261 | 3.8216 | 4.0580 | 4.5547 |
| (0.167, −0.167, 0.167) | 2.5593 | 2.6779 | 2.7261 | 3.8216 | 4.0628 | 4.5757 |
| (0.167, −0.167, 0) | 2.5665 | 2.6812 | 2.7263 | 3.8220 | 4.0589 | 4.5398 |
| (0.167, 0.5, 0) | 2.5682 | 2.6563 | 2.7389 | 3.8328 | 4.0450 | 4.4953 |
| (0.167, 0.5, 0.333) | 2.5278 | 2.6531 | 2.7386 | 3.8309 | 4.0592 | 4.5829 |
| (0.167, −0.333, −0.333) | 2.5268 | 2.6527 | 2.7385 | 3.8281 | 4.0672 | 4.5871 |
| (0.167, −0.333, 0.5) | 2.5119 | 2.6511 | 2.7382 | 3.8277 | 4.0711 | 4.6203 |
| (0.167, 0.5, 0.167) | 2.5569 | 2.6576 | 2.7379 | 3.8320 | 4.0490 | 4.5274 |
| (0.167, −0.333, −0.167) | 2.5553 | 2.6590 | 2.7376 | 3.8291 | 4.0567 | 4.5325 |
| (0.167, 0.333, −0.333) | 2.5333 | 2.6521 | 2.7374 | 3.8272 | 4.0645 | 4.5983 |
| (0.167, 0.333, −0.167) | 2.5546 | 2.6597 | 2.7372 | 3.8284 | 4.0540 | 4.5444 |
| (0.167, −0.333, 0.333) | 2.5292 | 2.6581 | 2.7367 | 3.8280 | 4.0639 | 4.5969 |
| (0.167, −0.333, 0) | 2.5673 | 2.6654 | 2.7361 | 3.8298 | 4.0499 | 4.5066 |
| (0.167, −0.333, 0.167) | 2.5559 | 2.6655 | 2.7357 | 3.8290 | 4.0533 | 4.5386 |
| (0.333, 0, 0.5) | 2.5387 | 2.6614 | 2.7064 | 3.8258 | 4.0823 | 4.6853 |
| (0.167, 0.333, 0.5) | 2.5227 | 2.6494 | 2.7356 | 3.8268 | 4.0703 | 4.6357 |
| (0.333, 0, −0.333) | 2.5474 | 2.6633 | 2.7098 | 3.8259 | 4.0766 | 4.6461 |
| (0.333, 0, 0.333) | 2.5491 | 2.6681 | 2.7057 | 3.8263 | 4.0750 | 4.6723 |
| (0.167, 0.333, 0) | 2.5676 | 2.6644 | 2.7348 | 3.8291 | 4.0490 | 4.5209 |
| (0.333, 0, −0.167) | 2.5628 | 2.6701 | 2.7130 | 3.8267 | 4.0639 | 4.5896 |
| (0.333, 0, 0.167) | 2.5645 | 2.6749 | 2.7090 | 3.8272 | 4.0620 | 4.6042 |
| (0.167, 0.333, 0.333) | 2.5371 | 2.6557 | 2.7335 | 3.8274 | 4.0650 | 4.6172 |
| (0.333, 0, 0) | 2.5696 | 2.6754 | 2.7129 | 3.8275 | 4.0567 | 4.5639 |
| (0.167, 0.333, 0.167) | 2.5605 | 2.6627 | 2.7329 | 3.8285 | 4.0543 | 4.5565 |
| (0.333, 0.167, 0.5) | 2.5347 | 2.6602 | 2.7082 | 3.8285 | 4.0768 | 4.6731 |
| (0.333, 0.167, −0.333) | 2.5439 | 2.6609 | 2.7127 | 3.8287 | 4.0700 | 4.6373 |
| (0.333, 0.167, 0.333) | 2.5459 | 2.6678 | 2.7053 | 3.8290 | 4.0708 | 4.6595 |
| (0.333, −0.167, 0.5) | 2.5277 | 2.6630 | 2.7097 | 3.8295 | 4.0776 | 4.6519 |
| (0.333, −0.167, −0.333) | 2.5392 | 2.6653 | 2.7108 | 3.8295 | 4.0732 | 4.6167 |
| (0.333, 0.167, −0.167) | 2.5606 | 2.6670 | 2.7153 | 3.8297 | 4.0576 | 4.5834 |
| (0.333, −0.167, 0.333) | 2.5410 | 2.6691 | 2.7096 | 3.8299 | 4.0691 | 4.6384 |
| (0.333, 0.167, 0.167) | 2.5637 | 2.6744 | 2.7072 | 3.8300 | 4.0583 | 4.5965 |
| (0.333, −0.167, −0.167) | 2.5606 | 2.6725 | 2.7113 | 3.8303 | 4.0610 | 4.5644 |
| (0.333, 0.167, 0) | 2.5691 | 2.6729 | 2.7128 | 3.8304 | 4.0518 | 4.5582 |
| (0.5, 0, 0.5) | 2.5369 | 2.6583 | 2.7008 | 3.8304 | 4.0800 | 4.6827 |
| (0.5, 0, 0.333) | 2.5472 | 2.6605 | 2.7035 | 3.8306 | 4.0733 | 4.6617 |
| (0.333, −0.167, 0.167) | 2.5613 | 2.6762 | 2.7108 | 3.8307 | 4.0569 | 4.5780 |
| (0.333, −0.167, 0) | 2.5693 | 2.6776 | 2.7113 | 3.8310 | 4.0528 | 4.5407 |
| (0.5, 0, 0.167) | 2.5644 | 2.6639 | 2.7086 | 3.8314 | 4.0600 | 4.6054 |
| (0.5, 0, 0) | 2.5712 | 2.6656 | 2.7113 | 3.8323 | 4.0537 | 4.5731 |
| (0.5, 0.167, 0.5) | 2.5302 | 2.6610 | 2.7004 | 3.8330 | 4.0750 | 4.6594 |
| (0.5, 0.167, 0.333) | 2.5419 | 2.6647 | 2.7002 | 3.8332 | 4.0697 | 4.6366 |
| (0.5, 0.167, −0.333) | 2.5417 | 2.6624 | 2.7042 | 3.8334 | 4.0671 | 4.6425 |
| (0.333, 0.333, 0.5) | 2.5204 | 2.6587 | 2.7117 | 3.8338 | 4.0664 | 4.6257 |
| (0.5, 0.167, 0.167) | 2.5625 | 2.6684 | 2.7031 | 3.8339 | 4.0569 | 4.5861 |
| (0.333, 0.333, 0.333) | 2.5352 | 2.6654 | 2.7083 | 3.8341 | 4.0607 | 4.6144 |
| (0.5, 0.167, −0.167) | 2.5614 | 2.6657 | 2.7080 | 3.8342 | 4.0542 | 4.5897 |
| (0.333, 0.333, −0.333) | 2.5318 | 2.6590 | 2.7152 | 3.8343 | 4.0598 | 4.5953 |
| (0.5, 0.167, 0) | 2.5703 | 2.6683 | 2.7071 | 3.8346 | 4.0493 | 4.5578 |
| (0.333, −0.333, 0.5) | 2.5117 | 2.6611 | 2.7137 | 3.8347 | 4.0672 | 4.6085 |
| (0.333, 0.333, 0.167) | 2.5598 | 2.6701 | 2.7082 | 3.8351 | 4.0491 | 4.5613 |
| (0.333, 0.333, −0.167) | 2.5549 | 2.6632 | 2.7158 | 3.8351 | 4.0482 | 4.5482 |
| (0.333, −0.333, 0.333) | 2.5292 | 2.6671 | 2.7124 | 3.8351 | 4.0591 | 4.5951 |
| (0.333, −0.333, −0.333) | 2.5253 | 2.6621 | 2.7145 | 3.8351 | 4.0630 | 4.5790 |
| (0.333, 0.333, 0) | 2.5683 | 2.6680 | 2.7124 | 3.8357 | 4.0431 | 4.5268 |
| (0.333, −0.333, 0.167) | 2.5565 | 2.6725 | 2.7116 | 3.8358 | 4.0477 | 4.5433 |
| (0.333, −0.333, −0.167) | 2.5547 | 2.6665 | 2.7134 | 3.8359 | 4.0515 | 4.5321 |
| (0.333, 0.5, 0.5) | 2.5082 | 2.6584 | 2.7135 | 3.8364 | 4.0612 | 4.5944 |
| (0.333, −0.333, 0) | 2.5680 | 2.6714 | 2.7118 | 3.8364 | 4.0441 | 4.5106 |
| (0.333, 0.5, 0.333) | 2.5263 | 2.6642 | 2.7110 | 3.8366 | 4.0548 | 4.5828 |
| (0.333, 0.5, −0.333) | 2.5207 | 2.6586 | 2.7154 | 3.8368 | 4.0562 | 4.5665 |
| (0.5, 0.333, 0.5) | 2.5165 | 2.6637 | 2.6987 | 3.8372 | 4.0647 | 4.6156 |
| (0.5, 0.333, 0.333) | 2.5306 | 2.6672 | 2.6972 | 3.8373 | 4.0598 | 4.5969 |
| (0.5, 0.333, −0.333) | 2.5301 | 2.6654 | 2.7010 | 3.8375 | 4.0571 | 4.5991 |
| (0.333, 0.5, 0.167) | 2.5556 | 2.6678 | 2.7102 | 3.8376 | 4.0438 | 4.5342 |
| (0.333, 0.5, −0.167) | 2.5507 | 2.6613 | 2.7148 | 3.8377 | 4.0450 | 4.5224 |
| (0.5, 0.333, 0.167) | 2.5571 | 2.6709 | 2.6970 | 3.8380 | 4.0477 | 4.5527 |
| (0.333, 0.5, 0) | 2.5673 | 2.6650 | 2.7121 | 3.8382 | 4.0391 | 4.5023 |
| (0.5, 0.333, −0.167) | 2.5553 | 2.6685 | 2.7018 | 3.8382 | 4.0450 | 4.5542 |
| (0.5, 0.333, 0) | 2.5681 | 2.6707 | 2.6992 | 3.8387 | 4.0406 | 4.5272 |
| (0.5, 0.5, 0.5) | 2.5086 | 2.6638 | 2.6970 | 3.8387 | 4.0594 | 4.5940 |
| (0.5, 0.5, 0.333) | 2.5237 | 2.6666 | 2.6970 | 3.8390 | 4.0533 | 4.5776 |
| (0.5, 0.5, 0.167) | 2.5526 | 2.6695 | 2.6962 | 3.8397 | 4.0416 | 4.5361 |
| (0.5, 0.5, 0) | 2.5663 | 2.6701 | 2.6951 | 3.8402 | 4.0361 | 4.5114 |

BoltzTraP2 returned 2.7518 eV for the valence band's top and 3.8097 eV for the conduction band's bottom. Their difference is a gap of 1.058 eV, against 0.462 eV in the run that relaxed the cell, which had rVV10 and other settings, and no Hubbard term. The gap is left as it is, with no hybrid's correction.

A series can swing between its points, so 40 further k-points beside the edges were calculated and kept out of the fit:

| k | V1 calculated | V1 fitted | C1 calculated | C1 fitted |
| --- | --- | --- | --- | --- |
| (0.005, −0.012, −0.007) | 2.7276 | 2.7275 | 3.8118 | 3.8117 |
| (−0.026, −0.009, 0.019) | 2.7273 | 2.7274 | 3.8119 | 3.8119 |
| (−0.016, 0.032, −0.047) | 2.7278 | 2.7277 | 3.8120 | 3.8120 |
| (−0.068, 0.059, 0.038) | 2.7274 | 2.7273 | 3.8136 | 3.8135 |
| (0.005, −0.012, 0.159) | 2.7280 | 2.7279 | 3.8112 | 3.8112 |
| (−0.026, −0.009, 0.185) | 2.7282 | 2.7281 | 3.8111 | 3.8111 |
| (−0.016, 0.032, 0.12) | 2.7280 | 2.7280 | 3.8116 | 3.8116 |
| (−0.068, 0.059, 0.205) | 2.7284 | 2.7284 | 3.8126 | 3.8126 |
| (0.005, −0.012, 0.326) | 2.7286 | 2.7286 | 3.8102 | 3.8102 |
| (−0.026, −0.009, 0.352) | 2.7287 | 2.7287 | 3.8102 | 3.8102 |
| (−0.016, 0.032, 0.286) | 2.7288 | 2.7287 | 3.8107 | 3.8106 |
| (−0.068, 0.059, 0.371) | 2.7289 | 2.7289 | 3.8118 | 3.8117 |
| (0.005, −0.012, 0.493) | 2.7290 | 2.7290 | 3.8098 | 3.8097 |
| (−0.026, −0.009, −0.481) | 2.7286 | 2.7287 | 3.8098 | 3.8099 |
| (−0.016, 0.032, 0.453) | 2.7292 | 2.7292 | 3.8100 | 3.8100 |
| (−0.068, 0.059, −0.462) | 2.7286 | 2.7286 | 3.8116 | 3.8116 |
| (0.005, 0.155, 0.326) | 2.7345 | 2.7345 | 3.8145 | 3.8145 |
| (−0.026, 0.158, 0.352) | 2.7351 | 2.7352 | 3.8147 | 3.8147 |
| (−0.016, 0.199, 0.286) | 2.7378 | 2.7378 | 3.8170 | 3.8170 |
| (−0.068, 0.226, 0.371) | 2.7395 | 2.7394 | 3.8191 | 3.8190 |
| (0.005, 0.322, 0.493) | 2.7468 | 2.7468 | 3.8223 | 3.8223 |
| (−0.026, 0.325, −0.481) | 2.7470 | 2.7471 | 3.8227 | 3.8227 |
| (−0.016, 0.365, 0.453) | 2.7489 | 2.7490 | 3.8242 | 3.8242 |
| (−0.068, 0.392, −0.462) | 2.7484 | 2.7485 | 3.8259 | 3.8259 |
| (0.005, 0.488, −0.007) | 2.7508 | 2.7508 | 3.8293 | 3.8293 |
| (−0.026, 0.491, 0.019) | 2.7506 | 2.7505 | 3.8294 | 3.8294 |
| (−0.016, −0.468, −0.047) | 2.7505 | 2.7505 | 3.8291 | 3.8291 |
| (−0.068, −0.441, 0.038) | 2.7482 | 2.7482 | 3.8294 | 3.8294 |
| (0.005, 0.488, 0.159) | 2.7509 | 2.7509 | 3.8285 | 3.8286 |
| (−0.026, 0.491, 0.185) | 2.7510 | 2.7509 | 3.8284 | 3.8284 |
| (−0.016, −0.468, 0.12) | 2.7508 | 2.7508 | 3.8288 | 3.8287 |
| (−0.068, −0.441, 0.205) | 2.7491 | 2.7491 | 3.8282 | 3.8282 |
| (0.005, 0.488, 0.326) | 2.7515 | 2.7514 | 3.8272 | 3.8271 |
| (−0.026, 0.491, 0.352) | 2.7514 | 2.7514 | 3.8271 | 3.8271 |
| (−0.016, −0.468, 0.286) | 2.7513 | 2.7513 | 3.8273 | 3.8273 |
| (−0.068, −0.441, 0.371) | 2.7494 | 2.7493 | 3.8270 | 3.8270 |
| (0.005, 0.488, 0.493) | 2.7518 | 2.7518 | 3.8265 | 3.8265 |
| (−0.026, 0.491, −0.481) | 2.7515 | 2.7515 | 3.8266 | 3.8266 |
| (−0.016, −0.468, 0.453) | 2.7515 | 2.7515 | 3.8264 | 3.8264 |
| (−0.068, −0.441, −0.462) | 2.7488 | 2.7488 | 3.8267 | 3.8268 |

Over all the bands, weighted by how near each level is to its edge, the root mean square miss is 0.1 meV. The series doesn't overshoot the calculated edges.

### Valleys and band edges

A valley is a minimum of a band's distance from the gap. Minima with a barrier of under 15 meV between them count as one valley, which is placed at a point of symmetry if it holds one, and its depth is that of its lowest point. These lie within 0.3 eV of their edge. Copies are those that symmetry makes, less any that are joined in that way, and more copies or bands hold more carriers at the same energy. Each band here holds one electron to a cell, since the two spins are counted apart.

| Carriers | k | Depth (eV) | Copies | Bands |
| --- | --- | --- | --- | --- |
| holes | (0, 0.5, 0.5) | 0.000 | 1 | 1 |
| holes | (0, 0, 0) | 0.064 | 1 | 1 |
| holes | (0.5, 0, 0) | 0.181 | 1 | 1 |
| holes | (0, 0.5, 0) | 0.241 | 1 | 1 |
| electrons | (0, 0, 0.5) | 0.000 | 1 | 1 |
| electrons | (0.5, 0.5, 0) | 0.226 | 1 | 1 |

The highest valence band is 0.06 eV wide among the calculated points, and the lowest conduction band 0.03 eV.

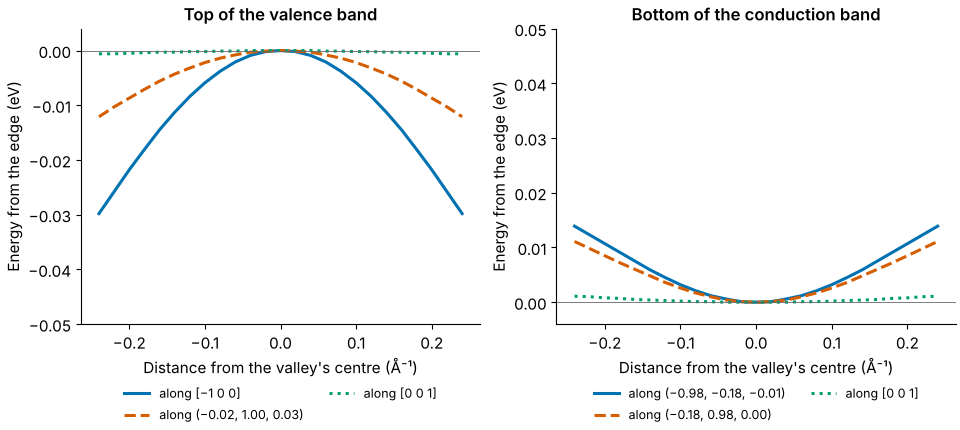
The interpolated bands of Co3Mo5F26 (S45) near each edge, in r²SCAN+U, along the three principal axes of that side's conductivity. Thick lines are the band at the edge, and thin ones any of the next three that come into view. The two panels have their own scales.

The band at the holes' edge, in eV from that edge, through k = (0, 0.5, 0.5):

| Distance (Å⁻¹) | Along [−1 0 0] | Along (−0.02, 1.00, 0.03) | Along [0 0 1] |
| --- | --- | --- | --- |
| −0.24 | −0.0298 | −0.0121 | −0.0006 |
| −0.22 | −0.0258 | −0.0103 | −0.0006 |
| −0.20 | −0.0218 | −0.0087 | −0.0005 |
| −0.18 | −0.0181 | −0.0071 | −0.0004 |
| −0.16 | −0.0145 | −0.0056 | −0.0003 |
| −0.14 | −0.0113 | −0.0043 | −0.0003 |
| −0.12 | −0.0084 | −0.0032 | −0.0002 |
| −0.10 | −0.0059 | −0.0022 | −0.0002 |
| −0.08 | −0.0038 | −0.0014 | −0.0001 |
| −0.06 | −0.0021 | −0.0008 | −0.0001 |
| −0.04 | −0.0009 | −0.0003 | 0.0000 |
| −0.02 | −0.0002 | −0.0001 | 0.0000 |
| 0.00 | 0.0000 | 0.0000 | 0.0000 |
| 0.02 | −0.0002 | −0.0001 | 0.0000 |
| 0.04 | −0.0009 | −0.0003 | 0.0000 |
| 0.06 | −0.0021 | −0.0008 | −0.0001 |
| 0.08 | −0.0038 | −0.0014 | −0.0001 |
| 0.10 | −0.0059 | −0.0022 | −0.0002 |
| 0.12 | −0.0084 | −0.0032 | −0.0002 |
| 0.14 | −0.0113 | −0.0043 | −0.0003 |
| 0.16 | −0.0145 | −0.0056 | −0.0003 |
| 0.18 | −0.0181 | −0.0071 | −0.0004 |
| 0.20 | −0.0218 | −0.0087 | −0.0005 |
| 0.22 | −0.0258 | −0.0103 | −0.0006 |
| 0.24 | −0.0298 | −0.0121 | −0.0006 |

Its rise is its mean move away from the gap at ±0.04 Å⁻¹, and a parabola has m/mₑ = 3.81 eV Å² × k² over that rise. These masses are the fitted series' at this one point, and the next section's average over all the warm carriers.

| Along | Rise (meV) | Mass (mₑ) |
| --- | --- | --- |
| [−1 0 0] | 0.90 | 6.8 |
| (−0.02, 1.00, 0.03) | 0.30 | 20 |
| [0 0 1] | 0.00 | flat |

The band at the electrons' edge, in eV from that edge, through k = (0, 0, 0.5):

| Distance (Å⁻¹) | Along (−0.98, −0.18, −0.01) | Along (−0.18, 0.98, 0.00) | Along [0 0 1] |
| --- | --- | --- | --- |
| −0.24 | 0.0139 | 0.0111 | 0.0011 |
| −0.22 | 0.0123 | 0.0098 | 0.0010 |
| −0.20 | 0.0107 | 0.0085 | 0.0008 |
| −0.18 | 0.0091 | 0.0072 | 0.0007 |
| −0.16 | 0.0075 | 0.0060 | 0.0005 |
| −0.14 | 0.0059 | 0.0048 | 0.0004 |
| −0.12 | 0.0045 | 0.0036 | 0.0003 |
| −0.10 | 0.0032 | 0.0026 | 0.0002 |
| −0.08 | 0.0021 | 0.0017 | 0.0001 |
| −0.06 | 0.0012 | 0.0010 | 0.0001 |
| −0.04 | 0.0006 | 0.0004 | 0.0000 |
| −0.02 | 0.0001 | 0.0001 | 0.0000 |
| 0.00 | 0.0000 | 0.0000 | 0.0000 |
| 0.02 | 0.0001 | 0.0001 | 0.0000 |
| 0.04 | 0.0006 | 0.0004 | 0.0000 |
| 0.06 | 0.0012 | 0.0010 | 0.0001 |
| 0.08 | 0.0021 | 0.0017 | 0.0001 |
| 0.10 | 0.0032 | 0.0026 | 0.0002 |
| 0.12 | 0.0045 | 0.0036 | 0.0003 |
| 0.14 | 0.0059 | 0.0048 | 0.0004 |
| 0.16 | 0.0075 | 0.0060 | 0.0005 |
| 0.18 | 0.0091 | 0.0072 | 0.0007 |
| 0.20 | 0.0107 | 0.0085 | 0.0008 |
| 0.22 | 0.0123 | 0.0098 | 0.0010 |
| 0.24 | 0.0139 | 0.0111 | 0.0011 |

Its rises and masses are found in the same way.

| Along | Rise (meV) | Mass (mₑ) |
| --- | --- | --- |
| (−0.98, −0.18, −0.01) | 0.60 | 10 |
| (−0.18, 0.98, 0.00) | 0.40 | 15 |
| [0 0 1] | 0.00 | flat |

### Effective masses

The mass that counts for conduction averages over every valley and band that the carriers occupy. With one time τ between collisions, σ = ne²τ/m, so the calculated σ/τ and n give the tensor 1/m without any knowledge of τ.

For holes at 300 K, BoltzTraP2 returned these densities and conductivities, with σ/τ in 10¹⁶ S/(m s):

| Fermi level into the band (eV) | Holes per cm³ | xx | xy | xz | yy | yz | zz |
| --- | --- | --- | --- | --- | --- | --- | --- |
| −0.290 | 1.27×10¹⁶ | 0.0020 | 0.0000 | 0.0000 | 0.0004 | 0.0000 | 0.0001 |
| −0.270 | 2.76×10¹⁶ | 0.0043 | 0.0001 | 0.0000 | 0.0009 | 0.0000 | 0.0001 |
| −0.250 | 5.99×10¹⁶ | 0.0092 | 0.0001 | 0.0001 | 0.0019 | 0.0000 | 0.0003 |
| −0.230 | 1.30×10¹⁷ | 0.0200 | 0.0003 | 0.0001 | 0.0042 | 0.0001 | 0.0006 |
| −0.210 | 2.81×10¹⁷ | 0.0434 | 0.0007 | 0.0003 | 0.0090 | 0.0002 | 0.0014 |
| −0.190 | 6.10×10¹⁷ | 0.0941 | 0.0015 | 0.0007 | 0.0196 | 0.0005 | 0.0030 |
| −0.170 | 1.32×10¹⁸ | 0.2039 | 0.0032 | 0.0015 | 0.0424 | 0.0011 | 0.0065 |
| −0.150 | 2.86×10¹⁸ | 0.4414 | 0.0069 | 0.0031 | 0.0918 | 0.0023 | 0.0142 |
| −0.130 | 6.20×10¹⁸ | 0.9539 | 0.0149 | 0.0068 | 0.1983 | 0.0049 | 0.0307 |
| −0.110 | 1.34×10¹⁹ | 2.0544 | 0.0321 | 0.0146 | 0.4267 | 0.0107 | 0.0664 |
| −0.090 | 2.88×10¹⁹ | 4.3924 | 0.0691 | 0.0312 | 0.9100 | 0.0230 | 0.1433 |
| −0.070 | 6.14×10¹⁹ | 9.2462 | 0.1470 | 0.0653 | 1.9055 | 0.0490 | 0.3076 |

Between those rows, the 1.0×10¹⁷ holes per cm³ of a net doping of 10¹⁷ have this σ/τ, in the same unit:

```
    0.015435     0.000240     0.000110
    0.000240     0.003212     0.000080
    0.000110     0.000080     0.000494
```

Dividing by ne²/mₑ = 0.2818, also in that unit, gives 1/m in 1/mₑ:

```
    0.05478     0.00085     0.00039
    0.00085     0.01140     0.00028
    0.00039     0.00028     0.00175
```

Its principal masses are 18 along [1 0 0], over 30 along (−0.02, 1.00, 0.03) and over 30 along [0 0 1]. The conductivity mass of grains side by side is their harmonic mean, 44.2 mₑ, which says only that the band is flat and its carriers are localised. The Fermi level lies 0.237 eV from the edge, inside the gap, where one parabolic band of free electrons would hold 2.64×10¹⁵ per cm³. The density-of-states mass is therefore (1.00×10¹⁷/2.64×10¹⁵)^(2/3) = 11.3 mₑ.

With four different tenths of the k-points left out of the fit, though never the two at the edges, the conductivity mass is 44.20, 44.18, 44.20 and 44.18. Its largest change, 0.036 mₑ, is taken as the error from the sampling.

For electrons at 300 K, BoltzTraP2 returned these densities and conductivities, with σ/τ in 10¹⁶ S/(m s):

| Fermi level into the band (eV) | Electrons per cm³ | xx | xy | xz | yy | yz | zz |
| --- | --- | --- | --- | --- | --- | --- | --- |
| −0.298 | 1.21×10¹⁶ | 0.0004 | 0.0000 | 0.0000 | 0.0002 | 0.0000 | 0.0000 |
| −0.278 | 2.62×10¹⁶ | 0.0008 | 0.0000 | 0.0000 | 0.0005 | 0.0000 | 0.0000 |
| −0.258 | 5.68×10¹⁶ | 0.0017 | 0.0001 | 0.0000 | 0.0011 | 0.0000 | 0.0000 |
| −0.238 | 1.23×10¹⁷ | 0.0036 | 0.0002 | 0.0000 | 0.0024 | 0.0000 | 0.0001 |
| −0.218 | 2.67×10¹⁷ | 0.0078 | 0.0005 | 0.0001 | 0.0052 | 0.0000 | 0.0001 |
| −0.198 | 5.78×10¹⁷ | 0.0170 | 0.0011 | 0.0002 | 0.0114 | 0.0000 | 0.0003 |
| −0.178 | 1.25×10¹⁸ | 0.0368 | 0.0023 | 0.0005 | 0.0246 | 0.0001 | 0.0006 |
| −0.158 | 2.71×10¹⁸ | 0.0797 | 0.0050 | 0.0010 | 0.0533 | 0.0002 | 0.0012 |
| −0.138 | 5.87×10¹⁸ | 0.1723 | 0.0107 | 0.0022 | 0.1151 | 0.0005 | 0.0026 |
| −0.118 | 1.27×10¹⁹ | 0.3711 | 0.0231 | 0.0048 | 0.2478 | 0.0010 | 0.0056 |
| −0.098 | 2.73×10¹⁹ | 0.7931 | 0.0494 | 0.0102 | 0.5293 | 0.0021 | 0.0121 |
| −0.078 | 5.84×10¹⁹ | 1.6679 | 0.1039 | 0.0214 | 1.1119 | 0.0045 | 0.0254 |

Between those rows, the 1.0×10¹⁷ electrons per cm³ of a net doping of 10¹⁷ have this σ/τ, in the same unit:

```
    0.002943     0.000183     0.000038
    0.000183     0.001965     0.000008
    0.000038     0.000008     0.000044
```

Dividing by ne²/mₑ = 0.2818, also in that unit, gives 1/m in 1/mₑ:

```
    0.01044     0.00065     0.00013
    0.00065     0.00697     0.00003
    0.00013     0.00003     0.00016
```

Its principal masses are over 30 along (0.98, 0.18, 0.01), over 30 along (−0.18, 0.98, 0.00) and over 30 along [0 0 1]. The conductivity mass of grains side by side is their harmonic mean, 171 mₑ, which says only that the band is flat and its carriers are localised. The Fermi level lies 0.243 eV from the edge, inside the gap, where one parabolic band of free electrons would hold 2.05×10¹⁵ per cm³. The density-of-states mass is therefore (1.00×10¹⁷/2.05×10¹⁵)^(2/3) = 13.3 mₑ.

With four different tenths of the k-points left out of the fit, though never the two at the edges, the conductivity mass is 171.1, 170.5, 170.9 and 170.8. Its largest change, 0.34 mₑ, is taken as the error from the sampling. BoltzTraP2's four fits and sums, for both carriers, took 21 s on 4 CPUs (Intel Xeon @ 2.80GHz).

Hotter carriers reach further from the edge, where a band is no longer a parabola and other valleys begin:

| Carriers | T (K) | Lightest | Middle | Heaviest | Conductivity mass | Density-of-states mass |
| --- | --- | --- | --- | --- | --- | --- |
| holes | 300 | 18.2 | over 30 | over 30 | over 30 | 11.3 |
| holes | 600 | over 30 | over 30 | over 30 | over 30 | 8.86 |
| holes | 900 | over 30 | over 30 | over 30 | over 30 | 7.45 |
| electrons | 300 | over 30 | over 30 | over 30 | over 30 | 13.3 |
| electrons | 600 | over 30 | over 30 | over 30 | over 30 | 8.32 |
| electrons | 900 | over 30 | over 30 | over 30 | over 30 | 6.13 |

### The undoped crystal

A band holds carriers as N = 2(m kT/2πħ²)^(3/2) levels at its edge would, with m the density-of-states mass above. Heat then excites nᵢ = √(N_c N_v) exp(−E_g/2kT) of each kind. The gap is 1.058 eV, as these bands have it, and is kept at its value for atoms at rest.

| T (K) | N_c (per cm³) | N_v (per cm³) | E_g/2kT | nᵢ (per cm³) | Fermi level above the valence top (eV) |
| --- | --- | --- | --- | --- | --- |
| 300 | 1.22×10²¹ | 9.49×10²⁰ | 20.46 | 1.40×10¹² | 0.526 |
| 600 | 1.70×10²¹ | 1.87×10²¹ | 10.23 | 6.44×10¹⁶ | 0.531 |
| 900 | 1.98×10²¹ | 2.65×10²¹ | 6.82 | 2.50×10¹⁸ | 0.540 |

### Limits

A mass's error bar is its largest change when a tenth of the k-points is left out of the fit. That covers the sampling alone, and not the functional or the model. Spin–orbit coupling is left out of S45, though heavy elements make up much of a band edge in the run that relaxed the cell, so that side's mass is uncertain. Any open shell's filling is the one in which the run settled, and wasn't compared with others. No Boltzmann mobility is given. Moments that heat has disordered would scatter the carriers and change their bands, which this calculation leaves out. Whether the crystal can be doped is a question for its defects.

## Thermoelectric transport in Co3Mo5F26 (S45)

The bands are VASP's, in r²SCAN, with a Hubbard U where the polymorph has one.

The values are those of state S45, which stands for the polymorph. The bands, and any rates of scattering, are those of the calculation of the carriers.

### From the bands alone

The Seebeck coefficient S is the mean entropy that a carrier takes with it, over its charge. It depends on how the time between collisions changes with energy, and not on its size, so with few carriers, all of one kind, the bands nearly settle it. Rigid bands are filled to each doping. Two simple models show how much it hangs on the scattering: one time for all carriers, and a rate in proportion to the density of states, as sound waves give. σ/τ is the conductivity for each second of that one time. A mean S is tr(σS)/tr σ, in which each direction counts by its conductivity, so off-diagonal terms can put it outside the three entries shown. The second model's rate can turn the sign of S, which is that model's doing and no prediction. Where heat excites about as many carriers as the doping gives, electrons and holes cancel in S, which then hangs on the gap and on the ratio of their times.

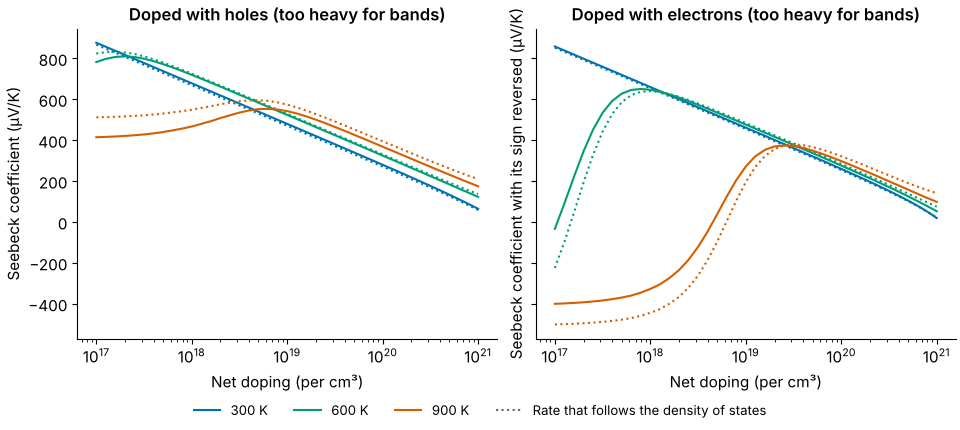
The Seebeck coefficient of Co3Mo5F26 (S45) from its bands alone, for grains side by side. Solid lines give every carrier the same time between collisions, and dotted ones a rate of scattering in proportion to the density of states. Where the carriers are too heavy for bands, the values are only formal.

With holes, which are too heavy for band transport, so that these are formal values, BoltzTraP2's sums give the following, with S in μV/K:

| T (K) | Net doping per cm³ | Fermi level into the band (eV) | S xx | S yy | S zz | Mean S | Mean S in the second model | σ/τ (S/(m s)) |
| --- | --- | --- | --- | --- | --- | --- | --- | --- |
| 300 | 10¹⁷ | −0.237 | +874 | +866 | +1021 | +877 | +867 | 6.38×10¹³ |
| 300 | 3×10¹⁷ | −0.208 | +780 | +772 | +926 | +782 | +773 | 1.91×10¹⁴ |
| 300 | 10¹⁸ | −0.177 | +676 | +668 | +823 | +678 | +669 | 6.38×10¹⁴ |
| 300 | 3×10¹⁸ | −0.149 | +581 | +573 | +729 | +584 | +574 | 1.91×10¹⁵ |
| 300 | 10¹⁹ | −0.118 | +477 | +469 | +625 | +480 | +471 | 6.35×10¹⁵ |
| 300 | 3×10¹⁹ | −0.089 | +382 | +375 | +530 | +385 | +376 | 1.89×10¹⁶ |
| 300 | 10²⁰ | −0.057 | +277 | +270 | +425 | +280 | +271 | 6.11×10¹⁶ |
| 300 | 3×10²⁰ | −0.026 | +177 | +174 | +328 | +181 | +173 | 1.68×10¹⁷ |
| 300 | 10²¹ | +0.015 | +54 | +69 | +214 | +64 | +59 | 3.94×10¹⁷ |
| 600 | 10¹⁷ | −0.494 | +787 | +664 | +1011 | +782 | +824 | 4.21×10¹³ |
| 600 | 3×10¹⁷ | −0.450 | +785 | +788 | +966 | +801 | +813 | 9.51×10¹³ |
| 600 | 10¹⁸ | −0.389 | +699 | +732 | +871 | +720 | +725 | 3.02×10¹⁴ |
| 600 | 3×10¹⁸ | −0.333 | +606 | +642 | +777 | +627 | +632 | 9.00×10¹⁴ |
| 600 | 10¹⁹ | −0.270 | +503 | +539 | +674 | +524 | +529 | 2.99×10¹⁵ |
| 600 | 3×10¹⁹ | −0.213 | +408 | +444 | +579 | +429 | +434 | 8.92×10¹⁵ |
| 600 | 10²⁰ | −0.150 | +303 | +341 | +475 | +325 | +331 | 2.91×10¹⁶ |
| 600 | 3×10²⁰ | −0.090 | +205 | +247 | +379 | +229 | +236 | 8.21×10¹⁶ |
| 600 | 10²¹ | −0.017 | +88 | +151 | +273 | +123 | +136 | 2.19×10¹⁷ |
| 900 | 10¹⁷ | −0.539 | +418 | +257 | +661 | +415 | +512 | 6.55×10¹⁴ |
| 900 | 3×10¹⁷ | −0.536 | +428 | +276 | +667 | +427 | +521 | 6.72×10¹⁴ |
| 900 | 10¹⁸ | −0.525 | +460 | +342 | +686 | +467 | +549 | 7.35×10¹⁴ |
| 900 | 3×10¹⁸ | −0.496 | +509 | +472 | +707 | +532 | +589 | 9.79×10¹⁴ |
| 900 | 10¹⁹ | −0.428 | +504 | +558 | +674 | +542 | +574 | 2.19×10¹⁵ |
| 900 | 3×10¹⁹ | −0.347 | +427 | +503 | +591 | +469 | +496 | 6.14×10¹⁵ |
| 900 | 10²⁰ | −0.253 | +325 | +405 | +489 | +368 | +395 | 2.00×10¹⁶ |
| 900 | 3×10²⁰ | −0.164 | +228 | +314 | +393 | +274 | +303 | 5.76×10¹⁶ |
| 900 | 10²¹ | −0.059 | +116 | +220 | +286 | +175 | +210 | 1.67×10¹⁷ |

With four different tenths of the k-points left out of the fit, the mean S at 300 K and 10¹⁹ holes per cm³ is +479.7, +479.7, +479.7 and +479.7.

With electrons, which are too heavy for band transport, so that these are formal values, BoltzTraP2's sums give the following, with S in μV/K:

| T (K) | Net doping per cm³ | Fermi level into the band (eV) | S xx | S yy | S zz | Mean S | Mean S in the second model | σ/τ (S/(m s)) |
| --- | --- | --- | --- | --- | --- | --- | --- | --- |
| 300 | 10¹⁷ | −0.243 | −859 | −857 | −863 | −858 | −852 | 1.65×10¹³ |
| 300 | 3×10¹⁷ | −0.215 | −765 | −762 | −777 | −764 | −758 | 4.95×10¹³ |
| 300 | 10¹⁸ | −0.184 | −661 | −658 | −675 | −660 | −654 | 1.65×10¹⁴ |
| 300 | 3×10¹⁸ | −0.155 | −566 | −564 | −580 | −565 | −559 | 4.94×10¹⁴ |
| 300 | 10¹⁹ | −0.124 | −462 | −460 | −476 | −461 | −455 | 1.64×10¹⁵ |
| 300 | 3×10¹⁹ | −0.095 | −367 | −364 | −381 | −366 | −360 | 4.88×10¹⁵ |
| 300 | 10²⁰ | −0.063 | −261 | −258 | −276 | −260 | −254 | 1.57×10¹⁶ |
| 300 | 3×10²⁰ | −0.032 | −158 | −156 | −176 | −157 | −153 | 4.20×10¹⁶ |
| 300 | 10²¹ | +0.010 | −20 | −18 | −59 | −19 | −22 | 8.72×10¹⁶ |
| 600 | 10¹⁷ | −0.490 | +140 | −324 | +684 | +33 | +225 | 2.01×10¹³ |
| 600 | 3×10¹⁷ | −0.445 | −456 | −653 | −119 | −518 | −419 | 2.92×10¹³ |
| 600 | 10¹⁸ | −0.385 | −632 | −661 | −768 | −647 | −640 | 8.18×10¹³ |
| 600 | 3×10¹⁸ | −0.328 | −569 | −578 | −786 | −577 | −583 | 2.41×10¹⁴ |
| 600 | 10¹⁹ | −0.265 | −469 | −475 | −695 | −476 | −484 | 7.99×10¹⁴ |
| 600 | 3×10¹⁹ | −0.208 | −374 | −380 | −602 | −381 | −389 | 2.38×10¹⁵ |
| 600 | 10²⁰ | −0.144 | −268 | −274 | −502 | −276 | −284 | 7.67×10¹⁵ |
| 600 | 3×10²⁰ | −0.083 | −166 | −174 | −417 | −176 | −186 | 2.09×10¹⁶ |
| 600 | 10²¹ | 0.000 | −31 | −50 | −341 | −52 | −75 | 4.69×10¹⁶ |
| 900 | 10¹⁷ | −0.516 | +406 | +235 | +653 | +400 | +501 | 6.41×10¹⁴ |
| 900 | 3×10¹⁷ | −0.513 | +393 | +213 | +645 | +385 | +490 | 6.27×10¹⁴ |
| 900 | 10¹⁸ | −0.502 | +344 | +135 | +611 | +328 | +444 | 5.87×10¹⁴ |
| 900 | 3×10¹⁸ | −0.473 | +175 | −75 | +465 | +137 | +277 | 5.33×10¹⁴ |
| 900 | 10¹⁹ | −0.405 | −229 | −370 | −124 | −272 | −195 | 7.03×10¹⁴ |
| 900 | 3×10¹⁹ | −0.323 | −346 | −386 | −515 | −372 | −379 | 1.69×10¹⁵ |
| 900 | 10²⁰ | −0.228 | −273 | −297 | −506 | −298 | −322 | 5.33×10¹⁵ |
| 900 | 3×10²⁰ | −0.137 | −176 | −201 | −417 | −204 | −232 | 1.48×10¹⁶ |
| 900 | 10²¹ | −0.017 | −49 | −95 | −300 | −98 | −141 | 3.71×10¹⁶ |

With four different tenths of the k-points left out of the fit, the mean S at 300 K and 10¹⁹ electrons per cm³ is −461.4, −461.4, −461.4 and −461.4.

### Limits

The error bar on a Seebeck coefficient from the bands alone is its largest change when a tenth of the k-points is left out of the fit. That covers the sampling alone, and not the functional or the model. Spin–orbit coupling is left out of S45, though heavy elements make up much of a band edge in the run that relaxed the cell, so that side's mass is uncertain. U − J is 2.5 eV on Co d, as fixed by matching HSE06's moment in this compound; 1.3 eV on Mo d, as fixed by matching half of HSE06's gap in this compound. The moments were started opposed, as in the lowest of the calculated orders, and the cell ended with 1.0 μB. That state is kept at every temperature. That parts the two spins' edges by over 1.2 eV for holes and 1010 meV for electrons. Once heat disorders the moments both spins would count alike, which can double a band's effective density of states and add up to (k/e) ln 2 to the size of its Seebeck coefficient. Any open shell's filling is the one in which the run settled, and wasn't compared with others. No power factor is given. Moments that heat has disordered would scatter the carriers and change their bands, which this calculation leaves out. The holes are so heavy that they may hop, and the Seebeck coefficient of a band then doesn't apply. The electrons are so heavy that they may hop, and the Seebeck coefficient of a band then doesn't apply. The bands are taken as rigid, and as they are at 0 K. Whether the crystal can be doped so far, or survives these temperatures, isn't decided here.

## The melt of Co3Mo5F26

Classical molecular dynamics of the melt in a learned interatomic potential, with diffusion from mean squared displacements and viscosity from the Green–Kubo relation. A melt has no memory of a polymorph, so this holds for the composition. The box holds 272 atoms for 82 ps, so the melt cannot part into two liquids or lose a gas as a real one might, and diffusion in so small a box is somewhat too slow. The nuclei are classical, and the potential has no explicit electrons.

A box of 272 atoms was melted at 1840 K and drawn out into a cube. Copies were run at 1.05, 1.2 and 1.35 times 1360 K, a working value that was set from the runs on polymorph S45 and is not a melting point. Each settled for 12 ps and was measured for 20 ps at zero pressure, and then ran for 50 ps at its mean volume with a weak thermostat. The time step was 2 fs.

A run is left out if it swelled to over 2.5 times the volume of the crystal at rest, as when something boils off, or if its volume drifted steadily by over 6% from the first three tenths of the measured stretch to the last three. So is any run hotter than one that swelled.

| T (K) | Volume over the crystal's | Drift (%) | Kept |
| --- | --- | --- | --- |
| 1430 | 1.53 ± 0.04 | 5.0 | yes |
| 1630 | 1.61 ± 0.03 | 0.9 | yes |
| 1840 | 2.57 ± 0.16 | 14.2 | no |

At 1430 K the volume still changed by over 3%, so the values there are rough.

### Density and heat capacity

The enthalpy is measured from the crystal at rest, whose volume is 12.62 Å³ per atom. Errors are from five blocks, and are doubled, since a melt's blocks are correlated. The density is 1.66054 × 33.838/V, where 33.838 is the mean atomic mass.

| T set (K) | T found (K) | Enthalpy (meV/atom) | V (Å³/atom) | Density (g/cm³) |
| --- | --- | --- | --- | --- |
| 1430 | 1434 | 495.2 ± 12.1 | 19.36 ± 0.54 | 2.902 ± 0.081 |
| 1630 | 1616 | 562.4 ± 7.1 | 20.39 ± 0.39 | 2.756 ± 0.053 |

A melt that is still settling, or boiling, shows a drift. These are successive tenths of each measured stretch, as the enthalpy and V.

| Tenth | 1430 K | 1630 K |
| --- | --- | --- |
| 1 | 475.7, 18.73 | 549.7, 20.34 |
| 2 | 493.4, 18.14 | 557.3, 20.51 |
| 3 | 478.2, 18.88 | 556.7, 20.76 |
| 4 | 477.4, 20.17 | 565.1, 20.43 |
| 5 | 512.7, 20.32 | 568.3, 19.94 |
| 6 | 499.2, 19.83 | 574.9, 19.31 |
| 7 | 502.3, 19.03 | 558.1, 20.40 |
| 8 | 515.0, 19.38 | 555.0, 21.09 |
| 9 | 512.0, 19.45 | 556.8, 20.88 |
| 10 | 486.2, 19.68 | 582.0, 20.20 |

A straight line's slope is Σ (T − T̄) y / Σ (T − T̄)², with the temperatures found, and its error is from the points' errors or their scatter, whichever is larger. With y = ln V the expansion is 4.69/16562 = 283 ± 186 × 10⁻⁶/K, and with y the enthalpy the heat capacity is 6114/16562 = 0.3692 meV/K per atom, or 4.28 ± 0.89 k.

### Structure

g(r) is the density of one element's atoms at a distance r from another's, over their mean density. It was gathered in steps of 0.05 Å, and is printed in steps of 0.1 Å from the first that isn't empty.

At 1430 K:

| r (Å) | F–F | F–Co | F–Mo | Co–Co | Co–Mo | Mo–Mo |
| --- | --- | --- | --- | --- | --- | --- |
| 1.65 | 0 | 0.08 | 0.13 | 0 | 0 | 0 |
| 1.75 | 0 | 1.40 | 2.92 | 0 | 0 | 0 |
| 1.85 | 0 | 4.63 | 7.99 | 0 | 0 | 0 |
| 1.95 | 0 | 6.05 | 7.77 | 0 | 0 | 0 |
| 2.05 | 0.02 | 4.45 | 5.75 | 0 | 0 | 0 |
| 2.15 | 0.15 | 2.62 | 3.13 | 0 | 0 | 0 |
| 2.25 | 0.46 | 1.55 | 1.36 | 0 | 0 | 0 |
| 2.35 | 0.97 | 0.92 | 0.57 | 0 | 0 | 0.01 |
| 2.45 | 1.47 | 0.63 | 0.23 | 0 | 0 | 0.04 |
| 2.55 | 1.97 | 0.53 | 0.13 | 0 | 0 | 0.04 |
| 2.65 | 2.17 | 0.43 | 0.11 | 0.02 | 0.02 | 0.02 |
| 2.75 | 2.18 | 0.40 | 0.08 | 0.17 | 0.06 | 0.02 |
| 2.85 | 2.03 | 0.42 | 0.10 | 0.21 | 0.17 | 0.03 |
| 2.95 | 1.81 | 0.40 | 0.11 | 0.52 | 0.32 | 0.04 |
| 3.05 | 1.58 | 0.43 | 0.16 | 0.82 | 0.64 | 0.05 |
| 3.15 | 1.35 | 0.51 | 0.22 | 1.16 | 1.15 | 0.14 |
| 3.25 | 1.12 | 0.61 | 0.28 | 1.52 | 1.34 | 0.25 |
| 3.35 | 0.95 | 0.68 | 0.38 | 1.68 | 1.54 | 0.36 |
| 3.45 | 0.85 | 0.72 | 0.49 | 2.11 | 1.88 | 0.42 |
| 3.55 | 0.78 | 0.81 | 0.59 | 2.37 | 2.42 | 0.61 |
| 3.65 | 0.81 | 0.91 | 0.74 | 2.60 | 2.88 | 0.95 |
| 3.75 | 0.83 | 1.03 | 0.83 | 1.98 | 3.23 | 1.57 |
| 3.85 | 0.86 | 1.07 | 0.92 | 1.64 | 3.12 | 2.03 |
| 3.95 | 0.88 | 1.09 | 1.02 | 1.21 | 2.60 | 2.18 |
| 4.05 | 0.83 | 1.23 | 1.11 | 0.80 | 1.73 | 1.67 |
| 4.15 | 0.80 | 1.30 | 1.17 | 0.67 | 1.08 | 1.20 |
| 4.25 | 0.75 | 1.32 | 1.22 | 0.77 | 0.81 | 0.76 |
| 4.35 | 0.76 | 1.36 | 1.25 | 0.60 | 0.70 | 0.52 |
| 4.45 | 0.80 | 1.36 | 1.30 | 0.67 | 0.63 | 0.45 |
| 4.55 | 0.82 | 1.35 | 1.30 | 0.62 | 0.64 | 0.38 |
| 4.65 | 0.87 | 1.34 | 1.27 | 0.60 | 0.65 | 0.49 |
| 4.75 | 0.95 | 1.26 | 1.20 | 0.66 | 0.64 | 0.61 |
| 4.85 | 0.99 | 1.18 | 1.15 | 0.89 | 0.70 | 0.70 |
| 4.95 | 1.03 | 1.06 | 1.06 | 0.83 | 0.75 | 0.92 |
| 5.05 | 1.08 | 1.00 | 0.99 | 0.91 | 0.78 | 1.03 |
| 5.15 | 1.10 | 0.96 | 0.95 | 0.84 | 0.84 | 1.00 |
| 5.25 | 1.12 | 0.92 | 0.89 | 0.94 | 0.82 | 1.12 |
| 5.35 | 1.14 | 0.91 | 0.88 | 1.13 | 0.92 | 1.19 |
| 5.45 | 1.11 | 0.91 | 0.88 | 1.03 | 0.92 | 1.24 |
| 5.55 | 1.11 | 0.94 | 0.88 | 0.98 | 0.95 | 1.25 |
| 5.65 | 1.10 | 0.95 | 0.93 | 1.02 | 0.97 | 1.23 |
| 5.75 | 1.06 | 0.93 | 0.94 | 1.01 | 0.99 | 1.26 |
| 5.85 | 1.05 | 0.92 | 0.96 | 1.07 | 0.97 | 1.25 |
| 5.95 | 1.03 | 0.92 | 0.97 | 1.00 | 0.97 | 1.23 |

At 1630 K:

| r (Å) | F–F | F–Co | F–Mo | Co–Co | Co–Mo | Mo–Mo |
| --- | --- | --- | --- | --- | --- | --- |
| 1.65 | 0 | 0.18 | 0.19 | 0 | 0 | 0 |
| 1.75 | 0 | 1.78 | 3.42 | 0 | 0 | 0 |
| 1.85 | 0 | 4.85 | 8.23 | 0 | 0 | 0 |
| 1.95 | 0 | 5.78 | 7.98 | 0 | 0 | 0 |
| 2.05 | 0.04 | 4.34 | 5.49 | 0 | 0 | 0 |
| 2.15 | 0.18 | 2.72 | 3.01 | 0 | 0 | 0 |
| 2.25 | 0.52 | 1.61 | 1.45 | 0 | 0 | 0.01 |
| 2.35 | 1.02 | 1.01 | 0.66 | 0 | 0.01 | 0.02 |
| 2.45 | 1.55 | 0.66 | 0.31 | 0 | 0 | 0.04 |
| 2.55 | 1.95 | 0.55 | 0.19 | 0.08 | 0.01 | 0.04 |
| 2.65 | 2.12 | 0.51 | 0.15 | 0.03 | 0.04 | 0.08 |
| 2.75 | 2.09 | 0.46 | 0.11 | 0.13 | 0.10 | 0.02 |
| 2.85 | 1.99 | 0.44 | 0.13 | 0.33 | 0.21 | 0.01 |
| 2.95 | 1.78 | 0.48 | 0.15 | 0.48 | 0.46 | 0.07 |
| 3.05 | 1.60 | 0.51 | 0.19 | 0.75 | 0.78 | 0.10 |
| 3.15 | 1.35 | 0.54 | 0.25 | 0.97 | 1.26 | 0.15 |
| 3.25 | 1.16 | 0.61 | 0.31 | 1.46 | 1.57 | 0.29 |
| 3.35 | 1.00 | 0.71 | 0.39 | 1.72 | 1.62 | 0.31 |
| 3.45 | 0.90 | 0.77 | 0.50 | 2.25 | 2.04 | 0.50 |
| 3.55 | 0.84 | 0.83 | 0.59 | 2.47 | 2.40 | 0.60 |
| 3.65 | 0.84 | 0.90 | 0.68 | 2.53 | 2.83 | 1.02 |
| 3.75 | 0.85 | 0.96 | 0.78 | 2.36 | 2.82 | 1.31 |
| 3.85 | 0.87 | 1.07 | 0.90 | 1.97 | 2.92 | 1.64 |
| 3.95 | 0.87 | 1.13 | 0.98 | 1.12 | 2.38 | 1.91 |
| 4.05 | 0.85 | 1.19 | 1.08 | 0.90 | 1.69 | 1.56 |
| 4.15 | 0.81 | 1.27 | 1.12 | 0.68 | 1.24 | 1.19 |
| 4.25 | 0.78 | 1.34 | 1.20 | 0.60 | 0.89 | 0.78 |
| 4.35 | 0.78 | 1.35 | 1.22 | 0.71 | 0.74 | 0.61 |
| 4.45 | 0.79 | 1.36 | 1.25 | 0.59 | 0.69 | 0.54 |
| 4.55 | 0.82 | 1.33 | 1.25 | 0.70 | 0.67 | 0.53 |
| 4.65 | 0.89 | 1.33 | 1.23 | 0.59 | 0.65 | 0.60 |
| 4.75 | 0.93 | 1.24 | 1.18 | 0.69 | 0.66 | 0.66 |
| 4.85 | 0.99 | 1.20 | 1.13 | 0.70 | 0.79 | 0.70 |
| 4.95 | 1.02 | 1.14 | 1.07 | 0.82 | 0.81 | 0.89 |
| 5.05 | 1.07 | 1.08 | 1.01 | 0.75 | 0.87 | 0.94 |
| 5.15 | 1.09 | 0.99 | 0.96 | 0.69 | 0.89 | 0.97 |
| 5.25 | 1.10 | 0.96 | 0.96 | 0.87 | 0.90 | 1.13 |
| 5.35 | 1.12 | 0.93 | 0.91 | 0.86 | 0.98 | 1.09 |
| 5.45 | 1.12 | 0.94 | 0.92 | 0.90 | 0.98 | 1.14 |
| 5.55 | 1.10 | 0.96 | 0.91 | 0.94 | 0.99 | 1.19 |
| 5.65 | 1.09 | 0.94 | 0.95 | 0.99 | 1.01 | 1.23 |
| 5.75 | 1.06 | 0.94 | 0.94 | 0.97 | 1.03 | 1.20 |
| 5.85 | 1.05 | 0.94 | 0.97 | 0.96 | 1.01 | 1.18 |
| 5.95 | 1.01 | 0.94 | 0.95 | 0.95 | 1.09 | 1.16 |

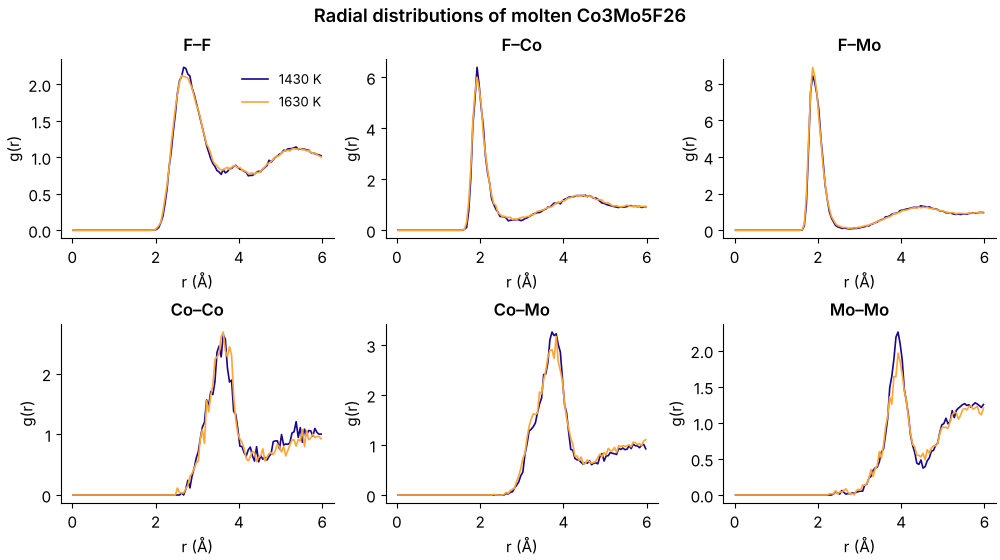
The radial distribution of each pair of elements in molten Co3Mo5F26, at 1430 and 1630 K.

The number of neighbours is the integral of 4πr²ρ g(r) out to the minimum after the first peak, on the finer steps. A peak under 0.8 doesn't count, and a pair is left out unless g(r), smoothed, then falls to under 1 and under 0.6 of the peak within the range gathered.

| T (K) | Pair | Peak (Å) | Height | Minimum (Å) | Of the second round the first | Of the first round the second |
| --- | --- | --- | --- | --- | --- | --- |
| 1430 | F–F | 2.68 | 2.2 | 4.30 | 12.63 | 12.63 |
| 1630 | F–F | 2.62 | 2.1 | 4.35 | 12.51 | 12.51 |
| 1430 | F–Co | 1.93 | 6.4 | 2.80 | 0.57 | 4.98 |
| 1630 | F–Co | 1.93 | 6.0 | 2.90 | 0.58 | 5.05 |
| 1430 | F–Mo | 1.88 | 8.4 | 2.80 | 1.13 | 5.88 |
| 1630 | F–Mo | 1.88 | 8.9 | 2.80 | 1.11 | 5.78 |
| 1430 | Co–Co | 3.62 | 2.6 | 4.60 | 1.71 | 1.71 |
| 1630 | Co–Co | 3.62 | 2.7 | 4.25 | 1.43 | 1.43 |
| 1430 | Co–Mo | 3.73 | 3.3 | 4.75 | 3.81 | 2.28 |
| 1630 | Co–Mo | 3.83 | 3.2 | 4.70 | 3.57 | 2.14 |
| 1430 | Mo–Mo | 3.93 | 2.3 | 4.55 | 1.96 | 1.96 |
| 1630 | Mo–Mo | 3.93 | 2.0 | 4.50 | 1.75 | 1.75 |

### Diffusion

The mean squared displacement of F, in Å²:

| Time (ps) | 1430 K | 1630 K |
| --- | --- | --- |
| 0.1 | 0.57 | 0.68 |
| 0.2 | 1.06 | 1.31 |
| 0.3 | 1.50 | 1.93 |
| 0.4 | 1.90 | 2.52 |
| 0.7 | 2.92 | 4.12 |
| 1.2 | 4.29 | 6.41 |
| 1.9 | 5.86 | 9.22 |
| 3.1 | 8.40 | 13.71 |
| 5.0 | 12.23 | 20.43 |
| 7.5 | 17.00 | 29.19 |
| 10.0 | 21.49 | 38.25 |
| 12.5 | 25.76 | 47.18 |
| 15.0 | 30.05 | 54.93 |
| 17.5 | 34.85 | 61.77 |
| 20.0 | 38.56 | 69.43 |

The mean squared displacement of Co, in Å²:

| Time (ps) | 1430 K | 1630 K |
| --- | --- | --- |
| 0.1 | 0.31 | 0.36 |
| 0.2 | 0.68 | 0.82 |
| 0.3 | 1.01 | 1.25 |
| 0.4 | 1.30 | 1.65 |
| 0.7 | 2.02 | 2.72 |
| 1.2 | 3.03 | 4.28 |
| 1.9 | 4.28 | 6.28 |
| 3.1 | 6.44 | 9.42 |
| 5.0 | 10.02 | 14.24 |
| 7.5 | 14.43 | 20.65 |
| 10.0 | 18.99 | 26.55 |
| 12.5 | 22.78 | 32.48 |
| 15.0 | 26.70 | 39.32 |
| 17.5 | 32.24 | 45.77 |
| 20.0 | 36.65 | 52.69 |

The mean squared displacement of Mo, in Å²:

| Time (ps) | 1430 K | 1630 K |
| --- | --- | --- |
| 0.1 | 0.17 | 0.20 |
| 0.2 | 0.42 | 0.52 |
| 0.3 | 0.68 | 0.88 |
| 0.4 | 0.93 | 1.25 |
| 0.7 | 1.56 | 2.30 |
| 1.2 | 2.41 | 3.86 |
| 1.9 | 3.37 | 5.85 |
| 3.1 | 4.98 | 9.08 |
| 5.0 | 7.49 | 14.17 |
| 7.5 | 10.95 | 21.00 |
| 10.0 | 14.15 | 27.96 |
| 12.5 | 17.54 | 35.37 |
| 15.0 | 20.62 | 41.37 |
| 17.5 | 24.48 | 46.57 |
| 20.0 | 26.87 | 49.81 |

D is a sixth of the slope between a tenth and four tenths of the run, with an error from resampling the atoms. The table has it in 10⁻⁵ cm²/s, which is a tenth of an Å²/ps.

| Element | 1430 K | 1630 K |
| --- | --- | --- |
| F | 2.94 ± 0.14 | 5.45 ± 0.25 |
| Co | 2.93 ± 0.45 | 4.25 ± 0.47 |
| Mo | 2.18 ± 0.26 | 4.08 ± 0.37 |

### Ionic conductivity

If the ions moved independently with their nominal charges, σ would be Σ N q² D / (V kT), which is 16.02 S/cm when q is in e, D in Å²/ps, V in Å³ and kT in eV. At 1430 K that is 16.02 × (208 × 1² × 0.2935 + 24 × 2² × 0.2933 + 40 × 4² × 0.2183)/(5267 × 0.1232) = 5.65 S/cm. Ions that are bound in a complex move together and carry less. So the second value uses the growth of the squared total dipole, Σ q r, between 1 and 3 ps, in the place of 6 t Σ N q² D. Its error is from five blocks.

| T (K) | Independent (S/cm) | Dipole's growth over 6 t V (e²/Å ps) | Together (S/cm) |
| --- | --- | --- | --- |
| 1430 | 5.65 ± 0.43 | 6.18e-3 ± 9.84e-4 | 0.80 ± 0.13 |
| 1630 | 8.54 ± 0.50 | 1.08e-2 ± 4.57e-3 | 1.23 ± 0.52 |

### Viscosity

The viscosity is V/kT times the integral of a shear stress's correlation with itself. Five independent shear stresses were followed, each in two halves of the run, and the error is the standard error of those ten. The table has the integral in mPa s against its upper limit.

| Limit (ps) | 1430 K | 1630 K |
| --- | --- | --- |
| 0.2 | 0.92 ± 0.05 | 0.70 ± 0.04 |
| 0.4 | 1.19 ± 0.09 | 0.81 ± 0.06 |
| 0.6 | 1.32 ± 0.12 | 0.90 ± 0.06 |
| 0.8 | 1.53 ± 0.14 | 0.97 ± 0.06 |
| 1.0 | 1.60 ± 0.17 | 0.98 ± 0.08 |
| 1.2 | 1.69 ± 0.19 | 1.01 ± 0.09 |
| 1.4 | 1.73 ± 0.23 | 1.03 ± 0.08 |
| 1.6 | 1.78 ± 0.26 | 1.03 ± 0.09 |
| 1.8 | 1.82 ± 0.27 | 1.08 ± 0.10 |
| 2.0 | 1.83 ± 0.27 | 1.07 ± 0.09 |
| 2.2 | 1.87 ± 0.27 | 1.06 ± 0.09 |
| 2.4 | 1.92 ± 0.29 | 1.07 ± 0.11 |
| 2.6 | 1.91 ± 0.26 | 1.10 ± 0.12 |
| 2.8 | 1.93 ± 0.25 | 1.12 ± 0.16 |
| 3.0 | 1.90 ± 0.25 | 1.13 ± 0.19 |
| 3.2 | 1.94 ± 0.24 | 1.12 ± 0.23 |
| 3.4 | 1.93 ± 0.26 | 1.13 ± 0.25 |
| 3.6 | 1.93 ± 0.25 | 1.10 ± 0.26 |
| 3.8 | 1.95 ± 0.29 | 1.08 ± 0.28 |
| 4.0 | 1.91 ± 0.31 | 1.01 ± 0.27 |

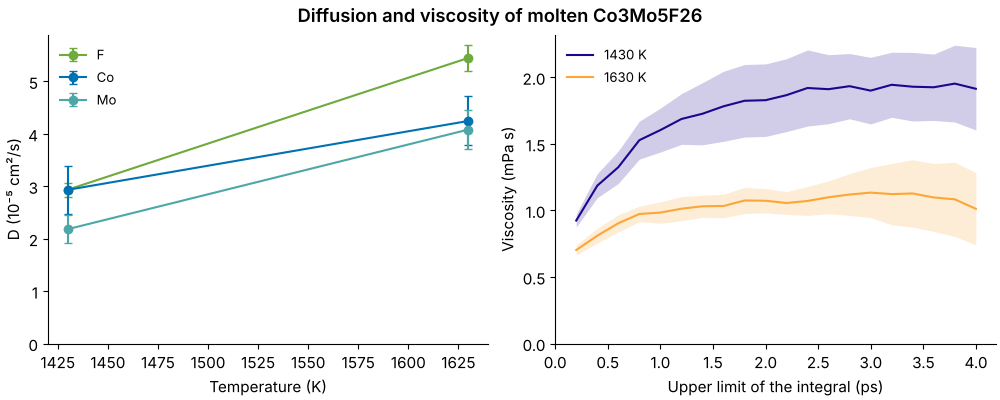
Each element's diffusion coefficient in molten Co3Mo5F26 against temperature (left), and the Green–Kubo integral of its shear stress with its standard error (right). Its noise grows with the limit, so a viscosity is read from the first stretch that rises by under 15%, if there is one, and leaves out any later drift.

Noise grows with the limit, so the value taken is the mean over the first stretch, from 0.6, 1, 1.4 or 2 ps to twice that, in which the integral rises by under 15%. Half that stretch's change is added to its error in quadrature. Failing such a stretch the last is used, and gives only a lower limit if the rise is larger than the error. At 1430 K it is 1.74 ± 0.26 mPa s, from 1 to 2 ps. At 1630 K it is 0.97 ± 0.09 mPa s, from 0.6 to 1.2 ps.

## Ion migration in Co3Mo5F26, polymorph S45

Barriers to a vacancy's hops by the climbing-image nudged elastic band, in a learned interatomic potential that is given the cell's charge. It asks whether any ion moves easily enough to conduct. Only single vacancies are followed. Interstitials, the cost of making a vacancy, its trapping by dopants, grain boundaries and electronic conduction are left out, and the nuclei are classical. No run with vacancies was made. No barrier was checked in DFT.

### The cell

The hops below are between the numbered atoms of the cell as the potential relaxed it.

Relaxed again in the learned potential, the cell has 34 atoms, with a = 7.556, b = 7.574 and c = 7.584 Å, α = 89.4°, β = 84.8° and γ = 83.2°. Its volume is 12.623 Å³ per atom, 2.2% more than in r²SCAN+rVV10. This is the smallest cell with its shortest edges, and all directions below refer to it.

| Atom | Element | x | y | z |
| --- | --- | --- | --- | --- |
| 1 | F | 0.9591 | 0.7292 | 0.0438 |
| 2 | F | 0.2634 | 0.7278 | 0.5373 |
| 3 | F | 0.6367 | 0.5001 | 0.6911 |
| 4 | F | 0.4446 | 0.1738 | 0.2147 |
| 5 | F | 0.1154 | 0.2539 | 0.0210 |
| 6 | F | 0.4434 | 0.8076 | 0.7808 |
| 7 | F | 0.1598 | 0.4500 | 0.3209 |
| 8 | F | 0.6127 | 0.1965 | 0.5155 |
| 9 | F | 0.9956 | 0.7397 | 0.3493 |
| 10 | F | 0.6669 | 0.6708 | 0.0055 |
| 11 | F | 0.7395 | 0.0060 | 0.1746 |
| 12 | F | 0.4297 | 0.1624 | 0.8352 |
| 13 | F | 0.4769 | 0.4754 | 0.3127 |
| 14 | F | 0.2419 | 0.4402 | 0.7319 |
| 15 | F | 0.9462 | 0.6580 | 0.7139 |
| 16 | F | 0.7019 | 0.3126 | 0.0079 |
| 17 | F | 0.2341 | 0.1371 | 0.5259 |
| 18 | F | 0.7005 | 0.8032 | 0.4863 |
| 19 | F | 0.4991 | 0.7853 | 0.2639 |
| 20 | F | 0.7928 | 0.4838 | 0.2860 |
| 21 | F | 0.9322 | 0.2652 | 0.7088 |
| 22 | F | 0.1162 | 0.9663 | 0.8219 |
| 23 | F | 0.2063 | 0.9195 | 0.2123 |
| 24 | F | 0.2900 | 0.6129 | 0.0271 |
| 25 | F | 0.7447 | 0.9671 | 0.7997 |
| 26 | F | 0.9112 | 0.1847 | 0.3287 |
| 27 | Co | 0.6740 | 0.2340 | 0.7621 |
| 28 | Co | 0.1916 | 0.7042 | 0.7997 |
| 29 | Co | 0.1765 | 0.1844 | 0.2707 |
| 30 | Mo | 0.7692 | 0.7443 | 0.2273 |
| 31 | Mo | 0.1806 | 0.2036 | 0.7718 |
| 32 | Mo | 0.6933 | 0.7329 | 0.7458 |
| 33 | Mo | 0.6665 | 0.2603 | 0.2638 |
| 34 | Mo | 0.2662 | 0.6715 | 0.2848 |

### Hops of an F vacancy

Taking out one F ion leaves a cell of charge +1, by the nominal charges, and that was given to the potential. The box was 2×2×2 cells, with 272 sites and a width of 14.9 Å. All energies are differences at one charge. In P1 the cell's 26 F sites are of 26 kinds, with 891 distinct hops of up to 6.5 Å. The shortest, and any others needed to join the sites, were calculated, 48 in all. A longer hop, or a way through another element's sites, can be easier, so the barriers below are upper bounds in that respect.

For each hop both ends were relaxed, and a band of seven images between them was relaxed with its highest image climbing to the saddle, until no nudged force was over 0.03 eV/Å. Each band follows, with the moving ion's fractional coordinates. Energies are measured from the lowest point of all the bands, which is the vacancy's lowest form and can lie between two sites. A band can settle on a ridge or fail to converge, so those that failed, and those within 0.25 eV of the highest crossing, were tried twice more from other starts. The lowest is kept.

In hops 1, 4, 5, 17, 18 and 31 the ends merged: once they were relaxed, no atom differed by 0.5 Å between them. There is then no real hop, since the two sites share one split vacancy, and such a pair counts as joined.

Hop 2 takes the ion from the site of atom 19 in cell [0 0 0] to that of atom 10. At the highest image its neighbours are Mo at 2.00, F at 2.38, Mo at 2.52, F at 2.56, F at 2.56, F at 2.64 Å. The tries that converged had saddles at 1.196 and 1.352 eV.

| Path (Å) | x | y | z | Energy (eV) |
| --- | --- | --- | --- | --- |
| 0.00 | 0.484 | 0.770 | 0.210 | 0.019 |
| 0.40 | 0.488 | 0.761 | 0.198 | 0.025 |
| 0.79 | 0.499 | 0.750 | 0.178 | 0.125 |
| 1.18 | 0.512 | 0.742 | 0.153 | 0.376 |
| 1.57 | 0.534 | 0.742 | 0.123 | 0.890 |
| 1.95 | 0.555 | 0.742 | 0.091 | 1.196 |
| 2.74 | 0.586 | 0.737 | 0.043 | 0.906 |
| 3.53 | 0.616 | 0.722 | 0.031 | 0.884 |
| 4.32 | 0.640 | 0.706 | 0.021 | 0.722 |

Hop 3 takes the ion from the site of atom 9 in cell [0 0 0] to that of atom 1. At the highest image its neighbours are Mo at 2.01, Mo at 2.03, F at 2.33, F at 2.39, F at 2.56, F at 2.69 Å. The tries that converged had saddles at 0.040, 0.042 and 0.039 eV.

| Path (Å) | x | y | z | Energy (eV) |
| --- | --- | --- | --- | --- |
| 0.00 | 0.995 | 0.738 | 0.305 | 0.004 |
| 0.18 | 0.997 | 0.736 | 0.292 | 0.012 |
| 0.36 | 0.999 | 0.733 | 0.279 | 0.022 |
| 0.55 | 1.001 | 0.730 | 0.264 | 0.030 |
| 0.73 | 1.003 | 0.726 | 0.249 | 0.036 |
| 0.93 | 1.005 | 0.721 | 0.233 | 0.037 |
| 1.13 | 1.007 | 0.716 | 0.219 | 0.035 |
| 1.34 | 1.008 | 0.712 | 0.207 | 0.033 |
| 1.55 | 1.010 | 0.708 | 0.198 | 0.039 |

Hop 5 was to take the ion from the site of atom 26 in cell [0 0 0] to that of atom 11. At the highest image its neighbours are Mo at 2.04, Mo at 2.08, F at 2.64, F at 2.69, F at 2.77, F at 2.79 Å. The tries that converged had saddles at 0.929, 1.454 and 1.468 eV.

| Path (Å) | x | y | z | Energy (eV) |
| --- | --- | --- | --- | --- |
| 0.00 | 0.782 | 0.028 | 0.209 | 0.898 |
| 0.14 | 0.782 | 0.027 | 0.205 | 0.893 |
| 0.31 | 0.782 | 0.027 | 0.206 | 0.882 |
| 0.50 | 0.783 | 0.026 | 0.204 | 0.879 |
| 0.73 | 0.783 | 0.025 | 0.201 | 0.879 |
| 0.98 | 0.783 | 0.026 | 0.202 | 0.873 |
| 1.19 | 0.784 | 0.025 | 0.202 | 0.887 |
| 1.41 | 0.785 | 0.020 | 0.201 | 0.914 |
| 1.63 | 0.784 | 0.020 | 0.202 | 0.929 |

Hop 6 takes the ion from the site of atom 18 in cell [0 0 0] to that of atom 9. At the highest image its neighbours are Mo at 2.00, Mo at 2.43, F at 2.53, F at 2.56, F at 2.61, F at 2.64 Å. The tries that converged had saddles at 2.114, 2.116 and 2.116 eV.

| Path (Å) | x | y | z | Energy (eV) |
| --- | --- | --- | --- | --- |
| 0.00 | 0.743 | 0.814 | 0.506 | 0.035 |
| 0.51 | 0.766 | 0.806 | 0.500 | 0.072 |
| 1.01 | 0.785 | 0.797 | 0.489 | 0.183 |
| 1.51 | 0.802 | 0.787 | 0.479 | 0.424 |
| 2.01 | 0.821 | 0.778 | 0.469 | 0.782 |
| 2.50 | 0.863 | 0.770 | 0.443 | 1.322 |
| 2.99 | 0.906 | 0.765 | 0.404 | 1.833 |
| 3.46 | 0.954 | 0.755 | 0.382 | 2.114 |
| 3.97 | 0.983 | 0.749 | 0.361 | 2.088 |

Hop 7 takes the ion from the site of atom 23 in cell [1 0 0] to that of atom 9. At the highest image its neighbours are Mo at 1.97, F at 2.44, F at 2.62, Mo at 2.69, F at 2.75, F at 2.80 Å. The tries that converged had saddles at 1.073 and 1.114 eV.

| Path (Å) | x | y | z | Energy (eV) |
| --- | --- | --- | --- | --- |
| 0.00 | 1.206 | 0.922 | 0.215 | 0.042 |
| 0.46 | 1.193 | 0.922 | 0.234 | 0.090 |
| 0.92 | 1.178 | 0.918 | 0.256 | 0.224 |
| 1.38 | 1.162 | 0.908 | 0.270 | 0.538 |
| 1.82 | 1.147 | 0.892 | 0.277 | 0.837 |
| 2.27 | 1.119 | 0.875 | 0.280 | 0.952 |
| 2.73 | 1.083 | 0.845 | 0.290 | 1.073 |
| 3.38 | 1.035 | 0.805 | 0.300 | 0.899 |
| 4.04 | 1.018 | 0.789 | 0.314 | 1.057 |

Hop 8 takes the ion from the site of atom 20 in cell [0 0 0] to that of atom 13. At the highest image its neighbours are Mo at 2.05, Mo at 2.30, F at 2.36, F at 2.57, Mo at 2.67, F at 2.69 Å. The tries that converged had saddles at 1.509, 1.512 and 1.511 eV.

| Path (Å) | x | y | z | Energy (eV) |
| --- | --- | --- | --- | --- |
| 0.00 | 0.763 | 0.473 | 0.314 | 0.473 |
| 0.71 | 0.725 | 0.483 | 0.318 | 0.515 |
| 1.40 | 0.687 | 0.493 | 0.316 | 0.601 |
| 2.08 | 0.650 | 0.503 | 0.312 | 0.795 |
| 2.75 | 0.601 | 0.507 | 0.306 | 1.245 |
| 3.43 | 0.537 | 0.503 | 0.305 | 1.509 |
| 4.02 | 0.514 | 0.501 | 0.307 | 1.400 |
| 4.60 | 0.492 | 0.495 | 0.314 | 1.016 |
| 5.19 | 0.466 | 0.480 | 0.330 | 0.895 |

Hop 9 takes the ion from the site of atom 23 in cell [0 0 0] to that of atom 19. At the highest image its neighbours are Mo at 2.07, Mo at 2.10, F at 2.38, F at 2.45, F at 2.57, F at 2.58 Å. The tries that converged had saddles at 1.052, 1.056 and 1.053 eV.

| Path (Å) | x | y | z | Energy (eV) |
| --- | --- | --- | --- | --- |
| 0.00 | 0.294 | 0.898 | 0.232 | 0.722 |
| 0.32 | 0.311 | 0.892 | 0.234 | 0.737 |
| 0.64 | 0.332 | 0.878 | 0.235 | 0.771 |
| 0.97 | 0.357 | 0.864 | 0.237 | 0.824 |
| 1.30 | 0.379 | 0.852 | 0.240 | 0.876 |
| 1.64 | 0.411 | 0.834 | 0.245 | 0.910 |
| 2.00 | 0.444 | 0.816 | 0.249 | 0.912 |
| 2.37 | 0.468 | 0.801 | 0.253 | 0.880 |
| 2.74 | 0.484 | 0.802 | 0.253 | 1.052 |

Hop 10 takes the ion from the site of atom 19 in cell [0 0 0] to that of atom 18. At the highest image its neighbours are Mo at 2.08, Mo at 2.29, F at 2.39, F at 2.59, F at 2.61, F at 2.78 Å. The tries that converged had saddles at 2.106, 2.109 and 2.104 eV.

| Path (Å) | x | y | z | Energy (eV) |
| --- | --- | --- | --- | --- |
| 0.00 | 0.522 | 0.776 | 0.328 | 2.093 |
| 0.67 | 0.545 | 0.772 | 0.359 | 2.104 |
| 0.97 | 0.569 | 0.774 | 0.383 | 2.029 |
| 1.26 | 0.591 | 0.774 | 0.407 | 1.705 |
| 1.56 | 0.611 | 0.773 | 0.433 | 1.231 |
| 1.86 | 0.633 | 0.773 | 0.452 | 0.877 |
| 2.17 | 0.650 | 0.775 | 0.462 | 0.754 |
| 2.47 | 0.658 | 0.777 | 0.467 | 0.721 |
| 2.75 | 0.660 | 0.780 | 0.472 | 0.727 |

Hop 11 takes the ion from the site of atom 9 in cell [−1 0 0] to that of atom 7. At the highest image its neighbours are Mo at 2.05, Mo at 2.05, F at 2.38, F at 2.39, F at 2.49, F at 2.68 Å. The tries that converged had saddles at 0.919 and 0.920 eV.

| Path (Å) | x | y | z | Energy (eV) |
| --- | --- | --- | --- | --- |
| 0.00 | 0.015 | 0.649 | 0.331 | 0.919 |
| 0.48 | 0.036 | 0.623 | 0.320 | 0.866 |
| 0.95 | 0.062 | 0.588 | 0.328 | 0.894 |
| 1.42 | 0.090 | 0.548 | 0.333 | 0.853 |
| 1.87 | 0.109 | 0.520 | 0.344 | 0.858 |
| 2.32 | 0.122 | 0.492 | 0.343 | 0.538 |
| 2.76 | 0.137 | 0.468 | 0.337 | 0.214 |
| 3.19 | 0.150 | 0.455 | 0.330 | 0.084 |
| 3.61 | 0.158 | 0.450 | 0.326 | 0.039 |

Hop 12 takes the ion from the site of atom 19 in cell [0 0 0] to that of atom 13. At the highest image its neighbours are Mo at 2.07, F at 2.39, Mo at 2.46, Mo at 2.46, F at 2.47, F at 2.64 Å. The tries that converged had saddles at 0.876, 0.878 and 0.874 eV.

| Path (Å) | x | y | z | Energy (eV) |
| --- | --- | --- | --- | --- |
| 0.00 | 0.492 | 0.693 | 0.293 | 0.472 |
| 0.40 | 0.497 | 0.670 | 0.297 | 0.481 |
| 0.78 | 0.503 | 0.654 | 0.297 | 0.522 |
| 1.13 | 0.509 | 0.637 | 0.296 | 0.594 |
| 1.48 | 0.514 | 0.616 | 0.294 | 0.694 |
| 1.83 | 0.516 | 0.590 | 0.293 | 0.810 |
| 2.16 | 0.515 | 0.560 | 0.294 | 0.874 |
| 2.72 | 0.504 | 0.523 | 0.295 | 0.801 |
| 3.25 | 0.500 | 0.508 | 0.294 | 0.723 |

Hop 13 takes the ion from the site of atom 13 in cell [0 0 0] to that of atom 7. At the highest image its neighbours are Mo at 2.05, Mo at 2.11, F at 2.40, F at 2.47, F at 2.74, F at 2.75 Å. The tries that converged had saddles at 0.920, 0.921 and 0.919 eV.

| Path (Å) | x | y | z | Energy (eV) |
| --- | --- | --- | --- | --- |
| 0.00 | 0.439 | 0.454 | 0.318 | 0.919 |
| 0.53 | 0.414 | 0.461 | 0.314 | 0.829 |
| 1.04 | 0.376 | 0.470 | 0.328 | 0.877 |
| 1.55 | 0.334 | 0.469 | 0.337 | 0.826 |
| 2.04 | 0.293 | 0.461 | 0.339 | 0.713 |
| 2.52 | 0.258 | 0.457 | 0.340 | 0.619 |
| 2.99 | 0.230 | 0.458 | 0.341 | 0.552 |
| 3.45 | 0.206 | 0.460 | 0.342 | 0.503 |
| 3.89 | 0.187 | 0.464 | 0.342 | 0.473 |

Hop 14 takes the ion from the site of atom 11 in cell [0 0 0] to that of atom 4. At the highest image its neighbours are Mo at 1.92, F at 2.51, F at 2.54, Mo at 2.61, F at 2.62, F at 2.67 Å. The tries that converged had saddles at 1.166, 1.159 and 1.166 eV.

| Path (Å) | x | y | z | Energy (eV) |
| --- | --- | --- | --- | --- |
| 0.00 | 0.662 | 0.017 | 0.191 | 1.102 |
| 0.82 | 0.632 | 0.025 | 0.209 | 1.099 |
| 1.64 | 0.609 | 0.032 | 0.227 | 1.005 |
| 2.47 | 0.551 | 0.070 | 0.235 | 1.159 |
| 2.91 | 0.517 | 0.099 | 0.230 | 1.068 |
| 3.35 | 0.494 | 0.112 | 0.230 | 0.749 |
| 3.79 | 0.468 | 0.130 | 0.229 | 0.219 |
| 4.25 | 0.449 | 0.155 | 0.224 | 0.034 |
| 4.72 | 0.440 | 0.173 | 0.217 | 0.009 |

Hop 15 takes the ion from the site of atom 13 in cell [0 0 0] to that of atom 4. At the highest image its neighbours are Mo at 2.06, Mo at 2.10, F at 2.36, F at 2.49, F at 2.62, F at 2.66 Å. The tries that converged had saddles at 1.103, 1.102 and 1.102 eV.

| Path (Å) | x | y | z | Energy (eV) |
| --- | --- | --- | --- | --- |
| 0.00 | 0.453 | 0.439 | 0.270 | 1.102 |
| 0.47 | 0.460 | 0.400 | 0.268 | 1.022 |
| 0.94 | 0.460 | 0.362 | 0.256 | 0.941 |
| 1.38 | 0.454 | 0.327 | 0.246 | 0.776 |
| 1.80 | 0.450 | 0.299 | 0.237 | 0.626 |
| 2.20 | 0.450 | 0.280 | 0.231 | 0.537 |
| 2.57 | 0.450 | 0.266 | 0.229 | 0.492 |
| 2.91 | 0.454 | 0.256 | 0.227 | 0.469 |
| 3.25 | 0.456 | 0.248 | 0.224 | 0.472 |

Hop 16 takes the ion from the site of atom 6 in cell [0 0 0] to that of atom 2. At the highest image its neighbours are Co at 2.06, Mo at 2.39, F at 2.63, Mo at 2.66, F at 2.72, F at 2.76 Å. The tries that converged had saddles at 1.892, 1.881 and 1.886 eV.

| Path (Å) | x | y | z | Energy (eV) |
| --- | --- | --- | --- | --- |
| 0.00 | 0.427 | 0.777 | 0.737 | 1.317 |
| 0.37 | 0.423 | 0.774 | 0.727 | 1.326 |
| 0.76 | 0.417 | 0.768 | 0.713 | 1.373 |
| 1.15 | 0.408 | 0.759 | 0.689 | 1.477 |
| 1.55 | 0.395 | 0.748 | 0.656 | 1.697 |
| 1.94 | 0.368 | 0.740 | 0.627 | 1.881 |
| 2.52 | 0.324 | 0.730 | 0.582 | 1.577 |
| 3.09 | 0.289 | 0.728 | 0.564 | 1.371 |
| 3.67 | 0.275 | 0.726 | 0.557 | 1.335 |

Hop 18 was to take the ion from the site of atom 26 in cell [0 0 0] to that of atom 8. At the highest image its neighbours are Co at 1.98, Mo at 2.00, F at 2.70, F at 2.78, F at 2.79, F at 2.83 Å. The tries that converged had saddles at 1.097 and 0.929 eV.

| Path (Å) | x | y | z | Energy (eV) |
| --- | --- | --- | --- | --- |
| 0.00 | 0.660 | 0.204 | 0.497 | 0.883 |
| 0.18 | 0.654 | 0.205 | 0.499 | 0.881 |
| 0.37 | 0.653 | 0.205 | 0.499 | 0.874 |
| 0.52 | 0.655 | 0.205 | 0.498 | 0.873 |
| 0.70 | 0.650 | 0.202 | 0.499 | 0.890 |
| 0.88 | 0.648 | 0.197 | 0.507 | 0.914 |
| 1.06 | 0.643 | 0.197 | 0.509 | 0.912 |
| 1.23 | 0.639 | 0.197 | 0.510 | 0.914 |
| 1.41 | 0.635 | 0.197 | 0.510 | 0.929 |

Hop 19 takes the ion from the site of atom 14 in cell [0 0 0] to that of atom 12. At the highest image its neighbours are Mo at 1.93, Co at 2.41, F at 2.57, F at 2.79, F at 2.79, F at 2.81 Å. The tries that converged had saddles at 1.158, 1.157 and 1.158 eV.

| Path (Å) | x | y | z | Energy (eV) |
| --- | --- | --- | --- | --- |
| 0.00 | 0.302 | 0.367 | 0.742 | 1.157 |
| 0.18 | 0.314 | 0.357 | 0.743 | 1.156 |
| 0.36 | 0.327 | 0.345 | 0.746 | 1.150 |
| 0.53 | 0.342 | 0.334 | 0.750 | 1.139 |
| 0.70 | 0.357 | 0.323 | 0.755 | 1.115 |
| 0.87 | 0.369 | 0.312 | 0.761 | 1.090 |
| 1.02 | 0.379 | 0.302 | 0.767 | 1.073 |
| 1.16 | 0.385 | 0.293 | 0.773 | 1.066 |
| 1.30 | 0.389 | 0.288 | 0.776 | 1.067 |

Hop 20 takes the ion from the site of atom 9 in cell [−1 0 0] to that of atom 2. At the highest image its neighbours are Mo at 1.90, F at 2.38, F at 2.39, F at 2.53, F at 2.53, F at 2.59 Å. The tries that converged had saddles at 1.495, 1.495 and 1.492 eV.

| Path (Å) | x | y | z | Energy (eV) |
| --- | --- | --- | --- | --- |
| 0.00 | 0.006 | 0.742 | 0.359 | 1.317 |
| 0.37 | 0.009 | 0.742 | 0.368 | 1.322 |
| 0.73 | 0.026 | 0.743 | 0.385 | 1.402 |
| 1.08 | 0.055 | 0.743 | 0.407 | 1.492 |
| 1.58 | 0.097 | 0.745 | 0.443 | 1.373 |
| 2.07 | 0.119 | 0.748 | 0.465 | 0.890 |
| 2.57 | 0.160 | 0.744 | 0.489 | 0.399 |
| 3.09 | 0.194 | 0.737 | 0.508 | 0.104 |
| 3.63 | 0.223 | 0.734 | 0.517 | 0.041 |

Hop 21 takes the ion from the site of atom 15 in cell [0 0 −1] to that of atom 1. At the highest image its neighbours are Mo at 2.15, F at 2.31, Co at 2.36, Mo at 2.36, F at 2.52, F at 2.66 Å. The tries that converged had saddles at 1.649, 1.651 and 1.646 eV.

| Path (Å) | x | y | z | Energy (eV) |
| --- | --- | --- | --- | --- |
| 0.00 | 0.968 | 0.664 | -0.296 | 0.005 |
| 0.65 | 0.964 | 0.665 | -0.282 | 0.037 |
| 1.32 | 0.959 | 0.664 | -0.264 | 0.043 |
| 1.98 | 0.948 | 0.667 | -0.221 | 0.161 |
| 2.62 | 0.936 | 0.676 | -0.170 | 0.494 |
| 3.27 | 0.921 | 0.690 | -0.110 | 1.189 |
| 3.91 | 0.914 | 0.697 | -0.044 | 1.646 |
| 4.44 | 0.930 | 0.704 | -0.017 | 1.644 |
| 4.96 | 0.951 | 0.711 | 0.008 | 1.621 |

Hop 22 takes the ion from the site of atom 22 in cell [0 0 0] to that of atom 6. At the highest image its neighbours are Mo at 1.98, Co at 2.09, F at 2.49, F at 2.64, F at 2.67, F at 2.70 Å. The tries that converged had saddles at 1.815 and 1.815 eV.

| Path (Å) | x | y | z | Energy (eV) |
| --- | --- | --- | --- | --- |
| 0.00 | 0.135 | 0.955 | 0.826 | 1.339 |
| 0.51 | 0.160 | 0.945 | 0.829 | 1.355 |
| 1.03 | 0.205 | 0.929 | 0.831 | 1.443 |
| 1.55 | 0.252 | 0.917 | 0.824 | 1.551 |
| 2.06 | 0.300 | 0.904 | 0.812 | 1.658 |
| 2.59 | 0.357 | 0.885 | 0.799 | 1.737 |
| 3.14 | 0.400 | 0.854 | 0.795 | 1.812 |
| 3.73 | 0.412 | 0.829 | 0.796 | 1.807 |
| 4.33 | 0.422 | 0.818 | 0.791 | 1.815 |

Hop 23 takes the ion from the site of atom 10 in cell [0 0 1] to that of atom 6. At the highest image its neighbours are Mo at 2.05, Mo at 2.09, F at 2.28, F at 2.33, F at 2.62, F at 2.71 Å. The tries that converged had saddles at 1.566 and 1.567 eV.

| Path (Å) | x | y | z | Energy (eV) |
| --- | --- | --- | --- | --- |
| 0.00 | 0.655 | 0.689 | 1.006 | 1.336 |
| 1.45 | 0.594 | 0.748 | 1.014 | 1.566 |
| 1.94 | 0.574 | 0.754 | 0.973 | 1.330 |
| 2.43 | 0.547 | 0.767 | 0.937 | 0.906 |
| 2.92 | 0.520 | 0.780 | 0.899 | 0.587 |
| 3.39 | 0.496 | 0.793 | 0.862 | 0.286 |
| 3.86 | 0.477 | 0.791 | 0.830 | 0.084 |
| 4.32 | 0.468 | 0.788 | 0.812 | 0.003 |
| 4.78 | 0.466 | 0.789 | 0.807 | 0.018 |

Hop 25 takes the ion from the site of atom 14 in cell [0 0 0] to that of atom 2. At the highest image its neighbours are Co at 2.06, Mo at 2.30, F at 2.49, Mo at 2.65, F at 2.69, F at 2.69 Å. The tries that converged had saddles at 1.853, 1.848 and 1.860 eV.

| Path (Å) | x | y | z | Energy (eV) |
| --- | --- | --- | --- | --- |
| 0.00 | 0.240 | 0.462 | 0.722 | 1.321 |
| 0.70 | 0.239 | 0.475 | 0.704 | 1.357 |
| 1.43 | 0.240 | 0.493 | 0.666 | 1.559 |
| 2.17 | 0.248 | 0.546 | 0.606 | 1.848 |
| 2.80 | 0.259 | 0.599 | 0.581 | 1.704 |
| 3.41 | 0.264 | 0.627 | 0.570 | 1.567 |
| 4.04 | 0.269 | 0.646 | 0.563 | 1.398 |
| 4.69 | 0.271 | 0.656 | 0.559 | 1.177 |
| 5.34 | 0.275 | 0.670 | 0.552 | 1.069 |

Hop 26 takes the ion from the site of atom 16 in cell [0 0 0] to that of atom 11. At the highest image its neighbours are Mo at 1.91, F at 2.37, F at 2.40, F at 2.59, F at 2.65, Mo at 2.77 Å.

| Path (Å) | x | y | z | Energy (eV) |
| --- | --- | --- | --- | --- |
| 0.00 | 0.702 | 0.309 | 0.009 | 0.006 |
| 0.66 | 0.703 | 0.300 | 0.009 | 0.103 |
| 1.33 | 0.708 | 0.286 | 0.013 | 0.822 |
| 2.01 | 0.713 | 0.268 | 0.020 | 1.213 |
| 2.70 | 0.725 | 0.219 | 0.029 | 1.628 |
| 3.37 | 0.730 | 0.159 | 0.057 | 2.117 |
| 4.02 | 0.733 | 0.098 | 0.096 | 2.427 |
| 5.05 | 0.737 | 0.027 | 0.163 | 1.847 |
| 6.09 | 0.752 | 0.019 | 0.187 | 1.709 |

Hop 27 takes the ion from the site of atom 24 in cell [0 0 1] to that of atom 6. At the highest image its neighbours are Co at 1.99, Mo at 2.35, F at 2.50, Mo at 2.62, F at 2.76, F at 2.76 Å. The tries that converged had saddles at 1.789, 1.790 and 1.792 eV.

| Path (Å) | x | y | z | Energy (eV) |
| --- | --- | --- | --- | --- |
| 0.00 | 0.304 | 0.637 | 1.013 | 1.338 |
| 0.65 | 0.316 | 0.656 | 1.000 | 1.373 |
| 1.31 | 0.337 | 0.683 | 0.979 | 1.522 |
| 1.99 | 0.377 | 0.714 | 0.924 | 1.789 |
| 2.77 | 0.410 | 0.747 | 0.858 | 1.419 |
| 3.56 | 0.419 | 0.759 | 0.843 | 1.315 |
| 4.35 | 0.429 | 0.775 | 0.823 | 0.471 |
| 5.12 | 0.440 | 0.792 | 0.801 | 0.104 |
| 5.88 | 0.452 | 0.803 | 0.784 | 0.008 |

Hop 28 takes the ion from the site of atom 25 in cell [0 −1 0] to that of atom 12. At the highest image its neighbours are Co at 2.01, Mo at 2.19, F at 2.47, F at 2.54, Mo at 2.61, F at 2.70 Å. The tries that converged had saddles at 2.125, 2.147 and 2.125 eV.

| Path (Å) | x | y | z | Energy (eV) |
| --- | --- | --- | --- | --- |
| 0.00 | 0.756 | 0.007 | 0.792 | 1.159 |
| 0.82 | 0.749 | 0.009 | 0.792 | 1.101 |
| 1.65 | 0.698 | 0.016 | 0.808 | 1.170 |
| 2.48 | 0.644 | 0.024 | 0.811 | 1.589 |
| 3.32 | 0.581 | 0.036 | 0.804 | 1.915 |
| 4.15 | 0.493 | 0.088 | 0.802 | 2.125 |
| 4.77 | 0.470 | 0.116 | 0.813 | 2.072 |
| 5.39 | 0.454 | 0.138 | 0.823 | 1.974 |
| 6.01 | 0.443 | 0.151 | 0.830 | 1.944 |

Hop 29 takes the ion from the site of atom 21 in cell [−1 0 0] to that of atom 17. At the highest image its neighbours are Mo at 1.86, F at 2.61, F at 2.68, F at 2.73, Co at 2.78, F at 3.03 Å. The tries that converged had saddles at 1.956, 1.955 and 1.955 eV.

| Path (Å) | x | y | z | Energy (eV) |
| --- | --- | --- | --- | --- |
| 0.00 | -0.047 | 0.258 | 0.698 | 1.806 |
| 0.48 | -0.042 | 0.251 | 0.691 | 1.860 |
| 0.98 | -0.021 | 0.238 | 0.673 | 1.938 |
| 1.49 | 0.025 | 0.224 | 0.642 | 1.955 |
| 1.98 | 0.070 | 0.205 | 0.612 | 1.931 |
| 2.47 | 0.112 | 0.186 | 0.582 | 1.859 |
| 2.96 | 0.155 | 0.163 | 0.560 | 1.797 |
| 3.46 | 0.189 | 0.146 | 0.541 | 1.746 |
| 3.96 | 0.215 | 0.139 | 0.531 | 1.729 |

Hop 30 takes the ion from the site of atom 19 in cell [0 −1 0] to that of atom 11. At the highest image its neighbours are Mo at 1.85, F at 2.38, F at 2.39, F at 2.42, F at 2.51, F at 2.61 Å. The tries that converged had saddles at 1.342, 1.342 and 1.344 eV.

| Path (Å) | x | y | z | Energy (eV) |
| --- | --- | --- | --- | --- |
| 0.00 | 0.479 | -0.226 | 0.218 | 0.010 |
| 1.19 | 0.471 | -0.191 | 0.205 | 0.408 |
| 2.38 | 0.483 | -0.156 | 0.183 | 1.108 |
| 3.58 | 0.547 | -0.112 | 0.148 | 1.342 |
| 4.87 | 0.605 | -0.024 | 0.213 | 0.797 |
| 6.17 | 0.671 | -0.008 | 0.202 | 0.475 |
| 7.49 | 0.696 | -0.008 | 0.199 | 0.659 |
| 8.83 | 0.709 | 0.007 | 0.195 | 0.853 |
| 10.18 | 0.746 | 0.008 | 0.180 | 0.723 |

Hop 32 takes the ion from the site of atom 6 in cell [0 0 0] to that of atom 3. At the highest image its neighbours are Mo at 1.95, Co at 2.03, F at 2.46, F at 2.59, F at 2.62, F at 2.66 Å. The tries that converged had saddles at 1.999, 1.997 and 1.999 eV.

| Path (Å) | x | y | z | Energy (eV) |
| --- | --- | --- | --- | --- |
| 0.00 | 0.440 | 0.778 | 0.776 | 1.997 |
| 0.47 | 0.450 | 0.732 | 0.763 | 1.982 |
| 0.94 | 0.467 | 0.681 | 0.746 | 1.926 |
| 1.43 | 0.494 | 0.665 | 0.736 | 1.751 |
| 1.89 | 0.522 | 0.630 | 0.720 | 1.635 |
| 2.35 | 0.548 | 0.593 | 0.711 | 1.555 |
| 2.80 | 0.575 | 0.552 | 0.710 | 1.482 |
| 3.25 | 0.593 | 0.515 | 0.707 | 1.410 |
| 3.69 | 0.611 | 0.502 | 0.701 | 1.336 |

Hop 34 takes the ion from the site of atom 12 in cell [0 0 −1] to that of atom 5. At the highest image its neighbours are Mo at 1.85, F at 2.55, F at 2.60, F at 2.76, Co at 2.84, F at 2.87 Å. The tries that converged had saddles at 1.898, 1.898 and 1.898 eV.

| Path (Å) | x | y | z | Energy (eV) |
| --- | --- | --- | --- | --- |
| 0.00 | 0.412 | 0.177 | -0.153 | 1.826 |
| 0.84 | 0.402 | 0.188 | -0.139 | 1.878 |
| 1.65 | 0.339 | 0.182 | -0.088 | 1.898 |
| 2.21 | 0.288 | 0.187 | -0.049 | 1.838 |
| 2.76 | 0.240 | 0.199 | -0.021 | 1.748 |
| 3.30 | 0.198 | 0.214 | 0.000 | 1.608 |
| 3.85 | 0.177 | 0.214 | 0.004 | 1.426 |
| 4.39 | 0.169 | 0.208 | 0.005 | 1.222 |
| 4.94 | 0.157 | 0.205 | 0.008 | 1.161 |

Hop 35 takes the ion from the site of atom 20 in cell [0 0 0] to that of atom 16. At the highest image its neighbours are Mo at 1.90, F at 2.46, F at 2.52, F at 2.54, Mo at 2.76, F at 2.85 Å. The tries that converged had saddles at 2.115, 2.115 and 2.114 eV.

| Path (Å) | x | y | z | Energy (eV) |
| --- | --- | --- | --- | --- |
| 0.00 | 0.803 | 0.466 | 0.218 | 1.707 |
| 0.55 | 0.788 | 0.458 | 0.183 | 1.735 |
| 1.11 | 0.767 | 0.437 | 0.140 | 1.924 |
| 1.66 | 0.752 | 0.393 | 0.098 | 2.114 |
| 2.30 | 0.728 | 0.347 | 0.054 | 1.879 |
| 2.95 | 0.705 | 0.313 | 0.023 | 1.560 |
| 3.60 | 0.687 | 0.309 | 0.015 | 1.471 |
| 4.26 | 0.679 | 0.311 | 0.010 | 1.087 |
| 4.92 | 0.661 | 0.318 | 0.006 | 0.894 |

Hop 36 takes the ion from the site of atom 19 in cell [0 0 0] to that of atom 2. At the highest image its neighbours are Mo at 1.87, F at 2.38, F at 2.39, F at 2.41, Mo at 2.74, F at 2.87 Å. The tries that converged had saddles at 1.612, 1.616 and 1.617 eV.

| Path (Å) | x | y | z | Energy (eV) |
| --- | --- | --- | --- | --- |
| 0.00 | 0.495 | 0.782 | 0.278 | 1.317 |
| 0.54 | 0.491 | 0.780 | 0.303 | 1.340 |
| 1.07 | 0.474 | 0.775 | 0.337 | 1.446 |
| 1.59 | 0.429 | 0.773 | 0.379 | 1.612 |
| 2.11 | 0.391 | 0.769 | 0.414 | 1.501 |
| 2.63 | 0.348 | 0.760 | 0.453 | 1.230 |
| 3.15 | 0.305 | 0.745 | 0.488 | 0.991 |
| 3.67 | 0.273 | 0.725 | 0.518 | 0.793 |
| 4.21 | 0.258 | 0.712 | 0.534 | 0.725 |

Hop 37 takes the ion from the site of atom 24 in cell [0 0 1] to that of atom 14. At the highest image its neighbours are Co at 1.93, F at 2.57, Mo at 2.67, F at 2.71, Mo at 2.73, F at 2.83 Å.

| Path (Å) | x | y | z | Energy (eV) |
| --- | --- | --- | --- | --- |
| 0.00 | 0.296 | 0.609 | 1.020 | 1.070 |
| 1.04 | 0.287 | 0.606 | 1.016 | 1.351 |
| 2.09 | 0.280 | 0.595 | 1.008 | 1.623 |
| 3.17 | 0.259 | 0.530 | 0.945 | 2.205 |
| 3.95 | 0.243 | 0.483 | 0.870 | 1.621 |
| 4.72 | 0.250 | 0.467 | 0.835 | 1.545 |
| 5.50 | 0.254 | 0.453 | 0.794 | 0.613 |
| 6.28 | 0.254 | 0.445 | 0.750 | 0.145 |
| 7.06 | 0.258 | 0.439 | 0.720 | 0.009 |

Hop 38 takes the ion from the site of atom 20 in cell [0 0 0] to that of atom 9. At the highest image its neighbours are Mo at 2.00, Mo at 2.12, F at 2.34, F at 2.36, F at 2.38, F at 2.42 Å. The tries that converged had saddles at 1.507, 1.507 and 1.507 eV.

| Path (Å) | x | y | z | Energy (eV) |
| --- | --- | --- | --- | --- |
| 0.00 | 0.776 | 0.483 | 0.315 | 0.040 |
| 1.66 | 0.812 | 0.491 | 0.368 | 0.837 |
| 3.32 | 0.875 | 0.596 | 0.441 | 0.789 |
| 5.00 | 0.913 | 0.755 | 0.439 | 0.804 |
| 6.68 | 0.978 | 0.725 | 0.373 | 0.509 |
| 8.37 | 0.981 | 0.714 | 0.353 | 0.652 |
| 10.05 | 0.987 | 0.727 | 0.350 | 1.507 |
| 10.92 | 0.992 | 0.726 | 0.351 | 1.258 |
| 11.79 | 0.995 | 0.724 | 0.351 | 0.897 |

Hop 39 takes the ion from the site of atom 22 in cell [1 −1 0] to that of atom 21. At the highest image its neighbours are Mo at 1.86, F at 2.44, F at 2.48, F at 2.69, Co at 2.70, F at 3.05 Å.

| Path (Å) | x | y | z | Energy (eV) |
| --- | --- | --- | --- | --- |
| 0.00 | 1.109 | -0.029 | 0.818 | 1.727 |
| 0.40 | 1.100 | -0.018 | 0.808 | 1.741 |
| 0.83 | 1.075 | 0.005 | 0.789 | 1.874 |
| 1.27 | 1.040 | 0.044 | 0.773 | 2.098 |
| 1.72 | 1.005 | 0.088 | 0.755 | 2.178 |
| 2.15 | 0.975 | 0.133 | 0.752 | 2.071 |
| 2.58 | 0.958 | 0.179 | 0.741 | 1.895 |
| 3.02 | 0.951 | 0.217 | 0.728 | 1.823 |
| 3.47 | 0.943 | 0.244 | 0.724 | 1.818 |

Hop 40 takes the ion from the site of atom 25 in cell [0 0 0] to that of atom 15. At the highest image its neighbours are Mo at 1.98, Co at 2.01, F at 2.56, F at 2.65, F at 2.71, F at 2.78 Å. The tries that converged had saddles at 2.110 and 1.945 eV.

| Path (Å) | x | y | z | Energy (eV) |
| --- | --- | --- | --- | --- |
| 0.00 | 0.760 | 0.967 | 0.788 | 1.621 |
| 0.68 | 0.774 | 0.962 | 0.768 | 1.638 |
| 1.35 | 0.811 | 0.914 | 0.748 | 1.736 |
| 2.03 | 0.857 | 0.855 | 0.727 | 1.791 |
| 2.73 | 0.898 | 0.796 | 0.714 | 1.760 |
| 3.45 | 0.925 | 0.744 | 0.706 | 1.690 |
| 4.18 | 0.941 | 0.703 | 0.710 | 1.682 |
| 4.92 | 0.938 | 0.700 | 0.716 | 1.872 |
| 5.67 | 0.956 | 0.670 | 0.714 | 1.945 |

Hop 41 takes the ion from the site of atom 16 in cell [0 0 0] to that of atom 4. At the highest image its neighbours are Mo at 1.88, F at 2.44, F at 2.47, F at 2.56, Co at 2.89, Co at 2.92 Å. The tries that converged had saddles at 2.008, 2.007 and 2.004 eV.

| Path (Å) | x | y | z | Energy (eV) |
| --- | --- | --- | --- | --- |
| 0.00 | 0.730 | 0.309 | 0.006 | 1.102 |
| 0.63 | 0.704 | 0.308 | 0.008 | 1.158 |
| 1.25 | 0.662 | 0.304 | 0.024 | 1.248 |
| 1.86 | 0.617 | 0.296 | 0.040 | 1.483 |
| 2.46 | 0.566 | 0.282 | 0.071 | 1.820 |
| 3.06 | 0.514 | 0.261 | 0.114 | 2.004 |
| 3.50 | 0.481 | 0.239 | 0.149 | 1.918 |
| 3.95 | 0.459 | 0.215 | 0.184 | 1.759 |
| 4.42 | 0.452 | 0.199 | 0.205 | 1.713 |

Hop 42 takes the ion from the site of atom 16 in cell [0 0 0] to that of atom 10. At the highest image its neighbours are Mo at 2.06, F at 2.55, F at 2.58, F at 2.72, F at 2.73, Mo at 2.73 Å.

| Path (Å) | x | y | z | Energy (eV) |
| --- | --- | --- | --- | --- |
| 0.00 | 0.698 | 0.322 | 0.014 | 0.011 |
| 0.81 | 0.692 | 0.339 | 0.010 | 0.125 |
| 1.61 | 0.685 | 0.384 | 0.015 | 0.751 |
| 2.42 | 0.681 | 0.448 | 0.020 | 1.907 |
| 3.23 | 0.683 | 0.523 | -0.010 | 2.241 |
| 3.92 | 0.690 | 0.581 | 0.014 | 2.096 |
| 4.62 | 0.685 | 0.619 | 0.010 | 1.888 |
| 5.30 | 0.677 | 0.641 | 0.000 | 1.771 |
| 5.97 | 0.670 | 0.657 | -0.010 | 1.709 |

Hop 43 takes the ion from the site of atom 21 in cell [0 0 0] to that of atom 3. At the highest image its neighbours are Co at 1.97, Mo at 2.02, F at 2.69, F at 2.71, F at 2.72, F at 2.82 Å. The tries that converged had saddles at 1.998, 1.999 and 1.999 eV.

| Path (Å) | x | y | z | Energy (eV) |
| --- | --- | --- | --- | --- |
| 0.00 | 0.923 | 0.275 | 0.716 | 1.998 |
| 1.09 | 0.920 | 0.277 | 0.717 | 1.895 |
| 2.18 | 0.919 | 0.279 | 0.716 | 1.622 |
| 3.25 | 0.925 | 0.272 | 0.712 | 1.365 |
| 4.31 | 0.910 | 0.303 | 0.720 | 1.496 |
| 5.38 | 0.870 | 0.387 | 0.722 | 1.741 |
| 6.47 | 0.807 | 0.425 | 0.702 | 1.994 |
| 7.57 | 0.743 | 0.453 | 0.688 | 1.858 |
| 8.69 | 0.664 | 0.488 | 0.689 | 1.726 |

Hop 44 takes the ion from the site of atom 24 in cell [0 0 0] to that of atom 7. At the highest image its neighbours are Mo at 1.92, Co at 2.11, F at 2.40, F at 2.41, F at 2.64, F at 2.72 Å. The tries that converged had saddles at 1.334, 1.332 and 1.335 eV.

| Path (Å) | x | y | z | Energy (eV) |
| --- | --- | --- | --- | --- |
| 0.00 | 0.293 | 0.623 | 0.023 | 0.919 |
| 0.97 | 0.290 | 0.581 | 0.067 | 0.952 |
| 1.93 | 0.250 | 0.514 | 0.132 | 1.215 |
| 2.88 | 0.198 | 0.465 | 0.214 | 1.311 |
| 3.81 | 0.161 | 0.457 | 0.291 | 1.332 |
| 4.50 | 0.157 | 0.452 | 0.303 | 1.134 |
| 5.18 | 0.156 | 0.450 | 0.319 | 0.404 |
| 5.84 | 0.156 | 0.449 | 0.328 | 0.092 |
| 6.49 | 0.155 | 0.451 | 0.331 | 0.009 |

Hop 45 takes the ion from the site of atom 8 in cell [0 0 0] to that of atom 3. At the highest image its neighbours are Co at 1.98, Mo at 2.42, F at 2.61, F at 2.62, Mo at 2.64, F at 2.68 Å.

| Path (Å) | x | y | z | Energy (eV) |
| --- | --- | --- | --- | --- |
| 0.00 | 0.612 | 0.238 | 0.530 | 1.999 |
| 0.67 | 0.617 | 0.280 | 0.540 | 2.047 |
| 1.36 | 0.634 | 0.333 | 0.553 | 2.200 |
| 2.06 | 0.649 | 0.396 | 0.585 | 2.442 |
| 2.73 | 0.652 | 0.451 | 0.638 | 1.928 |
| 3.38 | 0.646 | 0.470 | 0.669 | 1.616 |
| 4.02 | 0.643 | 0.479 | 0.679 | 1.323 |
| 4.66 | 0.639 | 0.489 | 0.687 | 1.000 |
| 5.30 | 0.638 | 0.496 | 0.692 | 0.888 |

Hop 46 takes the ion from the site of atom 12 in cell [0 0 0] to that of atom 8. At the highest image its neighbours are Co at 2.03, Mo at 2.34, F at 2.47, Mo at 2.50, F at 2.58, F at 2.64 Å. The tries that converged had saddles at 1.997, 2.004 and 2.000 eV.

| Path (Å) | x | y | z | Energy (eV) |
| --- | --- | --- | --- | --- |
| 0.00 | 0.438 | 0.164 | 0.818 | 0.885 |
| 0.61 | 0.448 | 0.162 | 0.783 | 0.950 |
| 1.23 | 0.460 | 0.162 | 0.737 | 1.122 |
| 1.84 | 0.471 | 0.168 | 0.688 | 1.362 |
| 2.46 | 0.484 | 0.182 | 0.638 | 1.702 |
| 3.08 | 0.514 | 0.197 | 0.580 | 1.997 |
| 3.94 | 0.560 | 0.204 | 0.548 | 1.713 |
| 4.82 | 0.592 | 0.207 | 0.532 | 1.288 |
| 5.71 | 0.610 | 0.212 | 0.520 | 1.159 |

Hop 47 takes the ion from the site of atom 24 in cell [0 0 0] to that of atom 23. At the highest image its neighbours are Mo at 1.86, F at 2.40, F at 2.45, F at 2.54, F at 2.71, F at 2.78 Å. The tries that converged had saddles at 1.432, 1.424 and 1.424 eV.

| Path (Å) | x | y | z | Energy (eV) |
| --- | --- | --- | --- | --- |
| 0.00 | 0.290 | 0.602 | 0.031 | 1.054 |
| 0.74 | 0.296 | 0.629 | 0.048 | 0.905 |
| 1.48 | 0.284 | 0.699 | 0.058 | 1.107 |
| 2.22 | 0.267 | 0.777 | 0.085 | 1.336 |
| 2.97 | 0.249 | 0.848 | 0.125 | 1.424 |
| 3.85 | 0.220 | 0.911 | 0.183 | 1.301 |
| 4.72 | 0.218 | 0.923 | 0.193 | 0.812 |
| 5.60 | 0.211 | 0.925 | 0.204 | 0.162 |
| 6.49 | 0.206 | 0.925 | 0.211 | 0.008 |

Hop 48 takes the ion from the site of atom 22 in cell [0 −1 0] to that of atom 17. At the highest image its neighbours are Mo at 1.85, F at 2.54, F at 2.56, Co at 2.57, F at 2.59, F at 2.86 Å.

| Path (Å) | x | y | z | Energy (eV) |
| --- | --- | --- | --- | --- |
| 0.00 | 0.128 | -0.032 | 0.831 | 1.807 |
| 0.55 | 0.130 | -0.027 | 0.784 | 1.891 |
| 1.09 | 0.146 | -0.009 | 0.734 | 1.922 |
| 1.64 | 0.169 | 0.018 | 0.683 | 1.946 |
| 2.12 | 0.190 | 0.043 | 0.640 | 1.914 |
| 2.60 | 0.207 | 0.069 | 0.599 | 1.855 |
| 3.06 | 0.215 | 0.092 | 0.564 | 1.793 |
| 3.52 | 0.224 | 0.113 | 0.540 | 1.802 |
| 3.99 | 0.235 | 0.133 | 0.526 | 1.815 |

A hop's forward barrier is its saddle less its start, and its backward one the saddle less its end. The last column is the furthest that any other atom ends from where it began, which is large when the hop rearranges its surroundings.

| Hop | Length (Å) | Start (eV) | Saddle (eV) | End (eV) | Forward (eV) | Back (eV) | Steps | Others move (Å) |
| --- | --- | --- | --- | --- | --- | --- | --- | --- |
| 1 | 2.35 | 0.005 | ends merged | 0.011 |  |  |  | 0.08 |
| 2 | 2.35 | 0.019 | 1.196 | 0.722 | 1.177 | 0.474 | 209 | 1.58 |
| 3 | 2.36 | 0.004 | 0.039 | 0.039 | 0.035 | 0.000 | 46 | 0.50 |
| 4 | 2.37 | 0.894 | ends merged | 0.915 |  |  |  | 0.11 |
| 5 | 2.37 | 0.898 | 0.929 | 0.929 | 0.031 | 0.000 | 164 | 0.12 |
| 6 | 2.37 | 0.035 | 2.114 | 2.088 | 2.078 | 0.025 | 96 | 1.33 |
| 7 | 2.38 | 0.042 | 1.073 | 1.057 | 1.032 | 0.017 | 68 | 1.36 |
| 8 | 2.39 | 0.473 | 1.509 | 0.895 | 1.037 | 0.614 | 80 | 2.37 |
| 9 | 2.39 | 0.722 | 1.052 | 1.052 | 0.331 | 0.000 | 54 | 0.39 |
| 10 | 2.39 | 2.093 | 2.104 | 0.727 | 0.011 | 1.378 | 68 | 0.47 |
| 11 | 2.39 | 0.919 | 0.919 | 0.039 | 0.000 | 0.880 | 74 | 1.31 |
| 12 | 2.40 | 0.472 | 0.874 | 0.723 | 0.401 | 0.151 | 127 | 0.65 |
| 13 | 2.42 | 0.919 | 0.919 | 0.473 | 0.000 | 0.446 | 40 | 0.97 |
| 14 | 2.43 | 1.102 | 1.159 | 0.009 | 0.057 | 1.150 | 114 | 2.24 |
| 15 | 2.46 | 1.102 | 1.102 | 0.472 | 0.000 | 0.629 | 171 | 0.77 |
| 16 | 2.51 | 1.317 | 1.881 | 1.335 | 0.564 | 0.546 | 93 | 0.33 |
| 17 | 2.54 | 0.006 | ends merged | 0.008 |  |  |  | 0.09 |
| 18 | 2.54 | 0.883 | 0.929 | 0.929 | 0.045 | 0.000 | 59 | 0.15 |
| 19 | 2.55 | 1.157 | 1.157 | 1.067 | 0.000 | 0.090 | 55 | 0.26 |
| 20 | 2.57 | 1.317 | 1.492 | 0.041 | 0.175 | 1.451 | 103 | 1.14 |
| 21 | 2.58 | 0.005 | 1.646 | 1.621 | 1.642 | 0.025 | 78 | 0.90 |
| 22 | 2.61 | 1.339 | 1.815 | 1.815 | 0.477 | 0.000 | 132 | 0.38 |
| 23 | 2.63 | 1.336 | 1.566 | 0.018 | 0.231 | 1.548 | 154 | 1.49 |
| 24 | 2.63 | did not converge |  |  |  |  |  |  |
| 25 | 2.63 | 1.321 | 1.848 | 1.069 | 0.527 | 0.779 | 89 | 0.97 |
| 26 | 2.63 | 0.006 | 2.427 | 1.709 | 2.421 | 0.718 | 131 | 2.64 |
| 27 | 2.64 | 1.338 | 1.789 | 0.008 | 0.451 | 1.781 | 115 | 2.11 |
| 28 | 2.64 | 1.159 | 2.125 | 1.944 | 0.966 | 0.181 | 185 | 1.09 |
| 29 | 2.65 | 1.806 | 1.955 | 1.729 | 0.150 | 0.227 | 185 | 0.33 |
| 30 | 2.65 | 0.010 | 1.342 | 0.723 | 1.333 | 0.619 | 205 | 2.91 |
| 31 | 2.66 | 0.006 | ends merged | 0.008 |  |  |  | 0.04 |
| 32 | 2.66 | 1.997 | 1.997 | 1.336 | 0.000 | 0.661 | 83 | 0.35 |
| 33 | 2.66 | did not converge |  |  |  |  |  |  |
| 34 | 2.67 | 1.826 | 1.898 | 1.161 | 0.072 | 0.736 | 195 | 1.06 |
| 35 | 2.67 | 1.707 | 2.114 | 0.894 | 0.407 | 1.219 | 83 | 2.15 |
| 36 | 2.67 | 1.317 | 1.612 | 0.725 | 0.295 | 0.887 | 107 | 0.68 |
| 37 | 2.68 | 1.070 | 2.205 | 0.009 | 1.135 | 2.195 | 114 | 2.11 |
| 38 | 2.68 | 0.040 | 1.507 | 0.897 | 1.467 | 0.610 | 322 | 2.14 |
| 39 | 2.69 | 1.727 | 2.178 | 1.818 | 0.451 | 0.360 | 94 | 0.28 |
| 40 | 2.69 | 1.621 | 1.945 | 1.945 | 0.324 | 0.000 | 167 | 0.50 |
| 41 | 2.69 | 1.102 | 2.004 | 1.713 | 0.903 | 0.291 | 92 | 0.79 |
| 42 | 2.69 | 0.011 | 2.241 | 1.709 | 2.230 | 0.532 | 124 | 1.53 |
| 43 | 2.70 | 1.998 | 1.998 | 1.726 | 0.000 | 0.273 | 248 | 0.40 |
| 44 | 2.70 | 0.919 | 1.332 | 0.009 | 0.413 | 1.324 | 139 | 2.17 |
| 45 | 2.70 | 1.999 | 2.442 | 0.888 | 0.443 | 1.554 | 80 | 2.13 |
| 46 | 2.70 | 0.885 | 1.997 | 1.159 | 1.112 | 0.839 | 108 | 2.14 |
| 47 | 2.71 | 1.054 | 1.424 | 0.008 | 0.370 | 1.416 | 154 | 2.14 |
| 48 | 2.71 | 1.807 | 1.946 | 1.815 | 0.140 | 0.131 | 67 | 0.27 |

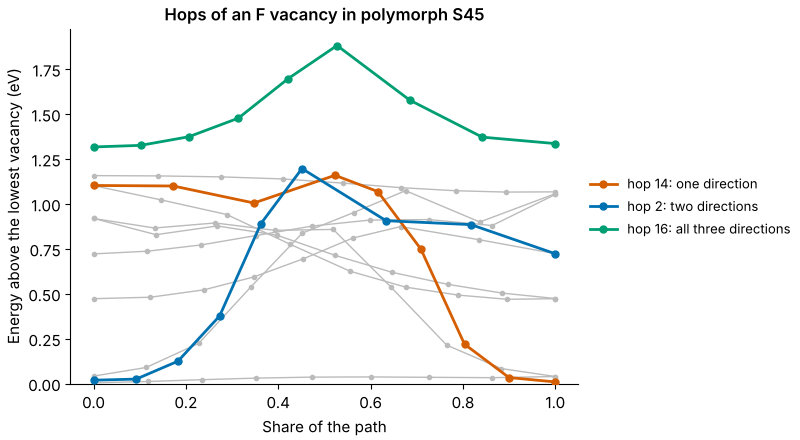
The energy along the ten lowest hops of an F vacancy in polymorph S45, and 1 more that opens a way across, with a point for each image of the band. Those whose ends merged are left out. The coloured ones are those that first open a way across the crystal.

The ends also give a vacancy's energy on each kind of site. Where the lowest and highest differ, the vacancy can relax in more than one way.

| Atoms | Lowest end (eV) | Highest end (eV) |
| --- | --- | --- |
| 1 | 0.004 | 0.006 |
| 11 | 0.006 | 0.898 |
| 24 | 0.008 | 0.009 |
| 10 | 0.011 | 0.019 |
| 9 | 0.035 | 0.042 |
| 13 | 0.472 | 0.473 |
| 19 | 0.722 | 0.727 |
| 8 | 0.883 | 0.888 |
| 20 | 0.894 | 0.897 |
| 26 | 0.915 | 0.929 |
| 7 | 0.919 | 0.919 |
| 23 | 1.052 | 1.057 |
| 14 | 1.067 | 1.070 |
| 4 | 1.102 | 1.102 |
| 12 | 1.157 | 1.161 |
| 2 | 1.317 | 1.321 |
| 6 | 1.335 | 1.339 |
| 15 | 1.621 | 1.621 |
| 16 | 1.707 | 1.713 |
| 21 | 1.726 | 1.729 |
| 17 | 1.806 | 1.807 |
| 22 | 1.815 | 1.818 |
| 5 | 1.826 | 1.826 |
| 25 | 1.944 | 1.945 |
| 3 | 1.997 | 1.999 |
| 18 | 2.088 | 2.093 |

An easy hop may only rattle a vacancy between two sites. So the hops and their copies under the symmetry were added in order of their saddles, until they joined a site to its own image in another cell. That saddle, measured from the lowest vacancy, is the barrier to crossing the crystal.

| Crosses | Barrier (eV) | Set by hop |
| --- | --- | --- |
| along [1 −1 0] | 1.159 | 14 |
| within the (0 0 1) planes | 1.196 | 2 |
| in all three directions | 1.881 | 16 |

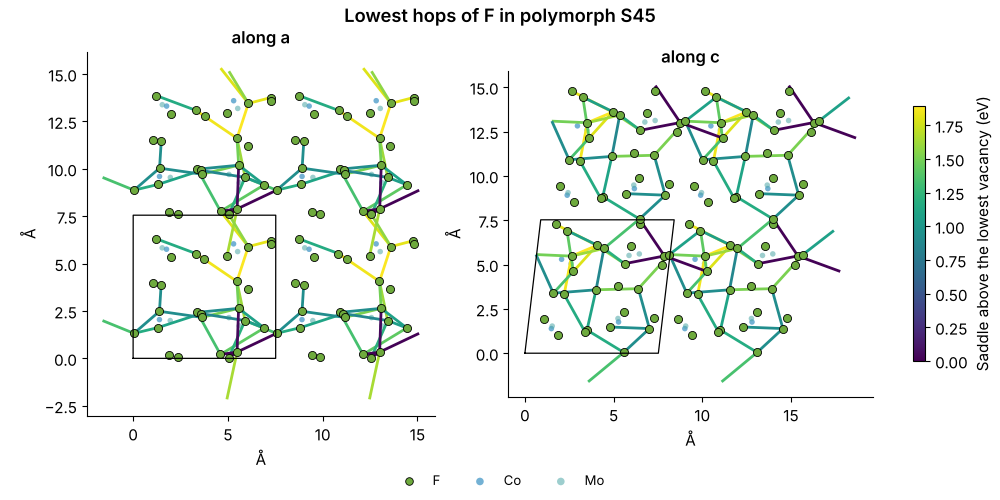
The F sites of polymorph S45 (outlined) and the hops between them whose saddles lie at most 1.88 eV above the lowest vacancy, drawn as straight lines and coloured by that height. They cross the crystal in all three directions. The black outline is the smallest cell (a, b, c = 7.56, 7.57, 7.58 Å; α, β, γ = 89°, 85°, 83°), whose axes needn't be the conventional cell's. Hops that overlap in projection may lie at different depths. Some lines join two sites that share one split vacancy.

A vacancy's strain and charge reach its images, so the limiting hops were found again in 3×3×3 cells (918 sites, 22.4 Å wide). The largest of the changes in a hop's forward barrier, its backward barrier and its saddle's height above the band's lowest point is taken as the error, or 0.01 eV if it's less.

| Hop | The band's energies in the larger box (eV) | Forward and back there (eV) | In the first box (eV) |
| --- | --- | --- | --- |
| 2 | 0.000, 0.043, 0.232, 0.755, 1.166, 0.882, 0.869, 0.812, 0.695 | 1.166, 0.471 | 1.177, 0.474 |
| 14 | 0.000, -0.002, 0.019, 0.004, 0.167, 0.024, -0.611, -1.015, -1.081 | 0.167, 1.248 | 0.057, 1.150 |
| 16 | 0.000, 0.008, 0.061, 0.183, 0.409, 0.516, 0.213, -0.006, -0.054 | 0.516, 0.569 | 0.564, 0.546 |

An F vacancy crosses the crystal along [1 −1 0] over 1.16 ± 0.11 eV, within the (0 0 1) planes over 1.20 ± 0.01 eV and in all three directions over 1.88 ± 0.05 eV. The error is the change in the limiting hop's own barrier in a larger box,
  though a way in more directions may need an earlier row's hop too, and share its error. It leaves out any change in that hop's height above the lowest vacancy, and the potential's own error. Of the 48 bands, 2 did not converge and are left out, so an easier way may exist.

With no vacancies put in, the molecular dynamics of the perfect crystal resolved a D for F at 550, 775, 1000 and 1250 K (only as an upper limit at 550 and 775 K). At 1250 K it was 3.3 × 10⁻⁶ cm²/s, with 105 of 208 atoms beyond 2 Å and 7 beyond 6 Å. Of the other atoms 0% went beyond 2 Å.

No run with vacancies was made.

In the bands of F the potential warned, for 100% of the configurations, that its answers are less reliable.

Further known sources of error: forms, sites, paths or phases that the search missed.

